# Simulated properties of KRbTa3AuO9, polymorph F1 (part 3 of 4)

The nominal charges in KRbTa3AuO9 are K +1, Rb +1, Ta +5, Au +1 and O -2. A structure search gave the polymorphs and their orderings their names. “The learned potential” is the interatomic potential of that search. PET-MAD and PET-OMat are open learned potentials, and are named wherever they're used. Our DFT code, like VASP, is a plane-wave DFT code. These logs supplement a report on the compound, whose other calculations supply the inputs that aren't derived here.

F1-1, one ordering of polymorph F1, as relaxed in r²SCAN+rVV10 with no U, in fractional coordinates:
P-1; a 9.479, b 9.900, c 11.644, α 101.9, β 90.2, γ 118.4
K 2i 0.540 0.818 0.085
K 2i 0.095 0.152 0.649
Rb 2i 0.249 0.430 0.960
Rb 2i 0.099 0.521 0.250
Ta 2i 0.469 0.445 0.265
Ta 2i 0.583 0.174 0.213
Ta 2i 0.175 0.847 0.046
Ta 2i 0.950 0.902 0.866
Ta 2i 0.727 0.457 0.465
Ta 2i 0.152 0.810 0.595
Au 2i 0.442 0.875 0.389
Au 2i 0.327 0.112 0.432
O 2i 0.847 0.948 0.011
O 2i 0.484 0.576 0.174
O 2i 0.375 0.508 0.404
O 2i 0.256 0.264 0.209
O 2i 0.620 0.041 0.313
O 2i 0.434 0.664 0.845
O 2i 0.011 0.252 0.077
O 2i 0.265 0.720 0.473
O 2i 0.313 0.871 0.913
O 2i 0.377 0.007 0.151
O 2i 0.168 0.673 0.074
O 2i 0.798 0.337 0.326
O 2i 0.504 0.278 0.362
O 2i 0.160 0.947 0.504
O 2i 0.066 0.888 0.726
O 2i 0.943 0.625 0.524
O 2i 0.314 0.433 0.637
O 2i 0.049 0.905 0.161
Rb has 5 or 6 O at 2.69–3.20 Å (uncounted ones from 3.24); K has 5 or 7 O at 2.59–3.10 Å; Ta has 5 or 6 O at 1.79–2.33 Å (uncounted ones from 2.36); Au has 2 O at 2.01–2.07 Å.
By those neighbours, the Rb polyhedra share edges with one another and form isolated groups; the K polyhedra share edges with one another and form isolated groups; the Ta polyhedra share corners and edges with one another and form sheets; no two Au share an anion. All the bonds between cations and anions together form a three-dimensional network.

A calculation below may use another cell or other axes, or relax the structure again.

## NMR shieldings of KRbTa3AuO9, polymorph F1

A magnetic field drives currents in the electrons, whose own field at a nucleus is −σB. The shielding tensor σ has principal values σ₁₁ ≤ σ₂₂ ≤ σ₃₃. Their mean is the isotropic shielding, which places a line under fast spinning. The span σ₃₃ − σ₁₁ and the skew, 3(mean − σ₂₂)/span, give the shape of a powder's line at rest. A spectrum shows shifts and not shieldings, δ = σ(reference) − σ, so each reference here is calculated too.

VASP finds the currents by linear response with gauge-including projectors (GIPAW), at a cutoff of 600 eV and with scalar relativity. It has that response neither for hybrids nor with the kinetic-energy density, so the functional is r²SCAN-L, the form of r²SCAN that takes the density's Laplacian in its place, on the structures as r²SCAN+rVV10 relaxed them. Its gaps are too narrow, which tends to stretch the differences between sites. The k-meshes are moved off Γ, which makes them converge faster, and each crystal is run on two. Their difference is the error bar, which leaves out the functional's error, vibrations and spin–orbit coupling. That last omission matters at and beside Ta, Au.

VASP lists each atom's tensor without and with the field of the sample's own magnetisation. The first is used here, and that field is added for a sphere from the valence electrons' susceptibility, since spherical cores add nothing to another nucleus's isotropic shielding. VASP has two approximations to that susceptibility, and this is the one called vGv, whereas its own second column takes pGv. The tensors are then averaged over the crystal's symmetry, of which VASP may use only a part.

Orderings of polymorph F1: F1-1, P-1, 60 atoms, standing for orderings with 68% of the polymorph's weight at 300 K; F1-8, P1, 60 atoms, standing for orderings with 28% of the polymorph's weight at 300 K. Taken as metals: Au. Rb has a softer PAW file than is usual for shieldings, and ± leaves out any error from that.

For reference, K2Ta4O11, RbTaO3, Au2O3 and Au are relaxed in the same way and put through the same calculation. They made up the lowest mixture of competing phases at 0 K in the learned potential of the structure search. DFT may favour another mixture, so a sample that split could hold other phases, with other spectra.

### KRbTa3AuO9, polymorph F1, ordering F1-1

Within 0.02 Å its space group is P-1, and its cell of 60 atoms has these vectors in Å, which fix x, y and z: a₁ = (9.4786, 0.0000, 0.0000); a₂ = (4.7076, -8.7097, 0.0000); a₃ = (0.0329, 2.7560, -11.3127). Each atom's number in VASP's tables for this cell (a supercell has its own), its site and its fractional coordinates are:

```
  1 O1    0.84740 0.05234 0.98890
  2 O2    0.48374 0.42411 0.82646
  3 O3    0.37496 0.49177 0.59616
  4 O4    0.25552 0.73601 0.79120
  5 O5    0.62020 0.95922 0.68688
  6 O6    0.43387 0.33574 0.15522
  7 O7    0.01064 0.74835 0.92315
  8 O8    0.26527 0.28028 0.52750
  9 O9    0.31321 0.12862 0.08746
 10 O10   0.37707 0.99258 0.84940
 11 O11   0.16803 0.32705 0.92632
 12 O12   0.79838 0.66266 0.67399
 13 O12   0.20162 0.33734 0.32601
 14 O11   0.83197 0.67295 0.07368
 15 O9    0.68679 0.87138 0.91254
 16 O10   0.62293 0.00741 0.15060
 17 O7    0.98936 0.25165 0.07685
 18 O8    0.73474 0.71972 0.47250
 19 O5    0.37980 0.04078 0.31312
 20 O6    0.56613 0.66426 0.84478
 21 O3    0.62504 0.50823 0.40384
 22 O4    0.74448 0.26399 0.20880
 23 O2    0.51626 0.57589 0.17354
 24 O1    0.15260 0.94766 0.01110
 25 O13   0.50400 0.72228 0.63780
 26 O14   0.15962 0.05311 0.49561
 27 O15   0.06606 0.11156 0.27354
 28 O16   0.94261 0.37536 0.47630
 29 O17   0.31387 0.56706 0.36264
 30 O18   0.04873 0.09532 0.83880
 31 O17   0.68613 0.43294 0.63736
 32 O18   0.95127 0.90468 0.16120
 33 O15   0.93394 0.88844 0.72646
 34 O16   0.05739 0.62464 0.52370
 35 O14   0.84038 0.94689 0.50439
 36 O13   0.49600 0.27772 0.36220
 37 K1    0.54048 0.18183 0.91503
 38 K1    0.45952 0.81817 0.08497
 39 K2    0.09532 0.84830 0.35127
 40 K2    0.90468 0.15170 0.64873
 41 Rb1   0.24935 0.57028 0.03980
 42 Rb2   0.09854 0.47879 0.74998
 43 Rb2   0.90146 0.52121 0.25002
 44 Rb1   0.75065 0.42972 0.96020
 45 Ta1   0.46930 0.55533 0.73495
 46 Ta2   0.58268 0.82560 0.78667
 47 Ta2   0.41732 0.17440 0.21333
 48 Ta3   0.17516 0.15274 0.95427
 49 Ta3   0.82484 0.84726 0.04573
 50 Ta4   0.95041 0.09821 0.13428
 51 Ta5   0.72690 0.54299 0.53478
 52 Ta1   0.53070 0.44467 0.26505
 53 Ta6   0.15169 0.18994 0.40466
 54 Ta5   0.27310 0.45701 0.46522
 55 Ta4   0.04959 0.90179 0.86572
 56 Ta6   0.84831 0.81006 0.59534
 57 Au1   0.44216 0.12461 0.61087
 58 Au1   0.55784 0.87539 0.38913
 59 Au2   0.32678 0.88760 0.56842
 60 Au2   0.67322 0.11240 0.43158
```

| Site | Atoms in the cell | Neighbours (within 1.2 times either atom's nearest, as they are or scaled by covalent radii, with no atom but hydrogen between; a cation among anions lists only those) |
| --- | --- | --- |
| O1 | 2 | 3 Ta at 2.03–2.36 Å; 1 K at 2.79 Å |
| O2 | 2 | 1 Ta at 1.80 Å; 1 K at 2.63 Å; 2 Rb at 2.94–2.99 Å |
| O3 | 2 | 2 Ta at 1.87–1.98 Å |
| O4 | 2 | 2 Ta at 1.90–1.95 Å |
| O5 | 2 | 2 Ta at 2.07 Å; 1 Au at 2.07 Å; 1 K at 2.91 Å |
| O6 | 2 | 2 Ta at 1.93–2.00 Å; 1 Rb at 2.77 Å; 1 K at 2.81 Å |
| O7 | 2 | 2 Ta at 1.96–1.97 Å; 2 Rb at 2.70–2.74 Å |
| O8 | 2 | 2 Ta at 2.06–2.10 Å; 1 Au at 2.07 Å; 1 Rb at 2.83 Å |
| O9 | 2 | 2 Ta at 1.87–2.01 Å; 1 K at 2.70 Å |
| O10 | 2 | 2 Ta at 1.87–1.99 Å; 1 K at 2.94 Å |
| O11 | 2 | 1 Ta at 1.79 Å; 2 Rb at 2.69–2.93 Å; 1 K at 3.10 Å |
| O12 | 2 | 3 Ta at 2.10–2.12 Å; 1 Rb at 2.82 Å |
| O13 | 2 | 1 Au at 2.02 Å; 3 Ta at 2.14–2.33 Å |
| O14 | 2 | 1 Ta at 1.86 Å; 1 Au at 2.01 Å; 2 K at 2.64–2.66 Å |
| O15 | 2 | 2 Ta at 1.93–1.98 Å; 1 K at 2.82 Å |
| O16 | 2 | 2 Ta at 1.92–1.97 Å; 1 Rb at 3.20 Å |
| O17 | 2 | 2 Ta at 1.92–2.01 Å; 1 K at 2.59 Å |
| O18 | 2 | 2 Ta at 1.98–2.00 Å; 1 K at 2.62 Å; 1 Rb at 3.18 Å |
| K1 | 2 | 7 O at 2.63–3.10 Å |
| K2 | 2 | 5 O at 2.59–2.82 Å |
| Rb1 | 2 | 6 O at 2.70–3.18 Å |
| Rb2 | 2 | 4 O at 2.69–2.83 Å; 1 O at 3.20 Å |
| Ta1 | 2 | 6 O at 1.80–2.33 Å |
| Ta2 | 2 | 6 O at 1.87–2.15 Å |
| Ta3 | 2 | 5 O at 1.79–2.01 Å; 1 O at 2.36 Å |
| Ta4 | 2 | 6 O at 1.90–2.08 Å |
| Ta5 | 2 | 6 O at 1.87–2.14 Å |
| Ta6 | 2 | 6 O at 1.86–2.10 Å |
| Au1 | 2 | 2 O at 2.07 Å |
| Au2 | 2 | 2 O at 2.01–2.02 Å |

The main mesh makes the crystal repeat after at least 11.6 Å, with 4 k-points. On it r²SCAN-L's least direct gap is 2.39 eV. VASP's susceptibility, in 10⁻⁶ cm³ per mole of cells, and its tensors, in ppm, are:

```
Approximate magnetic susceptibility, vGv (10^-6 cm^3/mole)
     1       -379.875983        -18.092141         -4.211544
     2        -18.132838       -379.378913          1.137109
     3         -5.727228          0.090469       -369.408259

CSA tensor (J. Mason, Solid State Nucl. Magn. Reson. 2, 285 (1993))
  for chemical shielding  (including the isotropic core contribution)
  BDIR labels direction of applied magnetic field (i.e. B0)
  For BDIR==1, B0 along x-axis, etc.
  Induced field listed along cartesian directions for each BDIR
 ------------------------------------------------------------------------------------------
                 EXCLUDING G=0 CONTRIBUTION              INCLUDING G=0 CONTRIBUTION
 ------------------------------------------------------------------------------------------
  ion  BDIR            X           Y           Z                X           Y           Z
          (   iso_shield        span        skew ) (   iso_shield        span        skew )
 ------------------------------------------------------------------------------------------
    1     1     -37.7228     37.4497    -18.5545         -28.0659     37.6996    -18.5140
          2      53.4609    -98.0057      3.1989          53.6788    -88.2043      3.1136
          3     -61.3607      0.8084     -0.1239         -61.3360      0.7410      9.4047
          (     -45.2841    155.9587     -0.1091 ) (     -35.6218    156.0111     -0.1112 )
    2     1    -438.3068   -156.9032    100.9208        -428.6499   -156.6533    100.9613
          2    -145.8550    -88.0614   -289.0957        -145.6372    -78.2600   -289.1810
          3      95.8282   -285.4689   -257.5234          95.8529   -285.5363   -247.9948
          (    -261.2972    675.5558      0.9131 ) (    -251.6349    675.3681      0.9143 )
    3     1    -136.0293     33.2075   -232.5418        -126.3724     33.4573   -232.5013
          2       8.7546   -313.7961     31.1496           8.9724   -303.9946     31.0643
          3    -225.8782      4.6409    -28.5586        -225.8535      4.5735    -19.0299
          (    -159.4613    496.5189      0.7774 ) (    -149.7990    496.4853      0.7763 )
    4     1    -121.3571    176.3977     67.2369        -111.7002    176.6476     67.2774
          2     180.1272    -87.0377    126.3457         180.3451    -77.2362    126.2604
          3      98.0274    160.1326   -213.6943          98.0521    160.0651   -204.1656
          (    -140.6964    464.6938      0.7239 ) (    -131.0340    464.9189      0.7247 )
    5     1     105.0272    -51.4936    -12.7882         114.6841    -51.2438    -12.7477
          2     -58.7781    -38.6382     36.1870         -58.5602    -28.8368     36.1017
          3     -21.9154     38.3900    109.0274         -21.8907     38.3226    118.5560
          (      58.4721    210.0778     -0.4591 ) (      68.1344    209.5983     -0.4593 )
    6     1    -102.6270    -27.9143     40.3245         -92.9701    -27.6645     40.3650
          2     -33.9562    -51.6729     20.6126         -33.7383    -41.8714     20.5273
          3      56.9053      5.2094   -217.8702          56.9300      5.1419   -208.3416
          (    -124.0567    201.9390     -0.3994 ) (    -114.3944    201.9635     -0.4018 )
    7     1     -98.7636      0.1130    -19.6042         -89.1067      0.3628    -19.5637
          2     -26.6721   -218.3481    -71.4295         -26.4542   -208.5466    -71.5148
          3     -27.4168    -60.5250    -92.2553         -27.3921    -60.5924    -82.7266
          (    -136.4557    192.4603     -0.5285 ) (    -126.7933    192.3527     -0.5274 )
    8     1      67.1352     -6.1885     84.1534          76.7921     -5.9386     84.1940
          2      -5.6322     33.9636     76.6639          -5.4144     43.7651     76.5786
          3      95.5364     85.6187     -6.0797          95.5611     85.5512      3.4489
          (      31.6730    250.4158     -0.2617 ) (      41.3354    250.4265     -0.2597 )
    9     1    -100.8436     19.3844   -170.2803         -91.1867     19.6342   -170.2398
          2      10.4207   -270.7352      9.8211          10.6386   -260.9337      9.7358
          3    -183.9456    -26.3469     -7.9860        -183.9209    -26.4144      1.5427
          (    -126.5216    401.9370      0.8188 ) (    -116.8592    401.7695      0.8188 )
   10     1    -111.6721    197.4682     96.6067        -102.0152    197.7180     96.6473
          2     169.2538   -143.6897     86.8932         169.4717   -133.8883     86.8079
          3     104.2654    108.0966   -184.8150         104.2901    108.0292   -175.2863
          (    -146.7256    432.4611      0.7076 ) (    -137.0633    432.8075      0.7074 )
   11     1    -403.0180   -242.1788     46.8183        -393.3611   -241.9290     46.8588
          2    -265.4254     25.3708   -120.6506        -265.2075     35.1722   -120.7359
          3      50.2387   -114.5301   -491.0743          50.2634   -114.5976   -481.5457
          (    -289.5739    692.1142      0.9650 ) (    -279.9115    691.9494      0.9656 )
   12     1       7.4116     31.5857    -17.0359          17.0685     31.8355    -16.9954
          2      24.2054      0.2632     10.8184          24.4233     10.0647     10.7331
          3       2.6227     17.2596    -11.8239           2.6474     17.1922     -2.2952
          (      -1.3830     66.9797      0.0204 ) (       8.2793     67.3343      0.0299 )
   13     1       7.4116     31.5857    -17.0359          17.0685     31.8355    -16.9954
          2      24.2054      0.2632     10.8184          24.4233     10.0647     10.7331
          3       2.6227     17.2596    -11.8239           2.6474     17.1922     -2.2952
          (      -1.3830     66.9797      0.0204 ) (       8.2793     67.3343      0.0299 )
   14     1    -403.0180   -242.1788     46.8183        -393.3611   -241.9290     46.8588
          2    -265.4254     25.3708   -120.6506        -265.2075     35.1722   -120.7359
          3      50.2387   -114.5301   -491.0743          50.2634   -114.5976   -481.5457
          (    -289.5739    692.1142      0.9650 ) (    -279.9115    691.9494      0.9656 )
   15     1    -100.8436     19.3844   -170.2803         -91.1867     19.6342   -170.2398
          2      10.4207   -270.7352      9.8211          10.6386   -260.9337      9.7358
          3    -183.9456    -26.3469     -7.9860        -183.9209    -26.4144      1.5427
          (    -126.5216    401.9370      0.8188 ) (    -116.8592    401.7695      0.8188 )
   16     1    -111.6721    197.4682     96.6067        -102.0152    197.7180     96.6473
          2     169.2538   -143.6897     86.8932         169.4717   -133.8883     86.8079
          3     104.2654    108.0966   -184.8150         104.2901    108.0292   -175.2863
          (    -146.7256    432.4611      0.7076 ) (    -137.0633    432.8075      0.7074 )
   17     1     -98.7636      0.1130    -19.6042         -89.1067      0.3628    -19.5637
          2     -26.6721   -218.3481    -71.4295         -26.4542   -208.5466    -71.5148
          3     -27.4168    -60.5250    -92.2553         -27.3921    -60.5924    -82.7266
          (    -136.4557    192.4603     -0.5285 ) (    -126.7933    192.3527     -0.5274 )
   18     1      67.1352     -6.1885     84.1534          76.7921     -5.9386     84.1940
          2      -5.6322     33.9636     76.6639          -5.4144     43.7651     76.5786
          3      95.5364     85.6187     -6.0797          95.5611     85.5512      3.4489
          (      31.6730    250.4158     -0.2617 ) (      41.3354    250.4265     -0.2597 )
   19     1     105.0272    -51.4936    -12.7882         114.6841    -51.2438    -12.7477
          2     -58.7781    -38.6382     36.1870         -58.5602    -28.8368     36.1017
          3     -21.9154     38.3900    109.0274         -21.8907     38.3226    118.5560
          (      58.4721    210.0778     -0.4591 ) (      68.1344    209.5983     -0.4593 )
   20     1    -102.6270    -27.9143     40.3245         -92.9701    -27.6645     40.3650
          2     -33.9562    -51.6729     20.6126         -33.7383    -41.8714     20.5273
          3      56.9053      5.2094   -217.8702          56.9300      5.1419   -208.3416
          (    -124.0567    201.9390     -0.3994 ) (    -114.3944    201.9635     -0.4018 )
   21     1    -136.0293     33.2075   -232.5418        -126.3724     33.4573   -232.5013
          2       8.7546   -313.7961     31.1496           8.9724   -303.9946     31.0643
          3    -225.8782      4.6409    -28.5586        -225.8535      4.5735    -19.0299
          (    -159.4613    496.5189      0.7774 ) (    -149.7990    496.4853      0.7763 )
   22     1    -121.3571    176.3977     67.2369        -111.7002    176.6476     67.2774
          2     180.1272    -87.0377    126.3457         180.3451    -77.2362    126.2604
          3      98.0274    160.1326   -213.6943          98.0521    160.0651   -204.1656
          (    -140.6964    464.6938      0.7239 ) (    -131.0340    464.9189      0.7247 )
   23     1    -438.3068   -156.9032    100.9208        -428.6499   -156.6533    100.9613
          2    -145.8550    -88.0614   -289.0957        -145.6372    -78.2600   -289.1810
          3      95.8282   -285.4689   -257.5234          95.8529   -285.5363   -247.9948
          (    -261.2972    675.5558      0.9131 ) (    -251.6349    675.3681      0.9143 )
   24     1     -37.7228     37.4497    -18.5545         -28.0659     37.6996    -18.5140
          2      53.4609    -98.0057      3.1989          53.6788    -88.2043      3.1136
          3     -61.3607      0.8084     -0.1239         -61.3360      0.7410      9.4047
          (     -45.2841    155.9587     -0.1091 ) (     -35.6218    156.0111     -0.1112 )
   25     1     188.9209    -20.2815    -15.5467         198.5778    -20.0317    -15.5061
          2     -25.3499    102.2066     29.6363         -25.1320    112.0081     29.5510
          3       9.3850     38.0547    169.9589           9.4097     37.9872    179.4876
          (     153.6955    116.1743     -0.5810 ) (     163.3578    115.7506     -0.5824 )
   26     1    -142.2142   -186.4312    127.7921        -132.5573   -186.1813    127.8327
          2     -94.1921      5.8024   -105.6307         -93.9743     15.6039   -105.7160
          3      85.1319   -117.4179    -33.7150          85.1566   -117.4853    -24.1864
          (     -56.7089    427.3411      0.4916 ) (     -47.0466    427.1137      0.4927 )
   27     1     -96.7513      9.7093   -196.5684         -87.0944      9.9592   -196.5278
          2      -5.0287   -267.2141     34.6359          -4.8108   -257.4127     34.5506
          3    -183.8181     15.9545    -12.3605        -183.7934     15.8870     -2.8319
          (    -125.4420    419.7370      0.8098 ) (    -115.7797    419.6167      0.8090 )
   28     1     -89.0869    181.0003     99.7552         -79.4300    181.2502     99.7958
          2     165.9018    -58.6363    104.0675         166.1197    -48.8349    103.9822
          3     114.5343    142.2931   -223.7686         114.5590    142.2256   -214.2400
          (    -123.8306    460.2770      0.8070 ) (    -114.1683    460.5240      0.8078 )
   29     1     -86.5485    -68.1175     37.3908         -76.8916    -67.8676     37.4314
          2     -94.1586   -188.8659    -65.5418         -93.9408   -179.0644    -65.6271
          3       6.7589    -39.2777    -95.8218           6.7837    -39.3452    -86.2932
          (    -123.7454    227.4950     -0.1370 ) (    -114.0831    227.1492     -0.1354 )
   30     1     -64.2791    -26.5049    -19.9548         -54.6222    -26.2550    -19.9143
          2      -0.2133   -131.3053     35.9312           0.0045   -121.5039     35.8459
          3      10.1732     31.5867   -150.2153          10.1979     31.5192   -140.6866
          (    -115.2666    115.9032     -0.1429 ) (    -105.6042    115.7288     -0.1450 )
   31     1     -86.5485    -68.1175     37.3908         -76.8916    -67.8676     37.4314
          2     -94.1586   -188.8659    -65.5418         -93.9408   -179.0644    -65.6271
          3       6.7589    -39.2777    -95.8218           6.7837    -39.3452    -86.2932
          (    -123.7454    227.4950     -0.1370 ) (    -114.0831    227.1492     -0.1354 )
   32     1     -64.2791    -26.5049    -19.9548         -54.6222    -26.2550    -19.9143
          2      -0.2133   -131.3053     35.9312           0.0045   -121.5039     35.8459
          3      10.1732     31.5867   -150.2153          10.1979     31.5192   -140.6866
          (    -115.2666    115.9032     -0.1429 ) (    -105.6042    115.7288     -0.1450 )
   33     1     -96.7513      9.7093   -196.5684         -87.0944      9.9592   -196.5278
          2      -5.0287   -267.2141     34.6359          -4.8108   -257.4127     34.5506
          3    -183.8181     15.9545    -12.3605        -183.7934     15.8870     -2.8319
          (    -125.4420    419.7370      0.8098 ) (    -115.7797    419.6167      0.8090 )
   34     1     -89.0869    181.0003     99.7552         -79.4300    181.2502     99.7958
          2     165.9018    -58.6363    104.0675         166.1197    -48.8349    103.9822
          3     114.5343    142.2931   -223.7686         114.5590    142.2256   -214.2400
          (    -123.8306    460.2770      0.8070 ) (    -114.1683    460.5240      0.8078 )
   35     1    -142.2142   -186.4312    127.7921        -132.5573   -186.1813    127.8327
          2     -94.1921      5.8024   -105.6307         -93.9743     15.6039   -105.7160
          3      85.1319   -117.4179    -33.7150          85.1566   -117.4853    -24.1864
          (     -56.7089    427.3411      0.4916 ) (     -47.0466    427.1137      0.4927 )
   36     1     188.9209    -20.2815    -15.5467         198.5778    -20.0317    -15.5061
          2     -25.3499    102.2066     29.6363         -25.1320    112.0081     29.5510
          3       9.3850     38.0547    169.9589           9.4097     37.9872    179.4876
          (     153.6955    116.1743     -0.5810 ) (     163.3578    115.7506     -0.5824 )
   37     1    1181.8131     -0.0042     -3.2062        1191.4700      0.2456     -3.1657
          2       2.5467   1209.1665    -11.7595           2.7645   1218.9679    -11.8448
          3       0.4249     -3.8800   1198.9602           0.4496     -3.9475   1208.4889
          (    1196.6466     31.8170      0.1784 ) (    1206.3089     31.9961      0.1912 )
   38     1    1181.8131     -0.0042     -3.2062        1191.4700      0.2456     -3.1657
          2       2.5467   1209.1665    -11.7595           2.7645   1218.9679    -11.8448
          3       0.4249     -3.8800   1198.9602           0.4496     -3.9475   1208.4889
          (    1196.6466     31.8170      0.1784 ) (    1206.3089     31.9961      0.1912 )
   39     1    1212.7320     23.9567     -4.7467        1222.3889     24.2065     -4.7062
          2      27.2231   1196.6291     14.3820          27.4409   1206.4306     14.2967
          3       2.6624     11.5150   1203.9388           2.6871     11.4475   1213.4674
          (    1204.4333     59.5239     -0.0978 ) (    1214.0956     59.8398     -0.0885 )
   40     1    1212.7320     23.9567     -4.7467        1222.3889     24.2065     -4.7062
          2      27.2231   1196.6291     14.3820          27.4409   1206.4306     14.2967
          3       2.6624     11.5150   1203.9388           2.6871     11.4475   1213.4674
          (    1204.4333     59.5239     -0.0978 ) (    1214.0956     59.8398     -0.0885 )
   41     1    3149.5282     67.1670     -9.5589        3159.1851     67.4169     -9.5183
          2      44.0198   3168.1967      3.3179          44.2377   3177.9981      3.2326
          3     -12.6998    -20.0000   3171.9298         -12.6751    -20.0674   3181.4585
          (    3163.2183    116.7854     -0.1273 ) (    3172.8806    117.2494     -0.1235 )
   42     1    3122.3772     34.7518      5.2863        3132.0341     35.0016      5.3268
          2      35.4148   3163.8437    -14.0738          35.6326   3173.6452    -14.1591
          3     -13.9370     -6.1269   3177.9120         -13.9123     -6.1944   3187.4406
          (    3154.7110     89.8703     -0.4966 ) (    3164.3733     90.2373     -0.4939 )
   43     1    3122.3772     34.7518      5.2863        3132.0341     35.0016      5.3268
          2      35.4148   3163.8437    -14.0738          35.6326   3173.6452    -14.1591
          3     -13.9370     -6.1269   3177.9120         -13.9123     -6.1944   3187.4406
          (    3154.7110     89.8703     -0.4966 ) (    3164.3733     90.2373     -0.4939 )
   44     1    3149.5282     67.1670     -9.5589        3159.1851     67.4169     -9.5183
          2      44.0198   3168.1967      3.3179          44.2377   3177.9981      3.2326
          3     -12.6998    -20.0000   3171.9298         -12.6751    -20.0674   3181.4585
          (    3163.2183    116.7854     -0.1273 ) (    3172.8806    117.2494     -0.1235 )
   45     1    3448.0110    -66.7229    169.4991        3457.6679    -66.4731    169.5397
          2    -107.7734   3953.9515   -464.4357        -107.5555   3963.7530   -464.5210
          3     213.7129   -418.6750   3697.7554         213.7376   -418.7424   3707.2841
          (    3699.9060   1038.6772      0.6112 ) (    3709.5683   1038.9371      0.6105 )
   46     1    3601.5079    -55.8013    -80.6295        3611.1648    -55.5514    -80.5889
          2     -53.7938   3591.9071   -129.1122         -53.5759   3601.7085   -129.1975
          3     -16.6757     29.2844   3548.0683         -16.6510     29.2169   3557.5970
          (    3580.4944    176.6631     -0.5785 ) (    3590.1568    176.4216     -0.5813 )
   47     1    3601.5079    -55.8013    -80.6295        3611.1648    -55.5514    -80.5889
          2     -53.7938   3591.9071   -129.1122         -53.5759   3601.7085   -129.1975
          3     -16.6757     29.2844   3548.0683         -16.6510     29.2169   3557.5970
          (    3580.4944    176.6631     -0.5785 ) (    3590.1568    176.4216     -0.5813 )
   48     1    3596.7264   -351.0781    106.0043        3606.3833   -350.8283    106.0449
          2    -372.6858   4075.1868    -20.2886        -372.4679   4084.9882    -20.3739
          3      72.6498   -103.4571   3304.5306          72.6745   -103.5246   3314.0593
          (    3658.8146   1003.5954      0.7102 ) (    3668.4769   1003.6288      0.7096 )
   49     1    3596.7264   -351.0781    106.0043        3606.3833   -350.8283    106.0449
          2    -372.6858   4075.1868    -20.2886        -372.4679   4084.9882    -20.3739
          3      72.6498   -103.4571   3304.5306          72.6745   -103.5246   3314.0593
          (    3658.8146   1003.5954      0.7102 ) (    3668.4769   1003.6288      0.7096 )
   50     1    3714.1602    -78.5673     58.6452        3723.8171    -78.3174     58.6858
          2     -77.3259   3900.0280    -58.3827         -77.1080   3909.8295    -58.4680
          3     115.3459    -81.3678   3599.7765         115.3706    -81.4353   3609.3052
          (    3737.9883    404.0928      0.2214 ) (    3747.6506    404.2366      0.2200 )
   51     1    3628.0654    -23.3237     68.9802        3637.7223    -23.0738     69.0207
          2     -59.0365   3533.8665    -64.5339         -58.8187   3543.6679    -64.6192
          3      54.9027   -133.3996   3660.8283          54.9274   -133.4670   3670.3570
          (    3607.5867    277.9816      0.2341 ) (    3617.2491    277.8647      0.2338 )
   52     1    3448.0110    -66.7229    169.4991        3457.6679    -66.4731    169.5397
          2    -107.7734   3953.9515   -464.4357        -107.5555   3963.7530   -464.5210
          3     213.7129   -418.6750   3697.7554         213.7376   -418.7424   3707.2841
          (    3699.9060   1038.6772      0.6112 ) (    3709.5683   1038.9371      0.6105 )
   53     1    3380.0195    -69.9048     21.5666        3389.6763    -69.6549     21.6071
          2     -62.9776   3660.7393   -212.0804         -62.7597   3670.5408   -212.1657
          3       6.2600   -135.4374   3662.2453           6.2847   -135.5049   3671.7740
          (    3567.6680    480.1208      0.4317 ) (    3577.3304    480.0351      0.4329 )
   54     1    3628.0654    -23.3237     68.9802        3637.7223    -23.0738     69.0207
          2     -59.0365   3533.8665    -64.5339         -58.8187   3543.6679    -64.6192
          3      54.9027   -133.3996   3660.8283          54.9274   -133.4670   3670.3570
          (    3607.5867    277.9816      0.2341 ) (    3617.2491    277.8647      0.2338 )
   55     1    3714.1602    -78.5673     58.6452        3723.8171    -78.3174     58.6858
          2     -77.3259   3900.0280    -58.3827         -77.1080   3909.8295    -58.4680
          3     115.3459    -81.3678   3599.7765         115.3706    -81.4353   3609.3052
          (    3737.9883    404.0928      0.2214 ) (    3747.6506    404.2366      0.2200 )
   56     1    3380.0195    -69.9048     21.5666        3389.6763    -69.6549     21.6071
          2     -62.9776   3660.7393   -212.0804         -62.7597   3670.5408   -212.1657
          3       6.2600   -135.4374   3662.2453           6.2847   -135.5049   3671.7740
          (    3567.6680    480.1208      0.4317 ) (    3577.3304    480.0351      0.4329 )
   57     1    5612.4124   1220.4349   -653.5654        5622.0693   1220.6848   -653.5249
          2    1213.0297   7212.3958  -1265.7493        1213.2476   7222.1973  -1265.8346
          3    -617.9454  -1274.9322   5570.7578        -617.9207  -1274.9997   5580.2864
          (    6131.8553   3671.8546      0.9452 ) (    6141.5177   3672.2919      0.9452 )
   58     1    5612.4124   1220.4349   -653.5654        5622.0693   1220.6848   -653.5249
          2    1213.0297   7212.3958  -1265.7493        1213.2476   7222.1973  -1265.8346
          3    -617.9454  -1274.9322   5570.7578        -617.9207  -1274.9997   5580.2864
          (    6131.8553   3671.8546      0.9452 ) (    6141.5177   3672.2919      0.9452 )
   59     1    5748.5886   1214.4683   -470.2616        5758.2454   1214.7181   -470.2210
          2    1407.2231   7703.2201  -1357.5169        1407.4410   7713.0215  -1357.6022
          3    -800.3941  -1352.9684   5413.3782        -800.3694  -1353.0358   5422.9069
          (    6288.3956   4204.8558      0.8513 ) (    6298.0579   4205.2566      0.8513 )
   60     1    5748.5886   1214.4683   -470.2616        5758.2454   1214.7181   -470.2210
          2    1407.2231   7703.2201  -1357.5169        1407.4410   7713.0215  -1357.6022
          3    -800.3941  -1352.9684   5413.3782        -800.3694  -1353.0358   5422.9069
          (    6288.3956   4204.8558      0.8513 ) (    6298.0579   4205.2566      0.8513 )
```

The susceptibility's mean is -376.2. For a cell of 933.9 Å³ that is -0.669×10⁻⁶ by volume, so the sample's own field adds −(8π/3) × (-0.669) = 5.60 ppm. Atom 1's tensor without that term has the diagonal -37.72, -98.01, -0.12, whose mean is -45.28. With the term, and averaged over like atoms, O1 has -39.68 ppm. Like atoms differ by at most 0.00 ppm before they are averaged.

| Site | σ₁₁ | σ₂₂ | σ₃₃ | Isotropic |
| --- | --- | --- | --- | --- |
| O1 | -120.7 | -33.8 | 35.4 | -39.7 |
| O2 | -490.4 | -461.5 | 184.8 | -255.7 |
| O3 | -337.9 | -282.3 | 158.6 | -153.9 |
| O4 | -311.5 | -247.4 | 153.6 | -135.1 |
| O5 | -56.9 | 96.2 | 152.8 | 64.1 |
| O6 | -233.0 | -91.3 | -31.1 | -118.5 |
| O7 | -243.9 | -97.0 | -51.6 | -130.9 |
| O8 | -98.8 | 58.9 | 151.8 | 37.3 |
| O9 | -267.1 | -230.5 | 134.8 | -120.9 |
| O10 | -306.6 | -243.2 | 126.4 | -141.1 |
| O11 | -518.5 | -506.7 | 173.3 | -284.0 |
| O12 | -29.2 | 3.6 | 38.3 | 4.2 |
| O13 | 90.1 | 181.9 | 205.9 | 159.3 |
| O14 | -229.6 | -121.2 | 197.5 | -51.1 |
| O15 | -273.2 | -232.9 | 146.6 | -119.8 |
| O16 | -286.5 | -242.3 | 174.1 | -118.2 |
| O17 | -236.8 | -107.9 | -9.7 | -118.1 |
| O18 | -170.4 | -104.0 | -54.6 | -109.7 |
| K1 | 1187.3 | 1200.3 | 1219.2 | 1202.3 |
| K2 | 1179.1 | 1211.8 | 1239.1 | 1210.0 |
| Rb1 | 3107.7 | 3173.7 | 3225.0 | 3168.8 |
| Rb2 | 3107.8 | 3175.3 | 3197.9 | 3160.3 |
| Ta1 | 3291.8 | 3494.2 | 4330.6 | 3705.5 |
| Ta2 | 3480.9 | 3620.2 | 3657.2 | 3586.1 |
| Ta3 | 3281.3 | 3427.1 | 4284.8 | 3664.4 |
| Ta4 | 3556.3 | 3714.0 | 3960.4 | 3743.6 |
| Ta5 | 3485.1 | 3591.6 | 3762.9 | 3613.2 |
| Ta6 | 3368.0 | 3504.0 | 3847.8 | 3573.3 |
| Au1 | 4879.9 | 4980.5 | 8552.0 | 6137.5 |
| Au2 | 4788.1 | 5100.7 | 8993.2 | 6294.0 |

The coarser mesh makes the crystal repeat after at least 9.5 Å, with 1 k-points. On it r²SCAN-L's least direct gap is 2.45 eV. VASP's susceptibility, in 10⁻⁶ cm³ per mole of cells, and its tensors, in ppm, are:

```
Approximate magnetic susceptibility, vGv (10^-6 cm^3/mole)
     1       -363.366780        -22.434367        -19.503961
     2        -22.333797       -391.616098          3.846888
     3        -19.219753          3.229254       -341.557307

CSA tensor (J. Mason, Solid State Nucl. Magn. Reson. 2, 285 (1993))
  for chemical shielding  (including the isotropic core contribution)
  BDIR labels direction of applied magnetic field (i.e. B0)
  For BDIR==1, B0 along x-axis, etc.
  Induced field listed along cartesian directions for each BDIR
 ------------------------------------------------------------------------------------------
                 EXCLUDING G=0 CONTRIBUTION              INCLUDING G=0 CONTRIBUTION
 ------------------------------------------------------------------------------------------
  ion  BDIR            X           Y           Z                X           Y           Z
          (   iso_shield        span        skew ) (   iso_shield        span        skew )
 ------------------------------------------------------------------------------------------
    1     1     -35.7157     41.0317    -25.2452         -26.2722     41.3131    -25.0909
          2      52.3463   -123.2683    -11.6177          52.7127   -113.1908    -11.6641
          3     -65.3155     17.4599     13.3858         -65.1832     17.2910     22.5335
          (     -48.5327    189.7784     -0.0940 ) (     -38.9765    189.2477     -0.0971 )
    2     1    -477.3349   -151.3580     98.5577        -467.8914   -151.0765     98.7120
          2    -136.1525   -102.3030   -259.6615        -135.7861    -92.2255   -259.7080
          3      93.5519   -287.8072   -241.5860          93.6842   -287.9761   -232.4384
          (    -273.7413    683.5656      0.7842 ) (    -264.1851    683.6072      0.7854 )
    3     1    -143.2933     28.0955   -207.1013        -133.8498     28.3770   -206.9470
          2      22.0581   -320.4475     53.6058          22.4245   -310.3700     53.5593
          3    -245.7757     31.8804    -10.5556        -245.6434     31.7115     -1.4079
          (    -158.0988    522.7146      0.6492 ) (    -148.5426    522.1942      0.6475 )
    4     1    -122.0360    173.6731     68.6283        -112.5925    173.9545     68.7826
          2     187.9731    -94.5266    128.1761         188.3396    -84.4491    128.1297
          3      85.9952    154.8296   -214.1572          86.1275    154.6607   -205.0095
          (    -143.5733    465.1645      0.6877 ) (    -134.0170    465.5244      0.6903 )
    5     1     103.2765    -71.1979    -16.9304         112.7200    -70.9164    -16.7761
          2     -63.7554    -25.5221     -8.7079         -63.3890    -15.4446     -8.7543
          3     -58.6612     45.9943     80.3410         -58.5288     45.8254     89.4887
          (      52.6985    210.1098     -0.0595 ) (      62.2547    209.0160     -0.0566 )
    6     1    -127.9759     -9.9502     43.0599        -118.5324     -9.6688     43.2142
          2     -40.4967    -46.8197     10.5474         -40.1302    -36.7422     10.5009
          3      63.3320     -1.8334   -200.7972          63.4643     -2.0023   -191.6496
          (    -125.1976    191.3966     -0.2918 ) (    -115.6414    192.0940     -0.2927 )
    7     1     -85.0147      1.9822    -42.4116         -75.5712      2.2637    -42.2573
          2     -32.8464   -203.4160    -74.0159         -32.4800   -193.3385    -74.0624
          3     -37.3879    -36.7044   -103.9026         -37.2556    -36.8733    -94.7550
          (    -130.7778    185.1198     -0.3619 ) (    -121.2216    184.4776     -0.3613 )
    8     1      43.6056      6.6980     75.9078          53.0491      6.9795     76.0621
          2      -3.4491      5.7349     70.0914          -3.0827     15.8124     70.0450
          3      72.2112    107.9877    -10.2743          72.3435    107.8188     -1.1266
          (      13.0221    237.1766     -0.1586 ) (      22.5783    237.2576     -0.1559 )
    9     1     -92.7737     24.1188   -158.2297         -83.3302     24.4002   -158.0754
          2       8.8264   -267.4061     17.9029           9.1928   -257.3286     17.8564
          3    -176.8495    -29.4956     28.8187        -176.7172    -29.6645     37.9664
          (    -110.4537    416.3681      0.7062 ) (    -100.8975    415.5256      0.7076 )
   10     1    -109.1859    192.3997     97.0443         -99.7424    192.6811     97.1986
          2     185.7589   -145.1259     94.5073         186.1254   -135.0484     94.4608
          3     109.7953    110.9129   -178.7570         109.9276    110.7440   -169.6093
          (    -144.3563    448.7848      0.6841 ) (    -134.8000    449.1908      0.6856 )
   11     1    -393.6617   -246.5577     61.9709        -384.2182   -246.2763     62.1252
          2    -234.9324     26.2421   -107.3279        -234.5660     36.3196   -107.3743
          3      75.2943   -104.5560   -457.5844          75.4266   -104.7249   -448.4368
          (    -275.0014    674.8236      0.8761 ) (    -265.4451    675.1139      0.8762 )
   12     1      -7.7558     39.8499    -48.8535           1.6877     40.1313    -48.6992
          2      25.4924     -3.2414     20.1105          25.8589      6.8361     20.0640
          3     -17.1689     30.2885    -11.7972         -17.0366     30.1195     -2.6495
          (      -7.5981     96.8795     -0.7703 ) (       1.9581     97.3181     -0.7580 )
   13     1      -7.7558     39.8499    -48.8535           1.6877     40.1313    -48.6992
          2      25.4924     -3.2414     20.1105          25.8589      6.8361     20.0640
          3     -17.1689     30.2885    -11.7972         -17.0366     30.1195     -2.6495
          (      -7.5981     96.8795     -0.7703 ) (       1.9581     97.3181     -0.7580 )
   14     1    -393.6617   -246.5577     61.9709        -384.2182   -246.2763     62.1252
          2    -234.9324     26.2421   -107.3279        -234.5660     36.3196   -107.3743
          3      75.2943   -104.5560   -457.5844          75.4266   -104.7249   -448.4368
          (    -275.0014    674.8236      0.8761 ) (    -265.4451    675.1139      0.8762 )
   15     1     -92.7737     24.1188   -158.2297         -83.3302     24.4002   -158.0754
          2       8.8264   -267.4061     17.9029           9.1928   -257.3286     17.8564
          3    -176.8495    -29.4956     28.8187        -176.7172    -29.6645     37.9664
          (    -110.4537    416.3681      0.7062 ) (    -100.8975    415.5256      0.7076 )
   16     1    -109.1859    192.3997     97.0443         -99.7424    192.6811     97.1986
          2     185.7589   -145.1259     94.5073         186.1254   -135.0484     94.4608
          3     109.7953    110.9129   -178.7570         109.9276    110.7440   -169.6093
          (    -144.3563    448.7848      0.6841 ) (    -134.8000    449.1908      0.6856 )
   17     1     -85.0147      1.9822    -42.4116         -75.5712      2.2637    -42.2573
          2     -32.8464   -203.4160    -74.0159         -32.4800   -193.3385    -74.0624
          3     -37.3879    -36.7044   -103.9026         -37.2556    -36.8733    -94.7550
          (    -130.7778    185.1198     -0.3619 ) (    -121.2216    184.4776     -0.3613 )
   18     1      43.6056      6.6980     75.9078          53.0491      6.9795     76.0621
          2      -3.4491      5.7349     70.0914          -3.0827     15.8124     70.0450
          3      72.2112    107.9877    -10.2743          72.3435    107.8188     -1.1266
          (      13.0221    237.1766     -0.1586 ) (      22.5783    237.2576     -0.1559 )
   19     1     103.2765    -71.1979    -16.9304         112.7200    -70.9164    -16.7761
          2     -63.7554    -25.5221     -8.7079         -63.3890    -15.4446     -8.7543
          3     -58.6612     45.9943     80.3410         -58.5288     45.8254     89.4887
          (      52.6985    210.1098     -0.0595 ) (      62.2547    209.0160     -0.0566 )
   20     1    -127.9759     -9.9502     43.0599        -118.5324     -9.6688     43.2142
          2     -40.4967    -46.8197     10.5474         -40.1302    -36.7422     10.5009
          3      63.3320     -1.8334   -200.7972          63.4643     -2.0023   -191.6496
          (    -125.1976    191.3966     -0.2918 ) (    -115.6414    192.0940     -0.2927 )
   21     1    -143.2933     28.0955   -207.1013        -133.8498     28.3770   -206.9470
          2      22.0581   -320.4475     53.6058          22.4245   -310.3700     53.5593
          3    -245.7757     31.8804    -10.5556        -245.6434     31.7115     -1.4079
          (    -158.0988    522.7146      0.6492 ) (    -148.5426    522.1942      0.6475 )
   22     1    -122.0360    173.6731     68.6283        -112.5925    173.9545     68.7826
          2     187.9731    -94.5266    128.1761         188.3396    -84.4491    128.1297
          3      85.9952    154.8296   -214.1572          86.1275    154.6607   -205.0095
          (    -143.5733    465.1645      0.6877 ) (    -134.0170    465.5244      0.6903 )
   23     1    -477.3349   -151.3580     98.5577        -467.8914   -151.0765     98.7120
          2    -136.1525   -102.3030   -259.6615        -135.7861    -92.2255   -259.7080
          3      93.5519   -287.8072   -241.5860          93.6842   -287.9761   -232.4384
          (    -273.7413    683.5656      0.7842 ) (    -264.1851    683.6072      0.7854 )
   24     1     -35.7157     41.0317    -25.2452         -26.2722     41.3131    -25.0909
          2      52.3463   -123.2683    -11.6177          52.7127   -113.1908    -11.6641
          3     -65.3155     17.4599     13.3858         -65.1832     17.2910     22.5335
          (     -48.5327    189.7784     -0.0940 ) (     -38.9765    189.2477     -0.0971 )
   25     1     231.2295    -87.3186    -42.0265         240.6730    -87.0371    -41.8722
          2     -27.7613    107.3893     34.4911         -27.3949    117.4668     34.4446
          3     -18.9095     60.0451    170.4975         -18.7772     59.8761    179.6451
          (     169.7054    202.6004      0.1163 ) (     179.2616    201.6374      0.1190 )
   26     1    -156.7211   -169.7227    133.7261        -147.2776   -169.4412    133.8805
          2     -82.8902     -7.1838   -101.3071         -82.5238      2.8937   -101.3536
          3      65.4287    -89.6981    -27.6706          65.5610    -89.8670    -18.5229
          (     -63.8585    398.7987      0.3688 ) (     -54.3023    398.6971      0.3702 )
   27     1    -112.1386     39.6478   -192.2268        -102.6951     39.9293   -192.0725
          2       8.4633   -290.3064     31.3409           8.8297   -280.2289     31.2944
          3    -184.7600     34.7693    -33.1843        -184.6277     34.6004    -24.0366
          (    -145.2097    439.5831      0.6226 ) (    -135.6535    438.9987      0.6213 )
   28     1     -83.5971    185.8323    105.8620         -74.1536    186.1137    106.0163
          2     177.7995    -65.1233    119.2796         178.1659    -55.0458    119.2331
          3      86.1030    121.6191   -296.9867          86.2353    121.4502   -287.8390
          (    -148.5690    509.6305      0.6249 ) (    -139.0128    510.3470      0.6253 )
   29     1    -128.4746    -98.8097      4.6461        -119.0311    -98.5282      4.8005
          2    -125.1528   -169.6443    -78.4187        -124.7864   -159.5668    -78.4652
          3     -27.2412    -29.3906    -97.2095         -27.1089    -29.5596    -88.0619
          (    -131.7761    251.7649     -0.4451 ) (    -122.2199    251.2000     -0.4403 )
   30     1     -61.6610    -13.1228    -27.2708         -52.2175    -12.8414    -27.1164
          2      23.2719   -152.4138     23.5826          23.6383   -142.3363     23.5362
          3      12.4789     16.4369   -133.9017          12.6113     16.2679   -124.7541
          (    -115.9921    105.0563      0.1519 ) (    -106.4359    104.6340      0.1580 )
   31     1    -128.4746    -98.8097      4.6461        -119.0311    -98.5282      4.8005
          2    -125.1528   -169.6443    -78.4187        -124.7864   -159.5668    -78.4652
          3     -27.2412    -29.3906    -97.2095         -27.1089    -29.5596    -88.0619
          (    -131.7761    251.7649     -0.4451 ) (    -122.2199    251.2000     -0.4403 )
   32     1     -61.6610    -13.1228    -27.2708         -52.2175    -12.8414    -27.1164
          2      23.2719   -152.4138     23.5826          23.6383   -142.3363     23.5362
          3      12.4789     16.4369   -133.9017          12.6113     16.2679   -124.7541
          (    -115.9921    105.0563      0.1519 ) (    -106.4359    104.6340      0.1580 )
   33     1    -112.1386     39.6478   -192.2268        -102.6951     39.9293   -192.0725
          2       8.4633   -290.3064     31.3409           8.8297   -280.2289     31.2944
          3    -184.7600     34.7693    -33.1843        -184.6277     34.6004    -24.0366
          (    -145.2097    439.5831      0.6226 ) (    -135.6535    438.9987      0.6213 )
   34     1     -83.5971    185.8323    105.8620         -74.1536    186.1137    106.0163
          2     177.7995    -65.1233    119.2796         178.1659    -55.0458    119.2331
          3      86.1030    121.6191   -296.9867          86.2353    121.4502   -287.8390
          (    -148.5690    509.6305      0.6249 ) (    -139.0128    510.3470      0.6253 )
   35     1    -156.7211   -169.7227    133.7261        -147.2776   -169.4412    133.8805
          2     -82.8902     -7.1838   -101.3071         -82.5238      2.8937   -101.3536
          3      65.4287    -89.6981    -27.6706          65.5610    -89.8670    -18.5229
          (     -63.8585    398.7987      0.3688 ) (     -54.3023    398.6971      0.3702 )
   36     1     231.2295    -87.3186    -42.0265         240.6730    -87.0371    -41.8722
          2     -27.7613    107.3893     34.4911         -27.3949    117.4668     34.4446
          3     -18.9095     60.0451    170.4975         -18.7772     59.8761    179.6451
          (     169.7054    202.6004      0.1163 ) (     179.2616    201.6374      0.1190 )
   37     1    1180.4194     -1.5305    -10.0169        1189.8629     -1.2491     -9.8626
          2       5.9170   1210.7550    -15.2746           6.2834   1220.8325    -15.3211
          3       7.5083     -5.2034   1209.6802           7.6407     -5.3723   1218.8279
          (    1200.2849     40.3692      0.0225 ) (    1209.8411     40.7369      0.0271 )
   38     1    1180.4194     -1.5305    -10.0169        1189.8629     -1.2491     -9.8626
          2       5.9170   1210.7550    -15.2746           6.2834   1220.8325    -15.3211
          3       7.5083     -5.2034   1209.6802           7.6407     -5.3723   1218.8279
          (    1200.2849     40.3692      0.0225 ) (    1209.8411     40.7369      0.0271 )
   39     1    1198.4679     27.2714     -1.0197        1207.9114     27.5528     -0.8654
          2      25.3212   1197.0031     13.8664          25.6877   1207.0806     13.8199
          3       4.0621      8.4065   1200.2895           4.1945      8.2375   1209.4372
          (    1198.5869     57.2874     -0.0171 ) (    1208.1431     57.7741      0.0057 )
   40     1    1198.4679     27.2714     -1.0197        1207.9114     27.5528     -0.8654
          2      25.3212   1197.0031     13.8664          25.6877   1207.0806     13.8199
          3       4.0621      8.4065   1200.2895           4.1945      8.2375   1209.4372
          (    1198.5869     57.2874     -0.0171 ) (    1208.1431     57.7741      0.0057 )
   41     1    3172.2782    101.2828      5.3550        3181.7217    101.5642      5.5093
          2      61.8591   3190.7715     19.1907          62.2255   3200.8490     19.1443
          3      -0.1548     -3.5980   3192.1668          -0.0225     -3.7670   3201.3144
          (    3185.0722    165.0903     -0.1167 ) (    3194.6284    165.7873     -0.1087 )
   42     1    3159.6964     40.5441     -3.9877        3169.1400     40.8255     -3.8334
          2      69.6621   3162.2022     -9.2737          70.0285   3172.2797     -9.3202
          3     -38.9682     -1.6533   3174.1020         -38.8359     -1.8222   3183.2497
          (    3165.3336    119.6394     -0.0836 ) (    3174.8898    120.1039     -0.0763 )
   43     1    3159.6964     40.5441     -3.9877        3169.1400     40.8255     -3.8334
          2      69.6621   3162.2022     -9.2737          70.0285   3172.2797     -9.3202
          3     -38.9682     -1.6533   3174.1020         -38.8359     -1.8222   3183.2497
          (    3165.3336    119.6394     -0.0836 ) (    3174.8898    120.1039     -0.0763 )
   44     1    3172.2782    101.2828      5.3550        3181.7217    101.5642      5.5093
          2      61.8591   3190.7715     19.1907          62.2255   3200.8490     19.1443
          3      -0.1548     -3.5980   3192.1668          -0.0225     -3.7670   3201.3144
          (    3185.0722    165.0903     -0.1167 ) (    3194.6284    165.7873     -0.1087 )
   45     1    3506.1178    -25.2636    118.0670        3515.5613    -24.9821    118.2213
          2    -128.5968   3880.9255   -535.4550        -128.2304   3891.0030   -535.5015
          3     137.6134   -399.1073   3767.6553         137.7457   -399.2762   3776.8030
          (    3718.2329    980.1174      0.6836 ) (    3727.7891    980.5922      0.6827 )
   46     1    3687.3242    -24.2908   -189.3157        3696.7677    -24.0094   -189.1614
          2    -136.6848   3636.5876    -79.4916        -136.3184   3646.6651    -79.5380
          3     -20.2946     13.8649   3629.8086         -20.1623     13.6960   3638.9563
          (    3651.2401    278.3382     -0.1570 ) (    3660.7964    277.7374     -0.1602 )
   47     1    3687.3242    -24.2908   -189.3157        3696.7677    -24.0094   -189.1614
          2    -136.6848   3636.5876    -79.4916        -136.3184   3646.6651    -79.5380
          3     -20.2946     13.8649   3629.8086         -20.1623     13.6960   3638.9563
          (    3651.2401    278.3382     -0.1570 ) (    3660.7964    277.7374     -0.1602 )
   48     1    3579.5788   -392.9586    114.2582        3589.0223   -392.6772    114.4125
          2    -345.9213   4116.8229      1.4577        -345.5549   4126.9004      1.4113
          3     170.8306    -89.0856   3184.0527         170.9629    -89.2546   3193.2004
          (    3626.8181   1183.7593      0.4861 ) (    3636.3744   1184.3170      0.4852 )
   49     1    3579.5788   -392.9586    114.2582        3589.0223   -392.6772    114.4125
          2    -345.9213   4116.8229      1.4577        -345.5549   4126.9004      1.4113
          3     170.8306    -89.0856   3184.0527         170.9629    -89.2546   3193.2004
          (    3626.8181   1183.7593      0.4861 ) (    3636.3744   1184.3170      0.4852 )
   50     1    3697.2334    -87.9527     54.7099        3706.6770    -87.6712     54.8642
          2     -88.7702   4029.9059    -51.4259         -88.4038   4039.9834    -51.4724
          3     142.6477    -77.5672   3571.6011         142.7800    -77.7361   3580.7488
          (    3766.2468    550.4842      0.2835 ) (    3775.8031    551.2887      0.2823 )
   51     1    3498.9220    -36.2924    159.9733        3508.3655    -36.0109    160.1276
          2     -23.8196   3590.9592   -160.0000         -23.4532   3601.0367   -160.0465
          3      90.8387   -190.7480   3549.9314          90.9711   -190.9169   3559.0791
          (    3546.6042    438.5372      0.2991 ) (    3556.1604    439.0375      0.2958 )
   52     1    3506.1178    -25.2636    118.0670        3515.5613    -24.9821    118.2213
          2    -128.5968   3880.9255   -535.4550        -128.2304   3891.0030   -535.5015
          3     137.6134   -399.1073   3767.6553         137.7457   -399.2762   3776.8030
          (    3718.2329    980.1174      0.6836 ) (    3727.7891    980.5922      0.6827 )
   53     1    3323.7715   -107.5735    160.8894        3333.2150   -107.2921    161.0437
          2      22.4563   3649.9968   -311.8583          22.8227   3660.0743   -311.9047
          3     156.8128   -134.5937   3394.9093         156.9451   -134.7627   3404.0570
          (    3456.2259    642.9826      0.2923 ) (    3465.7821    643.7094      0.2907 )
   54     1    3498.9220    -36.2924    159.9733        3508.3655    -36.0109    160.1276
          2     -23.8196   3590.9592   -160.0000         -23.4532   3601.0367   -160.0465
          3      90.8387   -190.7480   3549.9314          90.9711   -190.9169   3559.0791
          (    3546.6042    438.5372      0.2991 ) (    3556.1604    439.0375      0.2958 )
   55     1    3697.2334    -87.9527     54.7099        3706.6770    -87.6712     54.8642
          2     -88.7702   4029.9059    -51.4259         -88.4038   4039.9834    -51.4724
          3     142.6477    -77.5672   3571.6011         142.7800    -77.7361   3580.7488
          (    3766.2468    550.4842      0.2835 ) (    3775.8031    551.2887      0.2823 )
   56     1    3323.7715   -107.5735    160.8894        3333.2150   -107.2921    161.0437
          2      22.4563   3649.9968   -311.8583          22.8227   3660.0743   -311.9047
          3     156.8128   -134.5937   3394.9093         156.9451   -134.7627   3404.0570
          (    3456.2259    642.9826      0.2923 ) (    3465.7821    643.7094      0.2907 )
   57     1    5473.5639   1488.3814   -452.0115        5483.0074   1488.6628   -451.8572
          2    1314.7659   7135.4410  -1263.3253        1315.1324   7145.5185  -1263.3718
          3    -501.3041  -1355.7392   5483.2464        -501.1718  -1355.9081   5492.3940
          (    6030.7504   4016.2477      0.7662 ) (    6040.3066   4017.1013      0.7662 )
   58     1    5473.5639   1488.3814   -452.0115        5483.0074   1488.6628   -451.8572
          2    1314.7659   7135.4410  -1263.3253        1315.1324   7145.5185  -1263.3718
          3    -501.3041  -1355.7392   5483.2464        -501.1718  -1355.9081   5492.3940
          (    6030.7504   4016.2477      0.7662 ) (    6040.3066   4017.1013      0.7662 )
   59     1    5613.8960   1349.3273   -308.1786        5623.3395   1349.6087   -308.0242
          2    1454.7016   7708.2982  -1239.8283        1455.0680   7718.3757  -1239.8748
          3    -692.0803  -1322.1562   5478.9413        -691.9480  -1322.3252   5488.0890
          (    6267.0452   4145.6871      0.8853 ) (    6276.6014   4146.6320      0.8852 )
   60     1    5613.8960   1349.3273   -308.1786        5623.3395   1349.6087   -308.0242
          2    1454.7016   7708.2982  -1239.8283        1455.0680   7718.3757  -1239.8748
          3    -692.0803  -1322.1562   5478.9413        -691.9480  -1322.3252   5488.0890
          (    6267.0452   4145.6871      0.8853 ) (    6276.6014   4146.6320      0.8852 )
```

The susceptibility's mean is -365.5. For a cell of 933.9 Å³ that is -0.650×10⁻⁶ by volume, so the sample's own field adds −(8π/3) × (-0.650) = 5.44 ppm. Atom 1's tensor without that term has the diagonal -35.72, -123.27, 13.39, whose mean is -48.53. With the term, and averaged over like atoms, O1 has -43.09 ppm. Like atoms differ by at most 0.00 ppm before they are averaged.

| Site | σ₁₁ | σ₂₂ | σ₃₃ | Isotropic |
| --- | --- | --- | --- | --- |
| O1 | -140.9 | -36.8 | 48.4 | -43.1 |
| O2 | -520.6 | -447.3 | 162.9 | -268.3 |
| O3 | -357.4 | -265.3 | 164.7 | -152.7 |
| O4 | -317.3 | -245.3 | 148.3 | -138.1 |
| O5 | -48.4 | 62.2 | 160.6 | 58.1 |
| O6 | -225.2 | -100.8 | -33.2 | -119.8 |
| O7 | -228.7 | -103.0 | -44.3 | -125.3 |
| O8 | -106.4 | 30.7 | 131.1 | 18.5 |
| O9 | -263.9 | -202.8 | 151.7 | -105.0 |
| O10 | -312.2 | -241.6 | 137.1 | -138.9 |
| O11 | -508.6 | -466.6 | 166.5 | -269.6 |
| O12 | -63.0 | 22.4 | 34.2 | -2.2 |
| O13 | 78.2 | 167.3 | 279.9 | 175.1 |
| O14 | -233.2 | -107.6 | 165.5 | -58.4 |
| O15 | -313.9 | -230.5 | 125.1 | -139.8 |
| O16 | -345.1 | -249.5 | 165.3 | -143.1 |
| O17 | -270.3 | -89.5 | -19.1 | -126.3 |
| O18 | -160.2 | -116.0 | -55.4 | -110.5 |
| K1 | 1185.6 | 1205.4 | 1226.2 | 1205.7 |
| K2 | 1175.2 | 1203.9 | 1233.0 | 1204.0 |
| Rb1 | 3104.6 | 3196.5 | 3270.4 | 3190.5 |
| Rb2 | 3109.2 | 3173.9 | 3229.2 | 3170.8 |
| Ta1 | 3344.9 | 3500.6 | 4325.5 | 3723.7 |
| Ta2 | 3510.6 | 3671.4 | 3788.1 | 3656.7 |
| Ta3 | 3135.8 | 3440.9 | 4320.1 | 3632.3 |
| Ta4 | 3521.9 | 3720.0 | 4073.2 | 3771.7 |
| Ta5 | 3354.1 | 3508.8 | 3793.2 | 3552.0 |
| Ta6 | 3170.9 | 3399.5 | 3814.6 | 3461.7 |
| Au1 | 4540.5 | 5010.5 | 8557.6 | 6036.2 |
| Au2 | 4810.9 | 5049.2 | 8957.4 | 6272.5 |

| Site | Atoms | Isotropic shielding (ppm) | Span (ppm) | Skew |
| --- | --- | --- | --- | --- |
| O1 | 2 | -39.7 ± 3.4 | 156.1 ± 33.2 | -0.11 |
| O2 | 2 | -255.7 ± 12.6 | 675.2 ± 8.3 | +0.91 |
| O3 | 2 | -153.9 ± 1.2 | 496.6 ± 25.6 | +0.78 |
| O4 | 2 | -135.1 ± 3.0 | 465.1 ± 0.6 | +0.72 |
| O5 | 2 | 64.1 ± 5.9 | 209.7 ± 0.6 | -0.46 |
| O6 | 2 | -118.5 ± 1.3 | 201.9 ± 9.8 | -0.40 |
| O7 | 2 | -130.9 ± 5.5 | 192.3 ± 7.9 | -0.53 |
| O8 | 2 | 37.3 ± 18.8 | 250.6 ± 13.0 | -0.26 |
| O9 | 2 | -120.9 ± 15.9 | 401.9 ± 13.7 | +0.82 |
| O10 | 2 | -141.1 ± 2.2 | 433.0 ± 16.4 | +0.71 |
| O11 | 2 | -284.0 ± 14.4 | 691.7 ± 16.6 | +0.97 |
| O12 | 2 | 4.2 ± 6.4 | 67.4 ± 29.8 | +0.03 |
| O13 | 2 | 159.3 ± 15.9 | 115.9 ± 85.9 | -0.58 |
| O14 | 2 | -51.1 ± 7.3 | 427.0 ± 28.3 | +0.49 |
| O15 | 2 | -119.8 ± 19.9 | 419.7 ± 19.2 | +0.81 |
| O16 | 2 | -118.2 ± 24.9 | 460.6 ± 49.8 | +0.81 |
| O17 | 2 | -118.1 ± 8.2 | 227.1 ± 24.1 | -0.14 |
| O18 | 2 | -109.7 ± 0.9 | 115.8 ± 11.0 | -0.15 |
| K1 | 2 | 1202.3 ± 3.5 | 31.8 ± 8.7 | +0.19 |
| K2 | 2 | 1210.0 ± 6.0 | 60.0 ± 2.1 | -0.09 |
| Rb1 | 2 | 3168.8 ± 21.7 | 117.3 ± 48.5 | -0.13 |
| Rb2 | 2 | 3160.3 ± 10.5 | 90.2 ± 29.8 | -0.50 |
| Ta1 | 2 | 3705.5 ± 18.2 | 1038.8 ± 58.3 | +0.61 |
| Ta2 | 2 | 3586.1 ± 70.6 | 176.3 ± 101.2 | -0.58 |
| Ta3 | 2 | 3664.4 ± 32.2 | 1003.5 ± 180.7 | +0.71 |
| Ta4 | 2 | 3743.6 ± 28.1 | 404.1 ± 147.1 | +0.22 |
| Ta5 | 2 | 3613.2 ± 61.1 | 277.9 ± 161.2 | +0.23 |
| Ta6 | 2 | 3573.3 ± 111.6 | 479.9 ± 163.8 | +0.43 |
| Au1 | 2 | 6137.5 ± 101.3 | 3672.2 ± 344.8 | +0.95 |
| Au2 | 2 | 6294.0 ± 21.5 | 4205.1 ± 58.6 | +0.85 |

### KRbTa3AuO9, polymorph F1, ordering F1-8

Within 0.02 Å its space group is P1, and its cell of 60 atoms has these vectors in Å, which fix x, y and z: a₁ = (-9.4837, 0.0000, 0.0000); a₂ = (4.7097, 8.7602, 0.0000); a₃ = (-0.0198, -2.7398, -11.2730). Each atom's number in VASP's tables for this cell (a supercell has its own), its site and its fractional coordinates are:

```
  1 O1    0.89861 0.05156 0.99057
  2 O2    0.90926 0.42572 0.82556
  3 O3    0.86786 0.49281 0.59447
  4 O4    0.99188 0.73680 0.79053
  5 O5    0.57717 0.95785 0.68619
  6 O6    0.77001 0.33073 0.15333
  7 O7    0.76178 0.74946 0.92554
  8 O8    0.54743 0.28327 0.52809
  9 O9    0.44421 0.13425 0.08760
 10 O10   0.37053 0.99240 0.85144
 11 O11   0.48654 0.32596 0.92183
 12 O12   0.46187 0.66333 0.67299
 13 O13   0.53857 0.33913 0.32461
 14 O14   0.51711 0.67187 0.08459
 15 O15   0.55492 0.86402 0.91407
 16 O16   0.62902 0.00604 0.15098
 17 O17   0.24004 0.25302 0.07828
 18 O18   0.45621 0.71688 0.46839
 19 O19   0.42572 0.04472 0.31598
 20 O20   0.23043 0.66342 0.84230
 21 O21   0.13479 0.51168 0.40361
 22 O22   0.00580 0.25794 0.21586
 23 O23   0.08938 0.56002 0.16818
 24 O24   0.10201 0.95040 0.01034
 25 O25   0.22786 0.72377 0.63685
 26 O26   0.21619 0.05803 0.49808
 27 O27   0.18018 0.10835 0.27275
 28 O28   0.31869 0.37698 0.47347
 29 O29   0.87861 0.56473 0.35935
 30 O30   0.14103 0.09409 0.83807
 31 O31   0.12125 0.43470 0.63624
 32 O32   0.85980 0.90558 0.16336
 33 O33   0.82031 0.88796 0.72684
 34 O34   0.68364 0.62610 0.52385
 35 O35   0.78720 0.94711 0.50430
 36 O36   0.77294 0.27789 0.36277
 37 K1    0.72522 0.17853 0.91305
 38 K2    0.40935 0.51182 0.24995
 39 K3    0.94694 0.84953 0.35379
 40 K4    0.05388 0.15267 0.64863
 41 Rb1   0.80673 0.56128 0.04170
 42 Rb2   0.58334 0.48350 0.74979
 43 Rb3   0.19187 0.43315 0.95595
 44 Rb4   0.27119 0.81442 0.08796
 45 Ta1   0.02501 0.55614 0.73367
 46 Ta2   0.40877 0.82509 0.78744
 47 Ta3   0.59225 0.17518 0.21290
 48 Ta4   0.32530 0.15251 0.95331
 49 Ta5   0.67413 0.84612 0.05021
 50 Ta6   0.04954 0.09800 0.13507
 51 Ta7   0.27175 0.54492 0.53410
 52 Ta8   0.97361 0.43965 0.26534
 53 Ta9   0.34348 0.19163 0.40505
 54 Ta10  0.72955 0.45760 0.46380
 55 Ta11  0.95038 0.90153 0.86598
 56 Ta12  0.65798 0.81015 0.59431
 57 Au1   0.56688 0.12557 0.61087
 58 Au2   0.43614 0.87590 0.38886
 59 Au3   0.21730 0.89078 0.56912
 60 Au4   0.78526 0.11264 0.43192
```

| Site | Atoms in the cell | Neighbours (within 1.2 times either atom's nearest, as they are or scaled by covalent radii, with no atom but hydrogen between; a cation among anions lists only those) |
| --- | --- | --- |
| O1 | 1 | 3 Ta at 2.03–2.38 Å; 1 K at 2.75 Å |
| O2 | 1 | 1 Ta at 1.80 Å; 1 K at 2.66 Å; 2 Rb at 2.98–3.04 Å |
| O3 | 1 | 2 Ta at 1.87–1.98 Å; 1 Rb at 3.22 Å |
| O4 | 1 | 2 Ta at 1.90–1.95 Å |
| O5 | 1 | 2 Ta at 2.07–2.08 Å; 1 Au at 2.08 Å; 1 K at 2.90 Å |
| O6 | 1 | 2 Ta at 1.92–2.01 Å; 1 Rb at 2.75 Å; 1 K at 2.81 Å |
| O7 | 1 | 2 Ta at 1.96–1.97 Å; 2 Rb at 2.70–2.75 Å |
| O8 | 1 | 2 Ta at 2.06–2.10 Å; 1 Au at 2.08 Å; 1 Rb at 2.81 Å |
| O9 | 1 | 2 Ta at 1.86–2.01 Å; 1 Rb at 2.81 Å |
| O10 | 1 | 2 Ta at 1.87–1.99 Å; 1 K at 2.97 Å |
| O11 | 1 | 1 Ta at 1.79 Å; 2 Rb at 2.69–2.93 Å |
| O12 | 1 | 3 Ta at 2.10–2.12 Å; 1 Rb at 2.82 Å |
| O13 | 1 | 3 Ta at 2.11–2.12 Å; 1 K at 2.80 Å |
| O14 | 1 | 1 Ta at 1.80 Å; 1 K at 2.64 Å; 1 Rb at 3.00 Å |
| O15 | 1 | 2 Ta at 1.87–2.03 Å; 1 K at 2.76 Å |
| O16 | 1 | 2 Ta at 1.88–1.99 Å; 1 Rb at 3.00 Å |
| O17 | 1 | 2 Ta at 1.96–1.98 Å; 1 K at 2.67 Å; 1 Rb at 2.70 Å |
| O18 | 1 | 2 Ta at 2.07–2.10 Å; 1 Au at 2.07 Å; 1 K at 2.79 Å |
| O19 | 1 | 2 Ta at 2.06–2.08 Å; 1 Au at 2.07 Å; 1 Rb at 2.95 Å |
| O20 | 1 | 2 Ta at 1.92–2.00 Å; 2 Rb at 2.75–2.86 Å |
| O21 | 1 | 2 Ta at 1.87–1.98 Å; 1 K at 3.15 Å |
| O22 | 1 | 2 Ta at 1.89–1.94 Å |
| O23 | 1 | 1 Ta at 1.80 Å; 3 Rb at 2.66–3.06 Å |
| O24 | 1 | 3 Ta at 2.03–2.34 Å; 1 Rb at 2.79 Å |
| O25 | 1 | 1 Au at 2.02 Å; 3 Ta at 2.14–2.34 Å |
| O26 | 1 | 1 Ta at 1.86 Å; 1 Au at 2.01 Å; 2 K at 2.64–2.68 Å |
| O27 | 1 | 2 Ta at 1.92–1.98 Å; 1 K at 2.83 Å |
| O28 | 1 | 2 Ta at 1.92–1.97 Å; 1 K at 3.10 Å |
| O29 | 1 | 2 Ta at 1.93–2.01 Å; 1 K at 2.60 Å |
| O30 | 1 | 2 Ta at 1.98–2.00 Å; 1 K at 2.62 Å; 1 Rb at 3.16 Å |
| O31 | 1 | 2 Ta at 1.92–2.01 Å; 1 K at 2.60 Å |
| O32 | 1 | 2 Ta at 1.97–2.00 Å; 1 K at 2.61 Å; 1 Rb at 3.21 Å |
| O33 | 1 | 2 Ta at 1.93–1.98 Å; 1 K at 2.85 Å |
| O34 | 1 | 2 Ta at 1.92–1.97 Å; 1 Rb at 3.17 Å |
| O35 | 1 | 1 Ta at 1.86 Å; 1 Au at 2.01 Å; 2 K at 2.64–2.66 Å |
| O36 | 1 | 1 Au at 2.02 Å; 3 Ta at 2.13–2.31 Å |
| K1 | 1 | 6 O at 2.66–2.97 Å |
| K2 | 1 | 6 O at 2.64–3.15 Å |
| K3 | 1 | 5 O at 2.60–2.83 Å |
| K4 | 1 | 5 O at 2.60–2.85 Å |
| Rb1 | 1 | 6 O at 2.70–3.21 Å |
| Rb2 | 1 | 4 O at 2.69–2.82 Å; 2 O at 3.17–3.22 Å |
| Rb3 | 1 | 6 O at 2.70–3.16 Å |
| Rb4 | 1 | 6 O at 2.66–3.00 Å |
| Ta1 | 1 | 6 O at 1.80–2.34 Å |
| Ta2 | 1 | 6 O at 1.87–2.16 Å |
| Ta3 | 1 | 6 O at 1.86–2.15 Å |
| Ta4 | 1 | 6 O at 1.79–2.34 Å |
| Ta5 | 1 | 6 O at 1.80–2.38 Å |
| Ta6 | 1 | 6 O at 1.89–2.07 Å |
| Ta7 | 1 | 6 O at 1.87–2.14 Å |
| Ta8 | 1 | 6 O at 1.80–2.31 Å |
| Ta9 | 1 | 6 O at 1.86–2.11 Å |
| Ta10 | 1 | 6 O at 1.87–2.13 Å |
| Ta11 | 1 | 6 O at 1.90–2.09 Å |
| Ta12 | 1 | 6 O at 1.86–2.10 Å |
| Au1 | 1 | 2 O at 2.08 Å |
| Au2 | 1 | 2 O at 2.07 Å |
| Au3 | 1 | 2 O at 2.01–2.02 Å |
| Au4 | 1 | 2 O at 2.01–2.02 Å |

The main mesh makes the crystal repeat after at least 11.6 Å, with 4 k-points. On it r²SCAN-L's least direct gap is 2.37 eV. VASP's susceptibility, in 10⁻⁶ cm³ per mole of cells, and its tensors, in ppm, are:

```
Approximate magnetic susceptibility, vGv (10^-6 cm^3/mole)
     1       -378.131441        -17.251340          6.524446
     2        -16.722182       -382.060385          1.544922
     3          8.248062          0.725957       -379.185122

CSA tensor (J. Mason, Solid State Nucl. Magn. Reson. 2, 285 (1993))
  for chemical shielding  (including the isotropic core contribution)
  BDIR labels direction of applied magnetic field (i.e. B0)
  For BDIR==1, B0 along x-axis, etc.
  Induced field listed along cartesian directions for each BDIR
 ------------------------------------------------------------------------------------------
                 EXCLUDING G=0 CONTRIBUTION              INCLUDING G=0 CONTRIBUTION
 ------------------------------------------------------------------------------------------
  ion  BDIR            X           Y           Z                X           Y           Z
          (   iso_shield        span        skew ) (   iso_shield        span        skew )
 ------------------------------------------------------------------------------------------
    1     1     -39.2348     39.1225     28.1712         -29.6300     39.3427     28.1094
          2      55.4752    -96.9746     -0.3394          55.6569    -87.1561     -0.3090
          3      65.7828      0.8692     -3.2450          65.7261      0.9199      6.4066
          (     -46.4848    163.4604      0.0001 ) (     -36.7931    163.5184     -0.0023 )
    2     1    -439.2344   -158.6728   -100.2325        -429.6296   -158.4526   -100.2943
          2    -149.5608    -84.0367    291.1366        -149.3791    -74.2182    291.1669
          3     -96.4646    286.7784   -257.0592         -96.5213    286.8291   -247.4076
          (    -260.1101    683.0066      0.9051 ) (    -250.4185    682.8978      0.9059 )
    3     1    -132.1606     30.9337    232.2395        -122.5558     31.1539    232.1777
          2       5.4140   -312.3088    -32.8386           5.5957   -302.4903    -32.8082
          3     225.1764     -5.0156    -31.1190         225.1196     -4.9649    -21.4674
          (    -158.5295    492.7843      0.7883 ) (    -148.8378    492.7422      0.7872 )
    4     1    -119.4411    175.7513    -67.4290        -109.8363    175.9715    -67.4909
          2     179.0339    -85.4645   -127.7878         179.2156    -75.6460   -127.7574
          3     -96.4649   -160.0008   -211.1704         -96.5216   -159.9501   -201.5187
          (    -138.6920    464.3482      0.7160 ) (    -129.0003    464.5393      0.7170 )
    5     1     106.9410    -50.3973     14.4088         116.5458    -50.1771     14.3469
          2     -54.3688    -48.6264    -35.3048         -54.1871    -38.8079    -35.2744
          3      25.8984    -34.9859    106.2619          25.8416    -34.9352    115.9136
          (      54.8588    215.7877     -0.4473 ) (      64.5505    215.3662     -0.4480 )
    6     1    -107.9430    -21.9161    -47.3039         -98.3382    -21.6959    -47.3658
          2     -33.1431    -42.0748    -22.9027         -32.9614    -32.2563    -22.8724
          3     -65.8997     -4.2224   -228.1013         -65.9565     -4.1717   -218.4497
          (    -126.0397    221.2393     -0.4445 ) (    -116.3481    221.2671     -0.4458 )
    7     1     -96.0840    -12.0473     20.7317         -86.4792    -11.8272     20.6698
          2     -37.0236   -218.6548     69.6508         -36.8419   -208.8363     69.6811
          3      29.3369     59.2400    -97.4537          29.2801     59.2907    -87.8021
          (    -137.3975    190.1157     -0.6566 ) (    -127.7059    189.9616     -0.6550 )
    8     1      66.5260     -8.2736    -84.0236          76.1307     -8.0534    -84.0855
          2      -5.0201     33.7725    -72.2083          -4.8384     43.5910    -72.1780
          3     -93.6611    -79.5889     -3.4955         -93.7178    -79.5382      6.1561
          (      32.2676    241.7105     -0.2561 ) (      41.9593    241.7542     -0.2540 )
    9     1    -104.4518     21.9052    177.4955         -94.8470     22.1254    177.4336
          2      15.7778   -276.7553     -7.6346          15.9595   -266.9368     -7.6042
          3     192.1346     27.5925    -13.9552         192.0779     27.6432     -4.3036
          (    -131.7208    412.1255      0.8394 ) (    -122.0291    411.9941      0.8392 )
   10     1    -109.6916    195.7339    -96.3611        -100.0868    195.9541    -96.4230
          2     168.6154   -138.6485    -92.5621         168.7971   -128.8300    -92.5318
          3    -102.5213   -110.1422   -184.9957        -102.5781   -110.0915   -175.3440
          (    -144.4452    431.3835      0.7302 ) (    -134.7536    431.7112      0.7299 )
   11     1    -415.5311   -232.5937    -52.2523        -405.9263   -232.3736    -52.3142
          2    -254.0805     32.4971    131.9339        -253.8988     42.3156    131.9643
          3     -56.4178    124.8795   -484.7293         -56.4746    124.9302   -475.0776
          (    -289.2544    691.6211      0.9752 ) (    -279.5628    691.4697      0.9758 )
   12     1       3.0717     24.2780     28.1754          12.6765     24.4982     28.1135
          2      20.3612      0.2675     -8.4428          20.5429     10.0859     -8.4124
          3       5.4892    -17.1689    -12.9826           5.4325    -17.1182     -3.3309
          (      -3.2145     62.6046     -0.3463 ) (       6.4772     62.8513     -0.3385 )
   13     1      11.0124     19.6588     21.1503          20.6172     19.8789     21.0884
          2      16.9462      5.4312    -15.6910          17.1279     15.2497    -15.6607
          3      -4.3962    -20.9859     -3.3964          -4.4529    -20.9352      6.2553
          (       4.3491     54.9326     -0.3980 ) (      14.0407     55.1814     -0.3859 )
   14     1    -411.7774   -217.6401    -55.9677        -402.1726   -217.4199    -56.0296
          2    -239.7150     44.9845    138.7831        -239.5333     54.8030    138.8134
          3     -57.9831    130.0825   -474.8101         -58.0398    130.1331   -465.1584
          (    -280.5343    681.1280      0.9926 ) (    -270.8427    681.2089      0.9920 )
   15     1     -95.2480     18.5002    179.8197         -85.6432     18.7204    179.7578
          2      12.4385   -279.6945     -0.3286          12.6202   -269.8760     -0.2983
          3     187.2106     34.0570    -10.5942         187.1539     34.1077     -0.9425
          (    -128.5122    417.6745      0.8093 ) (    -118.8206    417.4790      0.8097 )
   16     1    -108.7606    195.6039    -84.2831         -99.1558    195.8241    -84.3450
          2     165.3484   -142.6026    -94.4998         165.5301   -132.7841    -94.4695
          3     -97.9794   -118.6254   -184.8179         -98.0362   -118.5747   -175.1662
          (    -145.3937    430.4541      0.6905 ) (    -135.7020    430.7451      0.6905 )
   17     1     -90.8006     -1.0322     25.1736         -81.1958     -0.8120     25.1118
          2     -27.4553   -207.4988     77.0466         -27.2736   -197.6803     77.0769
          3      30.9688     65.4941    -94.8945          30.9121     65.5448    -85.2428
          (    -131.0646    195.5659     -0.5298 ) (    -121.3730    195.4517     -0.5281 )
   18     1      89.8457    -13.2477    -77.7115          99.4505    -13.0275    -77.7734
          2      -9.9475     44.5381    -72.3367          -9.7658     54.3566    -72.3063
          3     -88.3361    -83.5745      5.8785         -88.3929    -83.5238     15.5302
          (      46.7541    239.2185     -0.3440 ) (      56.4458    239.2442     -0.3420 )
   19     1      95.7487    -52.6697      7.6262         105.3535    -52.4495      7.5644
          2     -57.0274    -44.0626    -34.2461         -56.8457    -34.2442    -34.2157
          3      21.9296    -38.1034    106.9291          21.8728    -38.0527    116.5808
          (      52.8717    206.8346     -0.5076 ) (      62.5634    206.4121     -0.5083 )
   20     1    -114.7680    -29.7638    -47.8499        -105.1632    -29.5436    -47.9117
          2     -38.8869    -55.7636    -27.9907         -38.7052    -45.9451    -27.9604
          3     -61.1283    -13.4946   -221.2546         -61.1850    -13.4440   -211.6029
          (    -130.5954    209.8201     -0.4065 ) (    -120.9037    209.8007     -0.4081 )
   21     1    -133.8911     30.4687    232.6194        -124.2863     30.6889    232.5576
          2       8.0089   -304.1046    -33.9327           8.1906   -294.2861    -33.9023
          3     225.3377     -9.2554    -34.5529         225.2810     -9.2048    -24.9013
          (    -157.5162    490.8917      0.7603 ) (    -147.8245    490.8563      0.7591 )
   22     1    -121.2126    172.3396    -64.9043        -111.6078    172.5598    -64.9662
          2     178.3494    -91.2393   -127.3162         178.5311    -81.4208   -127.2859
          3     -98.5382   -161.9949   -208.6881         -98.5949   -161.9442   -199.0364
          (    -140.3800    461.6372      0.7038 ) (    -130.6884    461.8282      0.7048 )
   23     1    -445.2576   -162.6841   -123.8095        -435.6528   -162.4639   -123.8713
          2    -155.9743   -121.8837    297.3070        -155.7926   -112.0652    297.3374
          3    -119.2622    293.5169   -241.3986        -119.3190    293.5676   -231.7469
          (    -269.5133    694.1227      0.9163 ) (    -259.8217    694.0567      0.9168 )
   24     1     -39.1019     46.9035     16.3299         -29.4971     47.1237     16.2681
          2      60.7184   -100.0874     -0.9337          60.9001    -90.2689     -0.9033
          3      55.9295     -0.7244     -8.1327          55.8727     -0.6738      1.5190
          (     -49.1073    158.4775     -0.2312 ) (     -39.4157    158.5577     -0.2331 )
   25     1     188.5059    -16.9088     11.9441         198.1107    -16.6886     11.8822
          2     -22.7804    105.0308    -29.2264         -22.5987    114.8492    -29.1961
          3     -11.9609    -37.9140    166.6095         -12.0177    -37.8633    176.2612
          (     153.3821    108.9917     -0.6546 ) (     163.0737    108.5916     -0.6581 )
   26     1    -135.3138   -183.7575   -127.6479        -125.7090   -183.5373   -127.7098
          2     -94.6579     -1.2445    108.2228         -94.4762      8.5740    108.2532
          3     -87.0455    123.3097    -30.7694         -87.1022    123.3604    -21.1177
          (     -55.7759    423.9700      0.5376 ) (     -46.0842    423.8469      0.5381 )
   27     1     -95.0936      4.6439    192.9549         -85.4888      4.8641    192.8930
          2     -10.3290   -257.1489    -37.5749         -10.1473   -247.3304    -37.5446
          3     179.2902    -17.5576    -16.0629         179.2335    -17.5069     -6.4112
          (    -122.7684    404.6388      0.8380 ) (    -113.0768    404.5268      0.8371 )
   28     1     -87.3920    184.0360    -96.8454         -77.7872    184.2562    -96.9073
          2     165.9936    -56.2966   -105.7130         166.1753    -46.4781   -105.6827
          3    -111.9535   -145.2538   -221.7931        -112.0103   -145.2031   -212.1414
          (    -121.8272    462.0581      0.8088 ) (    -112.1356    462.2368      0.8099 )
   29     1     -81.2411    -65.6804    -36.9108         -71.6363    -65.4602    -36.9727
          2     -91.5966   -184.7546     64.8050         -91.4150   -174.9362     64.8354
          3      -3.1425     38.3218    -95.4798          -3.1993     38.3725    -85.8281
          (    -120.4918    221.8333     -0.1476 ) (    -110.8002    221.5111     -0.1463 )
   30     1     -58.6522    -18.3743     14.4590         -49.0475    -18.1541     14.3972
          2       6.4940   -140.5846    -43.8512           6.6757   -130.7661    -43.8208
          3     -13.5575    -40.4005   -148.0348         -13.6143    -40.3498   -138.3831
          (    -115.7572    128.6582     -0.3087 ) (    -106.0656    128.4472     -0.3103 )
   31     1     -87.1081    -69.5568    -39.4036         -77.5033    -69.3367    -39.4654
          2     -94.2222   -183.9773     68.2711         -94.0405   -174.1588     68.3015
          3      -9.1143     41.9077    -96.8647          -9.1710     41.9584    -87.2130
          (    -122.6500    229.2995     -0.0817 ) (    -112.9584    228.9828     -0.0802 )
   32     1     -60.4846    -18.6373     18.3156         -50.8799    -18.4171     18.2537
          2       1.7232   -140.2052    -46.1646           1.9049   -130.3867    -46.1343
          3      -6.1726    -42.0687   -141.5110          -6.2294    -42.0181   -131.8594
          (    -114.0670    127.2500     -0.3446 ) (    -104.3753    126.9913     -0.3474 )
   33     1     -96.0471     11.6551    196.6906         -86.4423     11.8752    196.6288
          2      -5.9372   -267.4087    -35.0306          -5.7555   -257.5902    -35.0002
          3     183.7028    -14.7822    -10.7264         183.6460    -14.7315     -1.0747
          (    -124.7274    420.9035      0.8065 ) (    -115.0358    420.7872      0.8057 )
   34     1     -95.2224    184.5173   -100.7503         -85.6176    184.7374   -100.8122
          2     169.0905    -59.0947   -105.7989         169.2722    -49.2762   -105.7685
          3    -113.5716   -144.5439   -223.8974        -113.6284   -144.4933   -214.2457
          (    -126.0715    462.8191      0.8323 ) (    -116.3799    463.0050      0.8333 )
   35     1    -140.3494   -187.1782   -128.5321        -130.7446   -186.9580   -128.5939
          2     -95.9340      6.1180    103.1878         -95.7523     15.9365    103.2182
          3     -86.6474    117.1642    -37.3757         -86.7042    117.2149    -27.7240
          (     -57.2024    427.5050      0.4942 ) (     -47.5107    427.3924      0.4946 )
   36     1     186.5564    -17.8307     15.6909         196.1611    -17.6105     15.6290
          2     -21.4030    100.2801    -30.4289         -21.2213    110.0986    -30.3986
          3      -9.7459    -37.1338    167.8660          -9.8026    -37.0831    177.5177
          (     151.5675    112.9394     -0.6181 ) (     161.2591    112.5396     -0.6214 )
   37     1    1187.2837      1.0284      4.8855        1196.8885      1.2485      4.8237
          2       4.5038   1211.4154     10.6430           4.6855   1221.2339     10.6733
          3       1.9611      3.6283   1203.3003           1.9043      3.6790   1212.9520
          (    1200.6665     29.6479      0.1345 ) (    1210.3582     29.8916      0.1400 )
   38     1    1197.3240     11.0479     -1.3530        1206.9287     11.2681     -1.4148
          2      10.4491   1217.8337      1.0852          10.6308   1227.6522      1.1155
          3       5.3386     -1.4251   1222.3992           5.2819     -1.3745   1232.0509
          (    1212.5189     30.5035     -0.9176 ) (    1222.2106     30.8123     -0.9153 )
   39     1    1213.2233     24.4005      4.0617        1222.8281     24.6207      3.9998
          2      28.2100   1196.3856    -13.6452          28.3917   1206.2041    -13.6149
          3      -3.2361    -11.9316   1204.0139          -3.2929    -11.8809   1213.6656
          (    1204.5409     60.8374     -0.0690 ) (    1214.2326     61.1002     -0.0630 )
   40     1    1212.1027     23.0312      5.7371        1221.7075     23.2514      5.6752
          2      26.5230   1195.0301    -13.0908          26.7047   1204.8486    -13.0605
          3      -1.3755    -10.9788   1203.7017          -1.4323    -10.9281   1213.3534
          (    1203.6115     57.5927     -0.1607 ) (    1213.3031     57.8521     -0.1539 )
   41     1    3143.4707     67.2593     17.6791        3153.0755     67.4794     17.6172
          2      44.7225   3178.4122      4.3954          44.9042   3188.2307      4.4258
          3      15.9557     22.1481   3167.7517          15.8989     22.1988   3177.4034
          (    3163.2116    125.0763      0.0526 ) (    3172.9032    125.4760      0.0529 )
   42     1    3116.1090     32.5247     -4.8189        3125.7137     32.7448     -4.8808
          2      31.4747   3158.7444     13.7249          31.6564   3168.5629     13.7553
          3      13.0163      4.9979   3171.8737          12.9595      5.0486   3181.5254
          (    3148.9090     85.2934     -0.5132 ) (    3158.6007     85.6413     -0.5135 )
   43     1    3138.9891     73.2555      8.9434        3148.5939     73.4756      8.8815
          2      48.2443   3172.6084      4.3998          48.4260   3182.4269      4.4302
          3      10.2376     21.5332   3167.0265          10.1808     21.5839   3176.6782
          (    3159.5413    130.6757     -0.0660 ) (    3169.2330    131.0975     -0.0654 )
   44     1    3074.1014      4.0703     11.0493        3083.7062      4.2905     10.9874
          2      14.1879   3142.7233     31.1612          14.3696   3152.5418     31.1916
          3       4.1165     13.1273   3106.1459           4.0598     13.1780   3115.7976
          (    3107.6568     82.6947      0.4201 ) (    3117.3485     82.9547      0.4214 )
   45     1    3433.7735    -86.0848   -157.5312        3443.3783    -85.8646   -157.5931
          2    -121.9173   3948.0880    478.5267        -121.7356   3957.9065    478.5571
          3    -205.3800    428.5812   3696.5459        -205.4367    428.6318   3706.1975
          (    3692.8025   1044.8234      0.6850 ) (    3702.4941   1045.0647      0.6844 )
   46     1    3598.1749    -47.2533     97.5414        3607.7797    -47.0331     97.4795
          2     -47.9682   3579.2695    130.2947         -47.7865   3589.0880    130.3251
          3      26.5740    -19.9442   3543.6772          26.5172    -19.8936   3553.3289
          (    3573.7072    182.9438     -0.7481 ) (    3583.3989    182.6141     -0.7513 )
   47     1    3599.7662    -57.5590     90.2480        3609.3710    -57.3388     90.1862
          2     -65.3563   3599.3160    142.7576         -65.1746   3609.1345    142.7879
          3      32.9256     -6.5335   3530.7744          32.8688     -6.4828   3540.4261
          (    3576.6189    218.7269     -0.6766 ) (    3586.3105    218.4701     -0.6782 )
   48     1    3590.0906   -307.4742    -98.2882        3599.6954   -307.2541    -98.3501
          2    -328.5822   4090.0405     39.6729        -328.4005   4099.8590     39.7032
          3     -66.9175    120.8292   3327.5508         -66.9743    120.8799   3337.2025
          (    3669.2273    953.7671      0.6989 ) (    3678.9190    953.7811      0.6985 )
   49     1    3526.4485   -306.3150   -126.8482        3536.0533   -306.0948   -126.9101
          2    -319.7978   4109.8558     79.1201        -319.6161   4119.6743     79.1505
          3     -94.3880    151.8339   3300.7848         -94.4448    151.8846   3310.4365
          (    3645.6964   1014.0236      0.6903 ) (    3655.3880   1014.0698      0.6899 )
   50     1    3713.8462    -81.4135    -80.5494        3723.4510    -81.1933    -80.6113
          2     -72.9445   3907.3270     54.4670         -72.7628   3917.1455     54.4974
          3    -122.2944     92.8376   3611.9893        -122.3512     92.8883   3621.6410
          (    3744.3875    418.1066      0.1796 ) (    3754.0792    418.2068      0.1786 )
   51     1    3627.1748    -21.8689    -80.6715        3636.7796    -21.6488    -80.7333
          2     -55.7006   3547.3859     55.2603         -55.5189   3557.2044     55.2906
          3     -53.7653    132.6330   3657.9289         -53.8221    132.6837   3667.5805
          (    3610.8299    264.1150      0.3381 ) (    3620.5215    264.0250      0.3384 )
   52     1    3475.9078    -57.3782   -208.4922        3485.5126    -57.1581   -208.5541
          2     -95.8426   3878.7499    481.2547         -95.6609   3888.5684    481.2850
          3    -256.0833    403.3874   3759.2976        -256.1400    403.4381   3768.9492
          (    3704.6518   1044.9159      0.5275 ) (    3714.3434   1045.1468      0.5269 )
   53     1    3368.1572    -62.7238    -37.5203        3377.7620    -62.5037    -37.5822
          2     -57.2991   3663.2709    213.9916         -57.1174   3673.0893    214.0220
          3     -28.4627    121.7086   3669.9420         -28.5195    121.7593   3679.5937
          (    3567.1234    487.1346      0.4048 ) (    3576.8150    487.1918      0.4050 )
   54     1    3627.0679    -29.9402    -84.3511        3636.6727    -29.7200    -84.4129
          2     -62.3766   3533.4075     53.0162         -62.1949   3543.2260     53.0465
          3     -61.8555    115.6140   3662.5963         -61.9122    115.6646   3672.2480
          (    3607.6906    268.9882      0.3967 ) (    3617.3822    268.8427      0.3976 )
   55     1    3713.0858    -77.2195    -77.2874        3722.6906    -76.9993    -77.3493
          2     -69.8682   3905.5967     58.8538         -69.6865   3915.4151     58.8842
          3    -125.5580     83.6530   3602.5749        -125.6147     83.7036   3612.2265
          (    3740.4191    419.4912      0.1418 ) (    3750.1108    419.5923      0.1408 )
   56     1    3376.4181    -71.9358    -37.9519        3386.0228    -71.7157    -38.0138
          2     -59.4584   3670.9997    215.4753         -59.2767   3680.8182    215.5056
          3     -15.9625    140.3149   3643.0437         -16.0192    140.3655   3652.6953
          (    3563.4871    483.1470      0.4954 ) (    3573.1788    483.1807      0.4958 )
   57     1    5587.6076   1198.4548    621.9334        5597.2124   1198.6750    621.8716
          2    1189.9674   7283.3385   1254.3041        1190.1491   7293.1570   1254.3344
          3     593.5107   1264.0839   5560.6450         593.4539   1264.1346   5570.2966
          (    6143.8637   3660.2068      0.9491 ) (    6153.5553   3660.4948      0.9492 )
   58     1    5579.4338   1234.8864    622.2545        5589.0386   1235.1066    622.1927
          2    1247.2130   7306.7831   1219.3884        1247.3947   7316.6016   1219.4188
          3     600.8264   1249.9263   5505.1444         600.7696   1249.9770   5514.7961
          (    6130.4538   3699.6071      0.9622 ) (    6140.1454   3699.9072      0.9622 )
   59     1    5730.2066   1214.6558    465.7847        5739.8114   1214.8760    465.7228
          2    1395.6499   7784.0482   1318.4045        1395.8316   7793.8667   1318.4349
          3     785.3426   1329.5633   5356.6300         785.2858   1329.6140   5366.2817
          (    6290.2949   4237.0554      0.8449 ) (    6299.9866   4237.2827      0.8450 )
   60     1    5758.7067   1193.0103    470.1925        5768.3114   1193.2305    470.1307
          2    1388.9381   7725.2776   1348.2640        1389.1197   7735.0961   1348.2944
          3     787.2612   1344.8124   5393.1885         787.2045   1344.8631   5402.8402
          (    6292.3909   4205.2916      0.8349 ) (    6302.0826   4205.5232      0.8350 )
```

The susceptibility's mean is -379.8. For a cell of 936.5 Å³ that is -0.673×10⁻⁶ by volume, so the sample's own field adds −(8π/3) × (-0.673) = 5.64 ppm. Atom 1's tensor without that term has the diagonal -39.23, -96.97, -3.25, whose mean is -46.48. With the term, and averaged over like atoms, O1 has -40.84 ppm. Like atoms differ by at most 0.00 ppm before they are averaged.

| Site | σ₁₁ | σ₂₂ | σ₃₃ | Isotropic |
| --- | --- | --- | --- | --- |
| O1 | -122.8 | -40.6 | 40.8 | -40.8 |
| O2 | -492.7 | -460.7 | 190.0 | -254.5 |
| O3 | -334.7 | -282.1 | 158.1 | -152.9 |
| O4 | -309.9 | -244.1 | 154.8 | -133.1 |
| O5 | -63.3 | 92.7 | 152.1 | 60.5 |
| O6 | -247.5 | -87.4 | -26.3 | -120.4 |
| O7 | -247.5 | -90.3 | -57.5 | -131.8 |
| O8 | -93.2 | 58.3 | 148.7 | 37.9 |
| O9 | -274.6 | -241.2 | 137.5 | -126.1 |
| O10 | -302.2 | -243.9 | 129.7 | -138.8 |
| O11 | -516.8 | -508.5 | 174.5 | -283.6 |
| O12 | -32.6 | 9.5 | 30.3 | 2.4 |
| O13 | -21.2 | 17.1 | 34.1 | 10.0 |
| O14 | -502.9 | -500.0 | 178.2 | -274.9 |
| O15 | -275.4 | -235.4 | 142.2 | -122.9 |
| O16 | -305.6 | -238.9 | 125.3 | -139.8 |
| O17 | -240.4 | -91.0 | -44.9 | -125.4 |
| O18 | -80.9 | 79.6 | 158.5 | 52.4 |
| O19 | -62.3 | 93.6 | 144.2 | 58.5 |
| O20 | -244.1 | -96.3 | -34.4 | -125.0 |
| O21 | -335.3 | -276.0 | 155.6 | -151.9 |
| O22 | -311.5 | -243.2 | 150.5 | -134.7 |
| O23 | -504.8 | -476.0 | 189.1 | -263.9 |
| O24 | -129.0 | -31.0 | 29.6 | -43.5 |
| O25 | 92.7 | 183.0 | 201.4 | 159.0 |
| O26 | -224.0 | -126.1 | 199.7 | -50.1 |
| O27 | -263.1 | -229.9 | 141.6 | -117.1 |
| O28 | -284.9 | -241.0 | 177.4 | -116.2 |
| O29 | -231.0 | -104.1 | -9.5 | -114.9 |
| O30 | -181.1 | -96.8 | -52.5 | -110.1 |
| O31 | -234.5 | -110.9 | -5.6 | -117.0 |
| O32 | -179.4 | -93.7 | -52.3 | -108.4 |
| O33 | -273.1 | -232.0 | 147.8 | -119.1 |
| O34 | -287.7 | -249.1 | 175.5 | -120.4 |
| O35 | -230.0 | -122.0 | 197.3 | -51.6 |
| O36 | 89.2 | 180.6 | 201.8 | 157.2 |
| K1 | 1192.1 | 1204.9 | 1221.8 | 1206.3 |
| K2 | 1198.1 | 1227.6 | 1228.8 | 1218.2 |
| K3 | 1178.9 | 1211.5 | 1240.2 | 1210.2 |
| K4 | 1178.8 | 1212.2 | 1236.8 | 1209.3 |
| Rb1 | 3107.2 | 3166.7 | 3232.7 | 3168.9 |
| Rb2 | 3104.4 | 3169.3 | 3190.0 | 3154.6 |
| Rb3 | 3098.2 | 3168.1 | 3229.3 | 3165.2 |
| Rb4 | 3077.7 | 3101.7 | 3160.5 | 3113.3 |
| Ta1 | 3295.1 | 3460.2 | 4340.1 | 3698.4 |
| Ta2 | 3465.3 | 3625.0 | 3647.8 | 3579.3 |
| Ta3 | 3448.4 | 3631.6 | 3666.7 | 3582.3 |
| Ta4 | 3309.0 | 3452.9 | 4262.7 | 3674.9 |
| Ta5 | 3260.9 | 3418.3 | 4274.9 | 3651.3 |
| Ta6 | 3553.4 | 3725.2 | 3971.5 | 3750.0 |
| Ta7 | 3499.3 | 3586.7 | 3763.4 | 3616.5 |
| Ta8 | 3279.5 | 3526.8 | 4324.6 | 3710.3 |
| Ta9 | 3362.1 | 3507.0 | 3849.2 | 3572.8 |
| Ta10 | 3496.7 | 3577.7 | 3765.6 | 3613.3 |
| Ta11 | 3546.1 | 3726.5 | 3965.6 | 3746.1 |
| Ta12 | 3367.6 | 3489.3 | 3850.6 | 3569.1 |
| Au1 | 4898.3 | 4991.4 | 8558.7 | 6149.5 |
| Au2 | 4879.5 | 4949.5 | 8579.3 | 6136.1 |
| Au3 | 4774.1 | 5102.5 | 9011.2 | 6295.9 |
| Au4 | 4780.6 | 5127.5 | 8986.0 | 6298.0 |

The coarser mesh makes the crystal repeat after at least 9.5 Å, with 1 k-points. On it r²SCAN-L's least direct gap is 2.35 eV. VASP's susceptibility, in 10⁻⁶ cm³ per mole of cells, and its tensors, in ppm, are:

```
Approximate magnetic susceptibility, vGv (10^-6 cm^3/mole)
     1       -387.223534         -9.060833        -12.104112
     2        -11.461745       -400.105059          1.744530
     3        -11.293021          1.273253       -412.316096

CSA tensor (J. Mason, Solid State Nucl. Magn. Reson. 2, 285 (1993))
  for chemical shielding  (including the isotropic core contribution)
  BDIR labels direction of applied magnetic field (i.e. B0)
  For BDIR==1, B0 along x-axis, etc.
  Induced field listed along cartesian directions for each BDIR
 ------------------------------------------------------------------------------------------
                 EXCLUDING G=0 CONTRIBUTION              INCLUDING G=0 CONTRIBUTION
 ------------------------------------------------------------------------------------------
  ion  BDIR            X           Y           Z                X           Y           Z
          (   iso_shield        span        skew ) (   iso_shield        span        skew )
 ------------------------------------------------------------------------------------------
    1     1     -43.2375     49.6300     10.3168         -33.5278     49.7856     10.4482
          2      51.9539   -115.7021     -9.9856          52.0925   -105.6165     -9.8549
          3      62.1078     -7.0459     -6.8538          62.2139     -7.0635      3.2407
          (     -55.2645    165.2165     -0.3039 ) (     -45.3012    165.4592     -0.3023 )
    2     1    -413.6756   -164.3116    -96.5383        -403.9660   -164.1561    -96.4069
          2    -143.1363    -67.2970    265.5045        -142.9978    -57.2114    265.6352
          3     -83.5883    257.7376   -226.6164         -83.4822    257.7199   -216.5219
          (    -235.8630    652.4595      0.8194 ) (    -225.8997    652.6037      0.8190 )
    3     1    -120.6344     26.9805    248.6556        -110.9248     27.1360    248.7870
          2      -4.4432   -314.2601    -40.2269          -4.3046   -304.1745    -40.0961
          3     214.6735     -5.4599    -61.9096         214.7797     -5.4776    -51.8150
          (    -165.6014    486.1912      0.8016 ) (    -155.6381    486.4081      0.8009 )
    4     1    -119.0524    173.5953    -71.0043        -109.3428    173.7508    -70.8730
          2     189.8147    -95.4887   -127.7013         189.9533    -85.4031   -127.5706
          3     -93.3241   -164.6459   -205.2410         -93.2179   -164.6635   -195.1464
          (    -139.9274    471.8604      0.6891 ) (    -129.9641    471.8942      0.6890 )
    5     1     114.0758    -36.4296      6.8333         123.7854    -36.2741      6.9647
          2     -70.4344    -38.3694    -24.8775         -70.2958    -28.2838    -24.7468
          3      11.9952    -11.3205    107.5708          12.1014    -11.3382    117.6654
          (      61.0924    194.5312     -0.6272 ) (      71.0557    194.1986     -0.6276 )
    6     1     -93.3021    -33.4308    -43.0952         -83.5925    -33.2753    -42.9639
          2     -42.0481    -53.1495    -18.3033         -41.9095    -43.0639    -18.1726
          3     -65.9711     14.6051   -215.0418         -65.8650     14.5875   -204.9472
          (    -120.4978    211.0203     -0.3184 ) (    -110.5345    210.6959     -0.3184 )
    7     1    -107.6451     -8.3892      6.1166         -97.9354     -8.2337      6.2480
          2     -56.4600   -222.3875     71.3082         -56.3214   -212.3019     71.4390
          3      28.8441     59.4186   -117.3050          28.9503     59.4010   -107.2105
          (    -149.1125    176.6938     -0.8488 ) (    -139.1493    176.8032     -0.8431 )
    8     1      97.5730    -15.1521   -103.5628         107.2826    -14.9966   -103.4315
          2     -20.6509     54.1658    -74.5635         -20.5123     64.2514    -74.4328
          3    -140.2798    -12.6956    -14.0883        -140.1736    -12.7133     -3.9937
          (      45.8835    282.2961     -0.2244 ) (      55.8468    281.8698     -0.2251 )
    9     1    -102.3729     18.8382    191.9091         -92.6633     18.9937    192.0405
          2       7.9473   -287.0215    -12.5560           8.0859   -276.9359    -12.4253
          3     195.7957     37.3844    -14.5940         195.9018     37.3668     -4.4994
          (    -134.6628    429.0596      0.8554 ) (    -124.6995    429.0755      0.8568 )
   10     1    -113.6324    199.6620   -102.6860        -103.9228    199.8176   -102.5546
          2     184.9566   -149.3870    -95.6594         185.0952   -139.3014    -95.5287
          3    -115.2874   -116.8918   -179.3588        -115.1813   -116.9095   -169.2643
          (    -147.4594    460.1766      0.6857 ) (    -137.4961    460.3445      0.6841 )
   11     1    -438.6094   -235.7423    -35.2874        -428.8997   -235.5868    -35.1560
          2    -252.3849     26.0492    129.8424        -252.2463     36.1348    129.9731
          3     -47.4900    122.1805   -470.9063         -47.3838    122.1628   -460.8117
          (    -294.4888    704.4094      0.8579 ) (    -284.5256    704.4933      0.8571 )
   12     1      13.8889     10.9891      4.9090          23.5985     11.1446      5.0404
          2      29.7631     -6.0425      0.9585          29.9017      4.0431      1.0892
          3      -3.8322      8.9990    -37.5873          -3.7260      8.9813    -27.4928
          (      -9.9136     65.2745      0.3706 ) (       0.0496     65.1554      0.3768 )
   13     1      17.7534      5.0018      0.1740          27.4631      5.1573      0.3054
          2      30.0906     -0.9947     -8.0704          30.2292      9.0909     -7.9397
          3      -9.2896      0.7812    -30.1058          -9.1834      0.7635    -20.0113
          (      -4.4490     59.5450      0.3544 ) (       5.5142     59.3435      0.3611 )
   14     1    -436.8335   -224.2456    -40.3647        -427.1238   -224.0901    -40.2333
          2    -237.7951     35.2275    136.7319        -237.6565     45.3131    136.8626
          3     -47.2213    130.4747   -458.1107         -47.1152    130.4570   -448.0161
          (    -286.5722    694.4766      0.8689 ) (    -276.6090    694.5761      0.8681 )
   15     1     -92.2953     16.2512    191.4703         -82.5857     16.4067    191.6017
          2       4.7546   -287.2618     -9.3261           4.8932   -277.1763     -9.1953
          3     187.6599     42.4332     -8.0719         187.7661     42.4155      2.0227
          (    -129.2097    433.1283      0.7969 ) (    -119.2464    433.1197      0.7985 )
   16     1    -113.9494    198.2291    -89.7713        -104.2398    198.3846    -89.6399
          2     181.8551   -150.4284    -97.2870         181.9937   -140.3428    -97.1563
          3    -113.4326   -126.6818   -175.9648        -113.3265   -126.6995   -165.8702
          (    -146.7809    457.7598      0.6582 ) (    -136.8176    457.9120      0.6567 )
   17     1     -95.8988      5.5082     12.8459         -86.1892      5.6638     12.9772
          2     -43.1377   -207.5873     77.4773         -42.9991   -197.5017     77.6080
          3      37.2930     63.4910   -115.9130          37.3992     63.4733   -105.8185
          (    -139.7997    181.3425     -0.6823 ) (    -129.8365    181.4572     -0.6770 )
   18     1     123.9348    -21.7084   -100.1479         133.6445    -21.5528   -100.0165
          2     -23.6049     69.9338    -69.4000         -23.4663     80.0194    -69.2693
          3    -141.9787    -17.4895     -0.0990        -141.8726    -17.5071      9.9956
          (      64.5899    287.1669     -0.2118 ) (      74.5531    286.7172     -0.2127 )
   19     1     111.2921    -40.0985     -0.3633         121.0018    -39.9430     -0.2320
          2     -71.9375    -31.9228    -22.9455         -71.7989    -21.8372    -22.8148
          3      10.6246    -17.4836    108.8347          10.7308    -17.5013    118.9292
          (      62.7347    188.8865     -0.6800 ) (      72.6979    188.5337     -0.6808 )
   20     1     -99.6001    -43.0751    -45.1249         -89.8904    -42.9196    -44.9936
          2     -45.6989    -70.1059    -24.4625         -45.5603    -60.0203    -24.3318
          3     -62.3984      2.0930   -210.0269         -62.2922      2.0753   -199.9323
          (    -126.5776    201.7965     -0.2690 ) (    -116.6144    201.4231     -0.2693 )
   21     1    -120.9060     26.3861    248.2781        -111.1963     26.5416    248.4094
          2       0.5450   -309.0520    -39.5672           0.6836   -298.9664    -39.4365
          3     213.1330     -7.6894    -67.9013         213.2391     -7.7070    -57.8067
          (    -165.9531    483.1123      0.7748 ) (    -155.9898    483.3414      0.7739 )
   22     1    -119.1424    169.5482    -69.0769        -109.4327    169.7038    -68.9455
          2     189.0754    -97.9820   -128.3864         189.2140    -87.8964   -128.2557
          3     -92.9202   -161.9110   -205.5787         -92.8141   -161.9286   -195.4842
          (    -140.9010    467.2293      0.6817 ) (    -130.9378    467.2585      0.6818 )
   23     1    -421.5178   -173.3420   -121.9062        -411.8081   -173.1865   -121.7748
          2    -154.9627   -108.0078    277.4000        -154.8241    -97.9222    277.5307
          3     -97.4702    263.7407   -219.1210         -97.3641    263.7231   -209.0264
          (    -249.5488    669.3264      0.8257 ) (    -239.5856    669.4386      0.8253 )
   24     1     -41.6363     56.4733     -0.3791         -31.9267     56.6288     -0.2477
          2      56.2704   -115.5857     -8.0179          56.4090   -105.5001     -7.8871
          3      53.4322     -6.2772    -16.5546          53.5383     -6.2949     -6.4601
          (     -57.9255    156.0782     -0.4929 ) (     -47.9623    156.3096     -0.4913 )
   25     1     157.2791     52.9841    -26.4468         166.9888     53.1397    -26.3154
          2      -2.5850     81.0793    -49.8135          -2.4464     91.1649    -49.6828
          3     -59.9376    -35.3563    176.2262         -59.8315    -35.3739    186.3208
          (     138.1949    163.4985      0.2742 ) (     148.1581    163.3112      0.2753 )
   26     1    -113.2766   -211.9494   -135.5254        -103.5669   -211.7939   -135.3940
          2    -105.9969      5.5738     98.3071        -105.8583     15.6594     98.4378
          3     -88.1196    114.8592     -9.8452         -88.0134    114.8415      0.2494
          (     -39.1827    447.4047      0.4428 ) (     -29.2194    447.2886      0.4424 )
   27     1     -81.6242    -17.3179    195.1389         -71.9146    -17.1624    195.2703
          2      -4.2885   -263.5896    -31.9910          -4.1499   -253.5040    -31.8603
          3     177.4466     -7.2265    -14.1917         177.5528     -7.2441     -4.0972
          (    -119.8018    408.0261      0.8586 ) (    -109.8386    407.9930      0.8600 )
   28     1     -96.4914    160.9878    -90.3566         -86.7817    161.1433    -90.2252
          2     179.0375    -53.9096   -112.9605         179.1761    -43.8240   -112.8298
          3    -126.0022   -154.8157   -188.0309        -125.8960   -154.8334   -177.9364
          (    -112.8106    448.0532      0.8829 ) (    -102.8474    447.8724      0.8848 )
   29     1     -45.2382    -36.7676    -65.5472         -35.5285    -36.6121    -65.4158
          2     -64.8247   -160.8822     76.3658         -64.6861   -150.7967     76.4965
          3     -23.8999     55.6864   -100.8442         -23.7938     55.6687    -90.7496
          (    -102.3215    220.4976      0.1792 ) (     -92.3583    220.1666      0.1774 )
   30     1     -69.4283    -27.7475     -4.4699         -59.7186    -27.5920     -4.3385
          2       2.3342   -152.1999    -39.1776           2.4728   -142.1143    -39.0469
          3     -27.3044     -6.9685   -130.6263         -27.1983     -6.9862   -120.5317
          (    -117.4182    105.6315     -0.0194 ) (    -107.4549    105.0948     -0.0216 )
   31     1     -48.1916    -40.4152    -71.3396         -38.4820    -40.2597    -71.2083
          2     -66.5789   -159.3830     77.2848         -66.4403   -149.2974     77.4155
          3     -33.5482     55.1659   -100.6495         -33.4420     55.1482    -90.5549
          (    -102.7414    225.6903      0.2905 ) (     -92.7781    225.3677      0.2890 )
   32     1     -71.5349    -26.9758     -0.0699         -61.8252    -26.8203      0.0615
          2      -0.6172   -153.7744    -41.4151          -0.4786   -143.6888    -41.2844
          3     -14.4133    -10.3706   -120.6097         -14.3071    -10.3883   -110.5151
          (    -115.3063    101.3169     -0.2623 ) (    -105.3431    100.7983     -0.2661 )
   33     1     -83.5236    -12.5689    197.8845         -73.8139    -12.4133    198.0159
          2       1.9991   -271.6970    -29.1671           2.1377   -261.6114    -29.0364
          3     180.4762     -3.7139    -10.9214         180.5823     -3.7315     -0.8269
          (    -122.0473    419.5523      0.8337 ) (    -112.0841    419.5398      0.8350 )
   34     1    -103.5785    161.4433    -95.2158         -93.8688    161.5988    -95.0844
          2     183.2986    -59.1688   -113.1595         183.4372    -49.0832   -113.0288
          3    -127.2302   -149.7752   -194.2472        -127.1240   -149.7929   -184.1527
          (    -118.9982    448.5005      0.9079 ) (    -109.0349    448.3015      0.9099 )
   35     1    -119.4006   -215.0221   -135.6670        -109.6910   -214.8665   -135.5356
          2    -105.5621     10.3854     92.0167        -105.4235     20.4710     92.1474
          3     -88.9565    111.7545    -18.2794         -88.8503    111.7368     -8.1848
          (     -42.4316    449.1000      0.4164 ) (     -32.4683    448.9835      0.4160 )
   36     1     156.9250     48.9418    -21.8077         166.6346     49.0973    -21.6763
          2      -2.0587     76.0202    -53.4903          -1.9201     86.1058    -53.3595
          3     -53.5976    -32.2019    177.4272         -53.4915    -32.2195    187.5218
          (     136.7908    162.8909      0.1478 ) (     146.7541    162.7116      0.1488 )
   37     1    1187.5277      0.5584      0.4603        1197.2373      0.7139      0.5917
          2       5.7077   1210.1224      8.4185           5.8463   1220.2080      8.5492
          3       3.2258      3.2089   1211.6863           3.3319      3.1912   1221.7808
          (    1203.1121     30.1190     -0.1989 ) (    1213.0754     30.6338     -0.2026 )
   38     1    1182.2359     11.2793     -7.6970        1191.9455     11.4349     -7.5656
          2       2.0920   1222.2977     -1.4523           2.2306   1232.3833     -1.3216
          3       8.0313     -3.7079   1222.1968           8.1374     -3.7256   1232.2914
          (    1208.9101     44.2407     -0.7660 ) (    1218.8734     44.6106     -0.7744 )
   39     1    1230.8032     16.2516      2.2797        1240.5129     16.4071      2.4111
          2      20.4387   1206.0645    -20.3195          20.5773   1216.1501    -20.1888
          3       2.8518    -21.1543   1215.5717           2.9580    -21.1720   1225.6662
          (    1217.4798     59.4894     -0.3868 ) (    1227.4430     59.4321     -0.3891 )
   40     1    1228.0699     15.0300      5.2423        1237.7796     15.1855      5.3737
          2      17.7110   1205.8750    -18.1658          17.8496   1215.9606    -18.0350
          3       4.6152    -19.7538   1213.9066           4.7214    -19.7714   1224.0012
          (    1215.9505     53.4678     -0.5156 ) (    1225.9138     53.4213     -0.5185 )
   41     1    3117.8236     31.3227     37.8025        3127.5332     31.4782     37.9339
          2      25.7909   3196.4180     20.3055          25.9295   3206.5036     20.4362
          3      31.0769     43.4084   3194.6560          31.1830     43.3907   3204.7506
          (    3169.6326    141.5095      0.1202 ) (    3179.5958    142.0811      0.1183 )
   42     1    3077.2434     24.3281    -22.7532        3086.9530     24.4836    -22.6219
          2       7.8924   3175.8302      9.4129           8.0310   3185.9158      9.5436
          3      17.3129     -1.9377   3180.6215          17.4191     -1.9554   3190.7160
          (    3144.5650    108.4459     -0.8723 ) (    3154.5283    108.9332     -0.8706 )
   43     1    3111.0524     40.5403     28.6445        3120.7620     40.6958     28.7758
          2      27.2328   3192.9265     15.7225          27.3714   3203.0121     15.8532
          3      21.4781     33.1081   3186.1990          21.5843     33.0904   3196.2936
          (    3163.3926    133.2121     -0.0372 ) (    3173.3559    133.7884     -0.0386 )
   44     1    3074.2165      2.5072      3.5091        3083.9261      2.6627      3.6405
          2      22.0887   3138.8349     28.9362          22.2273   3148.9205     29.0669
          3      10.4526     11.5832   3133.5572          10.5587     11.5656   3143.6518
          (    3115.5362     87.1264     -0.0140 ) (    3125.4995     87.6597     -0.0163 )
   45     1    3379.7226   -105.1327   -189.6634        3389.4322   -104.9772   -189.5320
          2    -145.3268   3888.9235    581.0728        -145.1882   3899.0091    581.2035
          3    -187.8224    610.3867   3571.8121        -187.7163    610.3690   3581.9067
          (    3613.4861   1299.9323      0.5951 ) (    3623.4493   1299.9604      0.5954 )
   46     1    3515.8307   -101.2795      6.7146        3525.5404   -101.1240      6.8460
          2     -43.4465   3610.1978    247.1566         -43.3079   3620.2834    247.2873
          3     -16.3183     35.4112   3511.5575         -16.2122     35.3935   3521.6520
          (    3545.8620    331.2081      0.3146 ) (    3555.8253    331.2119      0.3153 )
   47     1    3514.7628   -108.9318     -2.1504        3524.4725   -108.7763     -2.0190
          2     -52.4535   3629.9481    269.1389         -52.3149   3640.0337    269.2696
          3     -18.2061     52.0262   3495.8202         -18.0999     52.0086   3505.9148
          (    3546.8437    380.8596      0.3412 ) (    3556.8070    380.8518      0.3419 )
   48     1    3591.4457   -289.1900    -68.7944        3601.1554   -289.0345    -68.6630
          2    -273.5225   4077.3704      5.0979        -273.3839   4087.4560      5.2286
          3     -80.7477     78.7212   3147.2700         -80.6415     78.7035   3157.3646
          (    3605.3621   1075.6721      0.3764 ) (    3615.3253   1075.4566      0.3767 )
   49     1    3521.3041   -296.2142    -91.7113        3531.0137   -296.0587    -91.5800
          2    -266.9395   4091.4982     45.8912        -266.8009   4101.5838     46.0219
          3    -106.9292    117.3682   3113.1549        -106.8231    117.3506   3123.2494
          (    3575.3191   1128.8119      0.4201 ) (    3585.2823   1128.6164      0.4205 )
   50     1    3704.8699    -52.7137    -88.8933        3714.5795    -52.5582    -88.7619
          2     -94.4864   4064.0002     93.8038         -94.3478   4074.0858     93.9346
          3    -115.2117    114.4699   3598.9687        -115.1056    114.4523   3609.0633
          (    3789.2796    577.0457      0.3198 ) (    3799.2429    576.9776      0.3207 )
   51     1    3740.5273    -18.8595      9.0737        3750.2370    -18.7040      9.2050
          2     -57.2467   3555.3729     40.1227         -57.1081   3565.4585     40.2534
          3      82.3810    217.5788   3864.0292          82.4872    217.5611   3874.1238
          (    3719.9765    418.3841     -0.1877 ) (    3729.9398    418.4809     -0.1854 )
   52     1    3410.7174    -95.1405   -260.7741        3420.4270    -94.9850   -260.6427
          2    -142.0440   3807.0062    584.0504        -141.9054   3817.0917    584.1811
          3    -214.1382    580.0065   3649.8797        -214.0321    579.9888   3659.9743
          (    3622.5344   1276.6202      0.5534 ) (    3632.4977   1276.6493      0.5536 )
   53     1    3437.2848     -8.1531    150.2366        3446.9945     -7.9976    150.3680
          2     -96.9778   3602.1980    239.0038         -96.8392   3612.2836    239.1345
          3     155.0283    311.4310   3690.2699         155.1345    311.4134   3700.3644
          (    3576.5842    684.1514      0.1812 ) (    3586.5475    684.4246      0.1820 )
   54     1    3742.9743    -33.1959      1.0677        3752.6840    -33.0403      1.1991
          2     -60.3824   3542.9112     42.4643         -60.2438   3552.9968     42.5951
          3      69.2967    194.0501   3860.4394          69.4029    194.0325   3870.5340
          (    3715.4417    410.5181     -0.2741 ) (    3725.4049    410.5978     -0.2718 )
   55     1    3712.4917    -41.8070    -84.7744        3722.2014    -41.6515    -84.6430
          2     -83.6693   4063.4588    103.2802         -83.5307   4073.5444    103.4109
          3    -127.0414    102.5087   3605.1581        -126.9353    102.4910   3615.2527
          (    3793.7029    570.2000      0.2658 ) (    3803.6662    570.1431      0.2667 )
   56     1    3438.5027     -5.1008    148.0580        3448.2123     -4.9453    148.1894
          2     -82.6604   3614.7085    234.7384         -82.5218   3624.7941    234.8691
          3     163.6365    318.3065   3664.1883         163.7426    318.2889   3674.2828
          (    3572.4665    679.6395      0.1818 ) (    3582.4297    679.9184      0.1826 )
   57     1    5814.6446    945.4467    745.4466        5824.3543    945.6022    745.5779
          2    1197.5200   7225.2571   1267.3308        1197.6586   7235.3427   1267.4615
          3     775.9670   1216.8216   5604.0197         776.0732   1216.8039   5614.1143
          (    6214.6405   3660.4861      0.7900 ) (    6224.6037   3660.7233      0.7901 )
   58     1    5796.4140    993.2867    756.0853        5806.1236    993.4422    756.2167
          2    1264.4282   7241.3296   1244.5542        1264.5668   7251.4152   1244.6849
          3     778.5942   1197.2600   5548.4085         778.7003   1197.2424   5558.5031
          (    6195.3840   3710.0546      0.8078 ) (    6205.3473   3710.3006      0.8079 )
   59     1    5822.9593   1097.1984    594.1791        5832.6689   1097.3540    594.3105
          2    1181.1724   7905.2678   1246.0767        1181.3110   7915.3534   1246.2074
          3     902.0835   1196.0488   5550.8073         902.1896   1196.0311   5560.9019
          (    6426.3448   4102.0377      0.7557 ) (    6436.3080   4102.3255      0.7557 )
   60     1    5844.5837   1079.6626    615.6417        5854.2933   1079.8181    615.7731
          2    1167.9824   7854.2314   1284.1764        1168.1210   7864.3170   1284.3071
          3     902.9842   1214.4309   5568.2739         903.0904   1214.4133   5578.3685
          (    6422.3630   4087.9750      0.7480 ) (    6432.3263   4088.2512      0.7481 )
```

The susceptibility's mean is -399.9. For a cell of 936.5 Å³ that is -0.709×10⁻⁶ by volume, so the sample's own field adds −(8π/3) × (-0.709) = 5.94 ppm. Atom 1's tensor without that term has the diagonal -43.24, -115.70, -6.85, whose mean is -55.26. With the term, and averaged over like atoms, O1 has -49.32 ppm. Like atoms differ by at most 0.00 ppm before they are averaged.

| Site | σ₁₁ | σ₂₂ | σ₃₃ | Isotropic |
| --- | --- | --- | --- | --- |
| O1 | -140.5 | -32.6 | 25.2 | -49.3 |
| O2 | -467.1 | -408.0 | 185.3 | -229.9 |
| O3 | -338.0 | -289.5 | 148.6 | -159.7 |
| O4 | -315.9 | -242.2 | 156.2 | -134.0 |
| O5 | -50.5 | 107.7 | 143.9 | 67.0 |
| O6 | -231.0 | -92.2 | -20.5 | -114.6 |
| O7 | -256.4 | -93.4 | -79.6 | -143.2 |
| O8 | -99.6 | 72.9 | 182.2 | 51.8 |
| O9 | -282.1 | -251.2 | 147.2 | -128.7 |
| O10 | -319.3 | -246.4 | 141.1 | -141.5 |
| O11 | -540.1 | -489.7 | 164.2 | -288.5 |
| O12 | -32.4 | -12.3 | 32.7 | -4.0 |
| O13 | -24.6 | -5.7 | 34.8 | 1.5 |
| O14 | -527.4 | -481.5 | 167.0 | -280.6 |
| O15 | -282.3 | -238.5 | 151.0 | -123.3 |
| O16 | -319.8 | -241.0 | 138.2 | -140.8 |
| O17 | -245.1 | -92.9 | -63.6 | -133.9 |
| O18 | -82.9 | 90.8 | 203.7 | 70.5 |
| O19 | -47.1 | 111.5 | 141.6 | 68.7 |
| O20 | -230.3 | -102.6 | -29.0 | -120.6 |
| O21 | -339.4 | -284.7 | 144.1 | -160.0 |
| O22 | -315.6 | -241.0 | 151.8 | -135.0 |
| O23 | -486.2 | -427.7 | 183.1 | -243.6 |
| O24 | -143.0 | -26.4 | 13.4 | -52.0 |
| O25 | 69.8 | 129.3 | 233.3 | 144.1 |
| O26 | -223.9 | -99.1 | 223.3 | -33.2 |
| O27 | -259.5 | -230.8 | 148.7 | -113.9 |
| O28 | -264.8 | -238.9 | 183.1 | -106.9 |
| O29 | -200.0 | -109.3 | 20.2 | -96.4 |
| O30 | -164.5 | -110.6 | -59.3 | -111.5 |
| O31 | -198.6 | -118.4 | 26.7 | -96.8 |
| O32 | -164.4 | -100.3 | -63.4 | -109.4 |
| O33 | -267.6 | -232.9 | 152.2 | -116.1 |
| O34 | -269.2 | -249.0 | 179.1 | -113.1 |
| O35 | -229.8 | -98.7 | 219.0 | -36.5 |
| O36 | 65.3 | 134.8 | 228.2 | 142.7 |
| K1 | 1192.8 | 1211.2 | 1223.2 | 1209.1 |
| K2 | 1186.8 | 1226.3 | 1231.4 | 1214.8 |
| K3 | 1189.7 | 1231.3 | 1249.3 | 1223.4 |
| K4 | 1190.4 | 1231.2 | 1244.0 | 1221.9 |
| Rb1 | 3107.4 | 3170.0 | 3249.4 | 3175.6 |
| Rb2 | 3080.3 | 3182.1 | 3189.1 | 3150.5 |
| Rb3 | 3101.6 | 3171.1 | 3235.3 | 3169.3 |
| Rb4 | 3077.5 | 3122.0 | 3165.0 | 3121.5 |
| Ta1 | 3098.5 | 3361.5 | 4398.3 | 3619.4 |
| Ta2 | 3403.6 | 3517.1 | 3734.7 | 3551.8 |
| Ta3 | 3384.1 | 3509.5 | 3764.8 | 3552.8 |
| Ta4 | 3141.2 | 3476.3 | 4216.5 | 3611.3 |
| Ta5 | 3096.1 | 3423.1 | 4224.5 | 3581.3 |
| Ta6 | 3537.7 | 3733.6 | 4114.4 | 3795.2 |
| Ta7 | 3503.7 | 3751.8 | 3922.2 | 3725.9 |
| Ta8 | 3108.0 | 3392.9 | 4384.5 | 3628.5 |
| Ta9 | 3261.1 | 3541.1 | 3945.4 | 3582.5 |
| Ta10 | 3497.4 | 3758.6 | 3908.1 | 3721.4 |
| Ta11 | 3540.0 | 3749.0 | 4109.9 | 3799.6 |
| Ta12 | 3259.2 | 3537.1 | 3939.0 | 3578.4 |
| Au1 | 4872.3 | 5256.5 | 8532.9 | 6220.6 |
| Au2 | 4845.8 | 5202.1 | 8556.0 | 6201.3 |
| Au3 | 4897.9 | 5398.9 | 9000.1 | 6432.3 |
| Au4 | 4893.9 | 5408.9 | 8982.1 | 6428.3 |

| Site | Atoms | Isotropic shielding (ppm) | Span (ppm) | Skew |
| --- | --- | --- | --- | --- |
| O1 | 1 | -40.8 ± 8.5 | 163.6 ± 2.1 | +0.00 |
| O2 | 1 | -254.5 ± 24.5 | 682.7 ± 30.3 | +0.91 |
| O3 | 1 | -152.9 ± 6.8 | 492.8 ± 6.2 | +0.79 |
| O4 | 1 | -133.1 ± 0.9 | 464.7 ± 7.3 | +0.72 |
| O5 | 1 | 60.5 ± 6.5 | 215.4 ± 21.0 | -0.45 |
| O6 | 1 | -120.4 ± 5.8 | 221.2 ± 10.6 | -0.45 |
| O7 | 1 | -131.8 ± 11.4 | 189.9 ± 13.1 | -0.66 |
| O8 | 1 | 37.9 ± 13.9 | 241.9 ± 39.9 | -0.25 |
| O9 | 1 | -126.1 ± 2.6 | 412.1 ± 17.2 | +0.84 |
| O10 | 1 | -138.8 ± 2.7 | 431.9 ± 28.5 | +0.73 |
| O11 | 1 | -283.6 ± 4.9 | 691.3 ± 13.1 | +0.98 |
| O12 | 1 | 2.4 ± 6.4 | 62.9 ± 2.2 | -0.34 |
| O13 | 1 | 10.0 ± 8.5 | 55.3 ± 4.0 | -0.38 |
| O14 | 1 | -274.9 ± 5.7 | 681.1 ± 13.3 | +0.99 |
| O15 | 1 | -122.9 ± 0.4 | 417.6 ± 15.8 | +0.81 |
| O16 | 1 | -139.8 ± 1.1 | 430.9 ± 27.1 | +0.69 |
| O17 | 1 | -125.4 ± 8.4 | 195.4 ± 13.9 | -0.53 |
| O18 | 1 | 52.4 ± 18.1 | 239.4 ± 47.3 | -0.34 |
| O19 | 1 | 58.5 ± 10.2 | 206.5 ± 17.7 | -0.51 |
| O20 | 1 | -125.0 ± 4.3 | 209.7 ± 8.4 | -0.41 |
| O21 | 1 | -151.9 ± 8.1 | 490.9 ± 7.4 | +0.76 |
| O22 | 1 | -134.7 ± 0.2 | 462.0 ± 5.4 | +0.70 |
| O23 | 1 | -263.9 ± 20.3 | 693.9 ± 24.6 | +0.92 |
| O24 | 1 | -43.5 ± 8.5 | 158.6 ± 2.2 | -0.24 |
| O25 | 1 | 159.0 ± 14.9 | 108.7 ± 54.8 | -0.66 |
| O26 | 1 | -50.1 ± 16.9 | 423.7 ± 23.4 | +0.54 |
| O27 | 1 | -117.1 ± 3.3 | 404.6 ± 3.6 | +0.84 |
| O28 | 1 | -116.2 ± 9.3 | 462.4 ± 14.4 | +0.81 |
| O29 | 1 | -114.9 ± 18.5 | 221.5 ± 1.4 | -0.15 |
| O30 | 1 | -110.1 ± 1.4 | 128.6 ± 23.3 | -0.31 |
| O31 | 1 | -117.0 ± 20.2 | 229.0 ± 3.6 | -0.08 |
| O32 | 1 | -108.4 ± 0.9 | 127.1 ± 26.1 | -0.35 |
| O33 | 1 | -119.1 ± 3.0 | 420.9 ± 1.1 | +0.80 |
| O34 | 1 | -120.4 ± 7.4 | 463.1 ± 14.8 | +0.83 |
| O35 | 1 | -51.6 ± 15.1 | 427.3 ± 21.6 | +0.49 |
| O36 | 1 | 157.2 ± 14.5 | 112.6 ± 50.3 | -0.62 |
| K1 | 1 | 1206.3 ± 2.7 | 29.7 ± 0.8 | +0.14 |
| K2 | 1 | 1218.2 ± 3.3 | 30.7 ± 13.8 | -0.92 |
| K3 | 1 | 1210.2 ± 13.2 | 61.3 ± 1.7 | -0.06 |
| K4 | 1 | 1209.3 ± 12.6 | 58.0 ± 4.5 | -0.15 |
| Rb1 | 1 | 3168.9 ± 6.7 | 125.5 ± 16.5 | +0.05 |
| Rb2 | 1 | 3154.6 ± 4.0 | 85.6 ± 23.2 | -0.52 |
| Rb3 | 1 | 3165.2 ± 4.1 | 131.1 ± 2.6 | -0.07 |
| Rb4 | 1 | 3113.3 ± 8.2 | 82.8 ± 4.7 | +0.42 |
| Ta1 | 1 | 3698.4 ± 79.0 | 1045.0 ± 254.8 | +0.68 |
| Ta2 | 1 | 3579.3 ± 27.5 | 182.5 ± 148.5 | -0.75 |
| Ta3 | 1 | 3582.3 ± 29.5 | 218.3 ± 162.4 | -0.68 |
| Ta4 | 1 | 3674.9 ± 63.6 | 953.7 ± 121.6 | +0.70 |
| Ta5 | 1 | 3651.3 ± 70.1 | 1014.0 ± 114.5 | +0.69 |
| Ta6 | 1 | 3750.0 ± 45.2 | 418.1 ± 158.6 | +0.18 |
| Ta7 | 1 | 3616.5 ± 109.4 | 264.0 ± 154.5 | +0.34 |
| Ta8 | 1 | 3710.3 ± 81.8 | 1045.1 ± 231.4 | +0.53 |
| Ta9 | 1 | 3572.8 ± 9.8 | 487.0 ± 197.3 | +0.41 |
| Ta10 | 1 | 3613.3 ± 108.0 | 268.9 ± 141.8 | +0.40 |
| Ta11 | 1 | 3746.1 ± 53.6 | 419.5 ± 150.4 | +0.14 |
| Ta12 | 1 | 3569.1 ± 9.3 | 483.0 ± 196.8 | +0.50 |
| Au1 | 1 | 6149.5 ± 71.1 | 3660.4 ± 0.2 | +0.95 |
| Au2 | 1 | 6136.1 ± 65.2 | 3699.8 ± 10.4 | +0.96 |
| Au3 | 1 | 6295.9 ± 136.3 | 4237.1 ± 134.9 | +0.84 |
| Au4 | 1 | 6298.0 ± 130.3 | 4205.4 ± 117.3 | +0.84 |

### K2Ta4O11, a competing phase

Within 0.02 Å its space group is R-3c, and its cell of 34 atoms has these vectors in Å, which fix x, y and z: a₁ = (-6.2670, 0.0000, 0.0000); a₂ = (3.1335, -5.4274, 0.0000); a₃ = (3.1335, 1.8091, 12.2946). Each atom's number in VASP's tables for this cell (a supercell has its own), its site and its fractional coordinates are:

```
  1 O1    0.17072 0.74148 0.40554
  2 O1    0.97630 0.23482 0.40554
  3 O1    0.66407 0.42925 0.40554
  4 O1    0.66407 0.73482 0.90554
  5 O1    0.97630 0.24148 0.90554
  6 O1    0.17072 0.92925 0.90554
  7 O1    0.82928 0.25853 0.59446
  8 O1    0.02371 0.76518 0.59446
  9 O1    0.33594 0.57076 0.59446
 10 O1    0.33594 0.26518 0.09446
 11 O1    0.02371 0.75853 0.09446
 12 O1    0.82928 0.07076 0.09446
 13 O2    0.18733 0.09366 0.28099
 14 O2    0.18733 0.59366 0.78099
 15 O2    0.81268 0.90634 0.71901
 16 O2    0.81268 0.40634 0.21901
 17 O3    0.50000 0.99591 0.25000
 18 O3    0.74591 0.75000 0.25000
 19 O3    0.25409 0.50409 0.25000
 20 O3    0.25409 0.25000 0.75000
 21 O3    0.74591 0.49591 0.75000
 22 O3    0.50000 0.00409 0.75000
 23 K1    0.34861 0.17430 0.52291
 24 K1    0.34861 0.67430 0.02291
 25 K1    0.65140 0.82570 0.47710
 26 K1    0.65140 0.32570 0.97710
 27 Ta1   0.00000 0.50000 0.50000
 28 Ta1   0.00000 0.00000 0.00000
 29 Ta2   0.13358 0.75000 0.25000
 30 Ta2   0.86643 0.11642 0.25000
 31 Ta2   0.50000 0.38358 0.25000
 32 Ta2   0.50000 0.61642 0.75000
 33 Ta2   0.86643 0.25000 0.75000
 34 Ta2   0.13358 0.88358 0.75000
```

| Site | Atoms in the cell | Neighbours (within 1.2 times either atom's nearest, as they are or scaled by covalent radii, with no atom but hydrogen between; a cation among anions lists only those) |
| --- | --- | --- |
| O1 | 12 | 2 Ta at 1.95–1.98 Å; 2 K at 2.65–2.69 Å |
| O2 | 4 | 3 Ta at 2.03 Å; 1 K at 2.97 Å |
| O3 | 6 | 2 Ta at 2.03 Å; 1 Ta at 2.43 Å |
| K1 | 4 | 7 O at 2.65–2.97 Å |
| Ta1 | 2 | 6 O at 1.98 Å |
| Ta2 | 6 | 6 O at 1.95–2.03 Å; 1 O at 2.43 Å |

The main mesh makes the crystal repeat after at least 18.8 Å, with 27 k-points. On it r²SCAN-L's least direct gap is 3.78 eV. VASP's susceptibility, in 10⁻⁶ cm³ per mole of cells, and its tensors, in ppm, are:

```
Approximate magnetic susceptibility, vGv (10^-6 cm^3/mole)
     1       -145.947265         -0.000000          0.000000
     2         -0.000000       -145.128467          0.287006
     3          0.000000          0.492198       -159.652115

CSA tensor (J. Mason, Solid State Nucl. Magn. Reson. 2, 285 (1993))
  for chemical shielding  (including the isotropic core contribution)
  BDIR labels direction of applied magnetic field (i.e. B0)
  For BDIR==1, B0 along x-axis, etc.
  Induced field listed along cartesian directions for each BDIR
 ------------------------------------------------------------------------------------------
                 EXCLUDING G=0 CONTRIBUTION              INCLUDING G=0 CONTRIBUTION
 ------------------------------------------------------------------------------------------
  ion  BDIR            X           Y           Z                X           Y           Z
          (   iso_shield        span        skew ) (   iso_shield        span        skew )
 ------------------------------------------------------------------------------------------
    1     1    -219.0974     44.0083     23.3860        -209.6777     44.0083     23.3860
          2      56.5560   -178.3990    107.3130          56.5560   -168.9998    107.2980
          3      73.8555     98.2753    -10.6054          73.8555     98.2455     -1.1413
          (    -136.0339    309.2518      0.6871 ) (    -126.6063    309.2689      0.6870 )
    2     1    -231.8391    -48.8908     81.6979        -222.4194    -48.8908     81.6979
          2     -36.9191   -165.4633    -73.4385         -36.9191   -156.0641    -73.4536
          3      48.1059   -113.1393     -9.9947          48.1059   -113.1691     -0.5306
          (    -135.7657    309.5741      0.6863 ) (    -126.3380    309.6199      0.6865 )
    3     1    -144.9917    -13.5329   -105.1158        -135.5720    -13.5329   -105.1158
          2      -0.7180   -252.1196    -34.0733          -0.7180   -242.7204    -34.0883
          3    -121.7760     14.6364    -11.2709        -121.7760     14.6067     -1.8068
          (    -136.1274    308.5160      0.6904 ) (    -126.6998    308.5745      0.6902 )
    4     1    -231.8391     48.8908    -81.6979        -222.4194     48.8908    -81.6979
          2      36.9191   -165.4633    -73.4385          36.9191   -156.0641    -73.4536
          3     -48.1059   -113.1393     -9.9947         -48.1059   -113.1691     -0.5306
          (    -135.7657    309.5741      0.6863 ) (    -126.3380    309.6199      0.6865 )
    5     1    -219.0974    -44.0083    -23.3860        -209.6777    -44.0083    -23.3860
          2     -56.5560   -178.3990    107.3130         -56.5560   -168.9998    107.2980
          3     -73.8555     98.2753    -10.6054         -73.8555     98.2455     -1.1413
          (    -136.0339    309.2518      0.6871 ) (    -126.6063    309.2689      0.6870 )
    6     1    -144.9917     13.5329    105.1158        -135.5720     13.5329    105.1158
          2       0.7180   -252.1196    -34.0733           0.7180   -242.7204    -34.0883
          3     121.7760     14.6364    -11.2709         121.7760     14.6067     -1.8068
          (    -136.1274    308.5160      0.6904 ) (    -126.6998    308.5745      0.6902 )
    7     1    -219.0974     44.0083     23.3860        -209.6777     44.0083     23.3860
          2      56.5560   -178.3990    107.3130          56.5560   -168.9998    107.2980
          3      73.8555     98.2753    -10.6054          73.8555     98.2455     -1.1413
          (    -136.0339    309.2518      0.6871 ) (    -126.6063    309.2689      0.6870 )
    8     1    -231.8391    -48.8908     81.6979        -222.4194    -48.8908     81.6979
          2     -36.9191   -165.4633    -73.4385         -36.9191   -156.0641    -73.4536
          3      48.1059   -113.1393     -9.9947          48.1059   -113.1691     -0.5306
          (    -135.7657    309.5741      0.6863 ) (    -126.3380    309.6199      0.6865 )
    9     1    -144.9917    -13.5329   -105.1158        -135.5720    -13.5329   -105.1158
          2      -0.7180   -252.1196    -34.0733          -0.7180   -242.7204    -34.0883
          3    -121.7760     14.6364    -11.2709        -121.7760     14.6067     -1.8068
          (    -136.1274    308.5160      0.6904 ) (    -126.6998    308.5745      0.6902 )
   10     1    -231.8391     48.8908    -81.6979        -222.4194     48.8908    -81.6979
          2      36.9191   -165.4633    -73.4385          36.9191   -156.0641    -73.4536
          3     -48.1059   -113.1393     -9.9947         -48.1059   -113.1691     -0.5306
          (    -135.7657    309.5741      0.6863 ) (    -126.3380    309.6199      0.6865 )
   11     1    -219.0974    -44.0083    -23.3860        -209.6777    -44.0083    -23.3860
          2     -56.5560   -178.3990    107.3130         -56.5560   -168.9998    107.2980
          3     -73.8555     98.2753    -10.6054         -73.8555     98.2455     -1.1413
          (    -136.0339    309.2518      0.6871 ) (    -126.6063    309.2689      0.6870 )
   12     1    -144.9917     13.5329    105.1158        -135.5720     13.5329    105.1158
          2       0.7180   -252.1196    -34.0733           0.7180   -242.7204    -34.0883
          3     121.7760     14.6364    -11.2709         121.7760     14.6067     -1.8068
          (    -136.1274    308.5160      0.6904 ) (    -126.6998    308.5745      0.6902 )
   13     1    -119.9966    -13.7930      0.1015        -110.5769    -13.7930      0.1015
          2      14.2690   -120.3006     -1.5114          14.2690   -110.9014     -1.5264
          3      -2.2480     -2.9559     41.6981          -2.2480     -2.9857     51.1622
          (     -66.1997    162.1805      0.9932 ) (     -56.7721    162.2423      0.9930 )
   14     1    -119.9966     13.7930     -0.1015        -110.5769     13.7930     -0.1015
          2     -14.2690   -120.3006     -1.5114         -14.2690   -110.9014     -1.5264
          3       2.2480     -2.9559     41.6981           2.2480     -2.9857     51.1622
          (     -66.1997    162.1805      0.9932 ) (     -56.7721    162.2423      0.9930 )
   15     1    -119.9966    -13.7930      0.1015        -110.5769    -13.7930      0.1015
          2      14.2690   -120.3006     -1.5114          14.2690   -110.9014     -1.5264
          3      -2.2480     -2.9559     41.6981          -2.2480     -2.9857     51.1622
          (     -66.1997    162.1805      0.9932 ) (     -56.7721    162.2423      0.9930 )
   16     1    -119.9966     13.7930     -0.1015        -110.5769     13.7930     -0.1015
          2     -14.2690   -120.3006     -1.5114         -14.2690   -110.9014     -1.5264
          3       2.2480     -2.9559     41.6981           2.2480     -2.9857     51.1622
          (     -66.1997    162.1805      0.9932 ) (     -56.7721    162.2423      0.9930 )
   17     1     -61.5334    116.2961    -17.8214         -52.1136    116.2961    -17.8214
          2     116.9910   -195.4016     -9.6134         116.9910   -186.0024     -9.6285
          3     -22.7956    -12.2136      7.1230         -22.7956    -12.2434     16.5871
          (     -83.2706    292.5740     -0.6849 ) (     -73.8430    292.6207     -0.6848 )
   18     1    -263.1376     -0.0000      0.0000        -253.7179     -0.0000      0.0000
          2      -0.0000      5.1065     20.0625          -0.0000     14.5057     20.0475
          3       0.0000     27.4994     14.4222           0.0000     27.4696     23.8863
          (     -81.2029    297.1348     -0.6738 ) (     -71.7753    297.1310     -0.6740 )
   19     1     -61.5334   -116.2961     17.8214         -52.1136   -116.2961     17.8214
          2    -116.9910   -195.4016     -9.6134        -116.9910   -186.0024     -9.6285
          3      22.7956    -12.2136      7.1230          22.7956    -12.2434     16.5871
          (     -83.2706    292.5740     -0.6849 ) (     -73.8430    292.6207     -0.6848 )
   20     1    -263.1376     -0.0000      0.0000        -253.7179     -0.0000      0.0000
          2      -0.0000      5.1065     20.0625          -0.0000     14.5057     20.0475
          3       0.0000     27.4994     14.4222           0.0000     27.4696     23.8863
          (     -81.2029    297.1348     -0.6738 ) (     -71.7753    297.1310     -0.6740 )
   21     1     -61.5334   -116.2961     17.8214         -52.1136   -116.2961     17.8214
          2    -116.9910   -195.4016     -9.6134        -116.9910   -186.0024     -9.6285
          3      22.7956    -12.2136      7.1230          22.7956    -12.2434     16.5871
          (     -83.2706    292.5740     -0.6849 ) (     -73.8430    292.6207     -0.6848 )
   22     1     -61.5334    116.2961    -17.8214         -52.1136    116.2961    -17.8214
          2     116.9910   -195.4016     -9.6134         116.9910   -186.0024     -9.6285
          3     -22.7956    -12.2136      7.1230         -22.7956    -12.2434     16.5871
          (     -83.2706    292.5740     -0.6849 ) (     -73.8430    292.6207     -0.6848 )
   23     1    1209.0257     -6.3821      0.0161        1218.4454     -6.3821      0.0161
          2       6.5497   1208.9228     -0.2105           6.5497   1218.3219     -0.2255
          3       0.0608     -0.0579   1154.9373           0.0608     -0.0877   1164.4014
          (    1190.9619     54.1357     -0.9927 ) (    1200.3896     54.0870     -0.9923 )
   24     1    1209.0257      6.3821     -0.0161        1218.4454      6.3821     -0.0161
          2      -6.5497   1208.9228     -0.2105          -6.5497   1218.3219     -0.2255
          3      -0.0608     -0.0579   1154.9373          -0.0608     -0.0877   1164.4014
          (    1190.9619     54.1357     -0.9927 ) (    1200.3896     54.0870     -0.9923 )
   25     1    1209.0257     -6.3821      0.0161        1218.4454     -6.3821      0.0161
          2       6.5497   1208.9228     -0.2105           6.5497   1218.3219     -0.2255
          3       0.0608     -0.0579   1154.9373           0.0608     -0.0877   1164.4014
          (    1190.9619     54.1357     -0.9927 ) (    1200.3896     54.0870     -0.9923 )
   26     1    1209.0257      6.3821     -0.0161        1218.4454      6.3821     -0.0161
          2      -6.5497   1208.9228     -0.2105          -6.5497   1218.3219     -0.2255
          3      -0.0608     -0.0579   1154.9373          -0.0608     -0.0877   1164.4014
          (    1190.9619     54.1357     -0.9927 ) (    1200.3896     54.0870     -0.9923 )
   27     1    3508.1359     57.2431     -0.0243        3517.5556     57.2431     -0.0243
          2     -57.9273   3508.5969      0.3924         -57.9273   3517.9961      0.3773
          3      -1.4279     -0.2643   3679.6097          -1.4279     -0.2941   3689.0738
          (    3565.4475    171.6611      0.9904 ) (    3574.8752    171.7101      0.9905 )
   28     1    3508.1359    -57.2431      0.0243        3517.5556    -57.2431      0.0243
          2      57.9273   3508.5969      0.3924          57.9273   3517.9961      0.3773
          3       1.4279     -0.2643   3679.6097           1.4279     -0.2941   3689.0738
          (    3565.4475    171.6611      0.9904 ) (    3574.8752    171.7101      0.9905 )
   29     1    3273.3728     -0.0000      0.0000        3282.7925     -0.0000      0.0000
          2      -0.0000   3277.2821    227.9403          -0.0000   3286.6812    227.9252
          3       0.0000    113.4636   4437.9505           0.0000    113.4338   4447.4146
          (    3662.8684   1209.8379      0.9658 ) (    3672.2961   1209.8875      0.9658 )
   30     1    3276.6351     -2.0709    200.2745        3286.0548     -2.0709    200.2745
          2      -3.0490   3274.3571   -113.8295          -3.0490   3283.7563   -113.8446
          3     104.8096    -61.5284   4447.8778         104.8096    -61.5582   4457.3419
          (    3666.2900   1221.3899      0.9667 ) (    3675.7177   1221.4434      0.9667 )
   31     1    3276.6351      2.0709   -200.2745        3286.0548      2.0709   -200.2745
          2       3.0490   3274.3571   -113.8295           3.0490   3283.7563   -113.8446
          3    -104.8096    -61.5284   4447.8778        -104.8096    -61.5582   4457.3419
          (    3666.2900   1221.3899      0.9667 ) (    3675.7177   1221.4434      0.9667 )
   32     1    3276.6351      2.0709   -200.2745        3286.0548      2.0709   -200.2745
          2       3.0490   3274.3571   -113.8295           3.0490   3283.7563   -113.8446
          3    -104.8096    -61.5284   4447.8778        -104.8096    -61.5582   4457.3419
          (    3666.2900   1221.3899      0.9667 ) (    3675.7177   1221.4434      0.9667 )
   33     1    3273.3728     -0.0000      0.0000        3282.7925     -0.0000      0.0000
          2      -0.0000   3277.2821    227.9403          -0.0000   3286.6812    227.9252
          3       0.0000    113.4636   4437.9505           0.0000    113.4338   4447.4146
          (    3662.8684   1209.8379      0.9658 ) (    3672.2961   1209.8875      0.9658 )
   34     1    3276.6351     -2.0709    200.2745        3286.0548     -2.0709    200.2745
          2      -3.0490   3274.3571   -113.8295          -3.0490   3283.7563   -113.8446
          3     104.8096    -61.5284   4447.8778         104.8096    -61.5582   4457.3419
          (    3666.2900   1221.3899      0.9667 ) (    3675.7177   1221.4434      0.9667 )
```

The susceptibility's mean is -150.2. For a cell of 418.2 Å³ that is -0.597×10⁻⁶ by volume, so the sample's own field adds −(8π/3) × (-0.597) = 5.00 ppm. Atom 1's tensor without that term has the diagonal -219.10, -178.40, -10.61, whose mean is -136.03. With the term, and averaged over like atoms, O1 has -130.98 ppm. Like atoms differ by at most 3.42 ppm before they are averaged.

| Site | σ₁₁ | σ₂₂ | σ₃₃ | Isotropic |
| --- | --- | --- | --- | --- |
| O1 | -250.2 | -201.9 | 59.2 | -131.0 |
| O2 | -115.3 | -115.3 | 47.0 | -61.2 |
| O3 | -258.2 | -10.7 | 36.1 | -77.6 |
| K1 | 1160.2 | 1213.8 | 1213.8 | 1196.0 |
| Ta1 | 3513.2 | 3513.2 | 3684.9 | 3570.4 |
| Ta2 | 3257.3 | 3277.8 | 4475.3 | 3670.1 |

The coarser mesh makes the crystal repeat after at least 12.5 Å, with 12 k-points. On it r²SCAN-L's least direct gap is 3.81 eV. VASP's susceptibility, in 10⁻⁶ cm³ per mole of cells, and its tensors, in ppm, are:

```
Approximate magnetic susceptibility, vGv (10^-6 cm^3/mole)
     1       -145.142704         -0.000000          0.000000
     2         -0.000000       -152.494020         -3.113640
     3          0.000000         -3.291090        -87.746470

CSA tensor (J. Mason, Solid State Nucl. Magn. Reson. 2, 285 (1993))
  for chemical shielding  (including the isotropic core contribution)
  BDIR labels direction of applied magnetic field (i.e. B0)
  For BDIR==1, B0 along x-axis, etc.
  Induced field listed along cartesian directions for each BDIR
 ------------------------------------------------------------------------------------------
                 EXCLUDING G=0 CONTRIBUTION              INCLUDING G=0 CONTRIBUTION
 ------------------------------------------------------------------------------------------
  ion  BDIR            X           Y           Z                X           Y           Z
          (   iso_shield        span        skew ) (   iso_shield        span        skew )
 ------------------------------------------------------------------------------------------
    1     1    -220.1775     44.1318     30.8870        -210.8105     44.1318     30.8870
          2      57.1668   -176.6547    114.0124          57.1668   -167.0854    114.0894
          3      74.4627     98.3040    -17.2368          74.4627     98.4226    -10.1034
          (    -138.0230    309.0383      0.7220 ) (    -129.3331    307.4806      0.7244 )
    2     1    -234.0394    -46.0993     73.1755        -224.6724    -46.0993     73.1755
          2     -36.7533   -164.9913    -67.1696         -36.7533   -155.4220    -67.0927
          3      46.1289   -113.2069     -3.9020          46.1289   -113.0883      3.2314
          (    -134.3109    309.3241      0.6563 ) (    -125.6210    307.5699      0.6560 )
    3     1    -149.5815    -11.7928   -103.4187        -140.2145    -11.7928   -103.4187
          2      -0.5397   -251.7680    -33.8239          -0.5397   -242.1987    -33.7470
          3    -125.3571     14.7840    -11.1234        -125.3571     14.9026     -3.9900
          (    -137.4910    307.8067      0.7219 ) (    -128.8011    305.9361      0.7246 )
    4     1    -234.0394     46.0993    -73.1755        -224.6724     46.0993    -73.1755
          2      36.7533   -164.9913    -67.1696          36.7533   -155.4220    -67.0927
          3     -46.1289   -113.2069     -3.9020         -46.1289   -113.0883      3.2314
          (    -134.3109    309.3241      0.6563 ) (    -125.6210    307.5699      0.6560 )
    5     1    -220.1775    -44.1318    -30.8870        -210.8105    -44.1318    -30.8870
          2     -57.1668   -176.6547    114.0124         -57.1668   -167.0854    114.0894
          3     -74.4627     98.3040    -17.2368         -74.4627     98.4226    -10.1034
          (    -138.0230    309.0383      0.7220 ) (    -129.3331    307.4806      0.7244 )
    6     1    -149.5815     11.7928    103.4187        -140.2145     11.7928    103.4187
          2       0.5397   -251.7680    -33.8239           0.5397   -242.1987    -33.7470
          3     125.3571     14.7840    -11.1234         125.3571     14.9026     -3.9900
          (    -137.4910    307.8067      0.7219 ) (    -128.8011    305.9361      0.7246 )
    7     1    -220.1775     44.1318     30.8870        -210.8105     44.1318     30.8870
          2      57.1668   -176.6547    114.0124          57.1668   -167.0854    114.0894
          3      74.4627     98.3040    -17.2368          74.4627     98.4226    -10.1034
          (    -138.0230    309.0383      0.7220 ) (    -129.3331    307.4806      0.7244 )
    8     1    -234.0394    -46.0993     73.1755        -224.6724    -46.0993     73.1755
          2     -36.7533   -164.9913    -67.1696         -36.7533   -155.4220    -67.0927
          3      46.1289   -113.2069     -3.9020          46.1289   -113.0883      3.2314
          (    -134.3109    309.3241      0.6563 ) (    -125.6210    307.5699      0.6560 )
    9     1    -149.5815    -11.7928   -103.4187        -140.2145    -11.7928   -103.4187
          2      -0.5397   -251.7680    -33.8239          -0.5397   -242.1987    -33.7470
          3    -125.3571     14.7840    -11.1234        -125.3571     14.9026     -3.9900
          (    -137.4910    307.8067      0.7219 ) (    -128.8011    305.9361      0.7246 )
   10     1    -234.0394     46.0993    -73.1755        -224.6724     46.0993    -73.1755
          2      36.7533   -164.9913    -67.1696          36.7533   -155.4220    -67.0927
          3     -46.1289   -113.2069     -3.9020         -46.1289   -113.0883      3.2314
          (    -134.3109    309.3241      0.6563 ) (    -125.6210    307.5699      0.6560 )
   11     1    -220.1775    -44.1318    -30.8870        -210.8105    -44.1318    -30.8870
          2     -57.1668   -176.6547    114.0124         -57.1668   -167.0854    114.0894
          3     -74.4627     98.3040    -17.2368         -74.4627     98.4226    -10.1034
          (    -138.0230    309.0383      0.7220 ) (    -129.3331    307.4806      0.7244 )
   12     1    -149.5815     11.7928    103.4187        -140.2145     11.7928    103.4187
          2       0.5397   -251.7680    -33.8239           0.5397   -242.1987    -33.7470
          3     125.3571     14.7840    -11.1234         125.3571     14.9026     -3.9900
          (    -137.4910    307.8067      0.7219 ) (    -128.8011    305.9361      0.7246 )
   13     1    -122.5704    -17.1025      0.0399        -113.2034    -17.1025      0.0399
          2      12.4639   -119.9114     -1.9912          12.4639   -110.3421     -1.9142
          3     -11.4118     -9.7029     68.5335         -11.4118     -9.5843     75.6669
          (     -57.9828    193.1146      0.9416 ) (     -49.2929    190.8268      0.9398 )
   14     1    -122.5704     17.1025     -0.0399        -113.2034     17.1025     -0.0399
          2     -12.4639   -119.9114     -1.9912         -12.4639   -110.3421     -1.9142
          3      11.4118     -9.7029     68.5335          11.4118     -9.5843     75.6669
          (     -57.9828    193.1146      0.9416 ) (     -49.2929    190.8268      0.9398 )
   15     1    -122.5704    -17.1025      0.0399        -113.2034    -17.1025      0.0399
          2      12.4639   -119.9114     -1.9912          12.4639   -110.3421     -1.9142
          3     -11.4118     -9.7029     68.5335         -11.4118     -9.5843     75.6669
          (     -57.9828    193.1146      0.9416 ) (     -49.2929    190.8268      0.9398 )
   16     1    -122.5704     17.1025     -0.0399        -113.2034     17.1025     -0.0399
          2     -12.4639   -119.9114     -1.9912         -12.4639   -110.3421     -1.9142
          3      11.4118     -9.7029     68.5335          11.4118     -9.5843     75.6669
          (     -57.9828    193.1146      0.9416 ) (     -49.2929    190.8268      0.9398 )
   17     1     -61.7526    119.1536    -14.2119         -52.3855    119.1536    -14.2119
          2     111.3712   -196.3129     -6.3998         111.3712   -186.7437     -6.3228
          3     -15.7258    -24.3108     14.8532         -15.7258    -24.1922     21.9866
          (     -81.0708    293.6087     -0.7100 ) (     -72.3809    292.0608     -0.7126 )
   18     1    -266.0572     -0.0000      0.0000        -256.6901     -0.0000      0.0000
          2      -0.0000      9.3405     22.4616          -0.0000     18.9097     22.5386
          3       0.0000     61.3022    -11.0644           0.0000     61.4209     -3.9310
          (     -89.2604    308.3019     -0.4407 ) (     -80.5705    307.6850     -0.4344 )
   19     1     -61.7526   -119.1536     14.2119         -52.3855   -119.1536     14.2119
          2    -111.3712   -196.3129     -6.3998        -111.3712   -186.7437     -6.3228
          3      15.7258    -24.3108     14.8532          15.7258    -24.1922     21.9866
          (     -81.0708    293.6087     -0.7100 ) (     -72.3809    292.0608     -0.7126 )
   20     1    -266.0572     -0.0000      0.0000        -256.6901     -0.0000      0.0000
          2      -0.0000      9.3405     22.4616          -0.0000     18.9097     22.5386
          3       0.0000     61.3022    -11.0644           0.0000     61.4209     -3.9310
          (     -89.2604    308.3019     -0.4407 ) (     -80.5705    307.6850     -0.4344 )
   21     1     -61.7526   -119.1536     14.2119         -52.3855   -119.1536     14.2119
          2    -111.3712   -196.3129     -6.3998        -111.3712   -186.7437     -6.3228
          3      15.7258    -24.3108     14.8532          15.7258    -24.1922     21.9866
          (     -81.0708    293.6087     -0.7100 ) (     -72.3809    292.0608     -0.7126 )
   22     1     -61.7526    119.1536    -14.2119         -52.3855    119.1536    -14.2119
          2     111.3712   -196.3129     -6.3998         111.3712   -186.7437     -6.3228
          3     -15.7258    -24.3108     14.8532         -15.7258    -24.1922     21.9866
          (     -81.0708    293.6087     -0.7100 ) (     -72.3809    292.0608     -0.7126 )
   23     1    1208.4086     -5.4818     -0.4699        1217.7757     -5.4818     -0.4699
          2       7.1460   1208.9825      2.9976           7.1460   1218.5518      3.0746
          3       0.0486     -1.2334   1155.8019           0.0486     -1.1147   1162.9353
          (    1191.0643     53.7961     -0.9346 ) (    1199.7542     56.1738     -0.9346 )
   24     1    1208.4086      5.4818      0.4699        1217.7757      5.4818      0.4699
          2      -7.1460   1208.9825      2.9976          -7.1460   1218.5518      3.0746
          3      -0.0486     -1.2334   1155.8019          -0.0486     -1.1147   1162.9353
          (    1191.0643     53.7961     -0.9346 ) (    1199.7542     56.1738     -0.9346 )
   25     1    1208.4086     -5.4818     -0.4699        1217.7757     -5.4818     -0.4699
          2       7.1460   1208.9825      2.9976           7.1460   1218.5518      3.0746
          3       0.0486     -1.2334   1155.8019           0.0486     -1.1147   1162.9353
          (    1191.0643     53.7961     -0.9346 ) (    1199.7542     56.1738     -0.9346 )
   26     1    1208.4086      5.4818      0.4699        1217.7757      5.4818      0.4699
          2      -7.1460   1208.9825      2.9976          -7.1460   1218.5518      3.0746
          3      -0.0486     -1.2334   1155.8019          -0.0486     -1.1147   1162.9353
          (    1191.0643     53.7961     -0.9346 ) (    1199.7542     56.1738     -0.9346 )
   27     1    3519.3027     45.2861     -0.6566        3528.6697     45.2861     -0.6566
          2     -65.7833   3506.8876    -16.0689         -65.7833   3516.4569    -15.9919
          3      -4.9447    -13.0996   3675.9681          -4.9447    -12.9810   3683.1015
          (    3567.3861    177.2594      0.7184 ) (    3576.0760    174.8730      0.7158 )
   28     1    3519.3027    -45.2861      0.6566        3528.6697    -45.2861      0.6566
          2      65.7833   3506.8876    -16.0689          65.7833   3516.4569    -15.9919
          3       4.9447    -13.0996   3675.9681           4.9447    -12.9810   3683.1015
          (    3567.3861    177.2594      0.7184 ) (    3576.0760    174.8730      0.7158 )
   29     1    3263.5083     -0.0000      0.0000        3272.8753     -0.0000      0.0000
          2      -0.0000   3315.1925    203.8009          -0.0000   3324.7618    203.8778
          3       0.0000     12.5237   4054.0124           0.0000     12.6423   4061.1458
          (    3544.2377    806.0134      0.9102 ) (    3552.9277    803.8565      0.9097 )
   30     1    3244.5402      8.3898    219.8770        3253.9073      8.3898    219.8770
          2       8.5043   3271.2870   -129.8778           8.5043   3280.8563   -129.8008
          3     168.7532   -103.8559   4699.2574         168.7532   -103.7373   4706.3908
          (    3738.3615   1525.0668      0.9162 ) (    3747.0514   1522.8756      0.9159 )
   31     1    3244.5402     -8.3898   -219.8770        3253.9073     -8.3898   -219.8770
          2      -8.5043   3271.2870   -129.8778          -8.5043   3280.8563   -129.8008
          3    -168.7532   -103.8559   4699.2574        -168.7532   -103.7373   4706.3908
          (    3738.3615   1525.0668      0.9162 ) (    3747.0514   1522.8756      0.9159 )
   32     1    3244.5402     -8.3898   -219.8770        3253.9073     -8.3898   -219.8770
          2      -8.5043   3271.2870   -129.8778          -8.5043   3280.8563   -129.8008
          3    -168.7532   -103.8559   4699.2574        -168.7532   -103.7373   4706.3908
          (    3738.3615   1525.0668      0.9162 ) (    3747.0514   1522.8756      0.9159 )
   33     1    3263.5083     -0.0000      0.0000        3272.8753     -0.0000      0.0000
          2      -0.0000   3315.1925    203.8009          -0.0000   3324.7618    203.8778
          3       0.0000     12.5237   4054.0124           0.0000     12.6423   4061.1458
          (    3544.2377    806.0134      0.9102 ) (    3552.9277    803.8565      0.9097 )
   34     1    3244.5402      8.3898    219.8770        3253.9073      8.3898    219.8770
          2       8.5043   3271.2870   -129.8778           8.5043   3280.8563   -129.8008
          3     168.7532   -103.8559   4699.2574         168.7532   -103.7373   4706.3908
          (    3738.3615   1525.0668      0.9162 ) (    3747.0514   1522.8756      0.9159 )
```

The susceptibility's mean is -128.5. For a cell of 418.2 Å³ that is -0.510×10⁻⁶ by volume, so the sample's own field adds −(8π/3) × (-0.510) = 4.27 ppm. Atom 1's tensor without that term has the diagonal -220.18, -176.65, -17.24, whose mean is -138.02. With the term, and averaged over like atoms, O1 has -132.33 ppm. Like atoms differ by at most 194.12 ppm before they are averaged.

| Site | σ₁₁ | σ₂₂ | σ₃₃ | Isotropic |
| --- | --- | --- | --- | --- |
| O1 | -250.0 | -204.1 | 57.1 | -132.3 |
| O2 | -116.3 | -116.3 | 71.5 | -53.7 |
| O3 | -258.7 | -17.7 | 37.8 | -79.5 |
| K1 | 1158.7 | 1213.6 | 1213.6 | 1195.3 |
| Ta1 | 3518.0 | 3518.0 | 3678.9 | 3571.7 |
| Ta2 | 3244.4 | 3274.1 | 4515.3 | 3677.9 |

| Site | Atoms | Isotropic shielding (ppm) | Span (ppm) | Skew |
| --- | --- | --- | --- | --- |
| O1 | 12 | -131.0 ± 1.4 | 309.5 ± 2.4 | +0.69 |
| O2 | 4 | -61.2 ± 7.5 | 162.3 ± 25.4 | +1.00 |
| O3 | 6 | -77.6 ± 1.9 | 294.3 ± 2.3 | -0.68 |
| K1 | 4 | 1196.0 ± 0.6 | 53.6 ± 1.4 | -1.00 |
| Ta1 | 2 | 3570.4 ± 1.2 | 171.7 ± 10.9 | +1.00 |
| Ta2 | 6 | 3670.1 ± 7.8 | 1218.0 ± 52.9 | +0.97 |

### RbTaO3, a competing phase

Within 0.02 Å its space group is C2/m, and its cell of 20 atoms has these vectors in Å, which fix x, y and z: a₁ = (4.7938, -4.2505, 0.0000); a₂ = (4.7938, 4.2505, 0.0000); a₃ = (-0.7686, 0.0000, 8.0762). Each atom's number in VASP's tables for this cell (a supercell has its own), its site and its fractional coordinates are:

```
  1 O1    0.12303 0.12303 0.94797
  2 O1    0.87697 0.87697 0.05203
  3 O2    0.45331 0.77333 0.89688
  4 O2    0.22667 0.54669 0.10312
  5 O2    0.54669 0.22667 0.10312
  6 O2    0.77333 0.45331 0.89688
  7 O3    0.33319 0.33319 0.41240
  8 O3    0.66681 0.66681 0.58760
  9 O4    0.95283 0.28814 0.21278
 10 O4    0.71186 0.04717 0.78722
 11 O4    0.04717 0.71186 0.78722
 12 O4    0.28814 0.95283 0.21278
 13 Rb1   0.66209 0.66209 0.23975
 14 Rb1   0.33791 0.33791 0.76025
 15 Rb2   0.76787 0.23213 0.50000
 16 Rb2   0.23213 0.76787 0.50000
 17 Ta1   0.81067 0.18933 0.00000
 18 Ta1   0.18933 0.81067 0.00000
 19 Ta2   0.73883 0.73883 0.80286
 20 Ta2   0.26117 0.26117 0.19714
```

| Site | Atoms in the cell | Neighbours (within 1.2 times either atom's nearest, as they are or scaled by covalent radii, with no atom but hydrogen between; a cation among anions lists only those) |
| --- | --- | --- |
| O1 | 2 | 3 Ta at 2.06–2.31 Å; 1 Rb at 2.68 Å |
| O2 | 4 | 2 Ta at 1.92–2.01 Å; 2 Rb at 3.08–3.09 Å |
| O3 | 2 | 1 Ta at 1.82 Å; 3 Rb at 2.82–2.83 Å |
| O4 | 4 | 2 Ta at 1.97–1.99 Å; 2 Rb at 2.75–2.86 Å |
| Rb1 | 2 | 8 O at 2.68–3.09 Å |
| Rb2 | 2 | 4 O at 2.75–2.83 Å |
| Ta1 | 2 | 6 O at 1.92–2.06 Å |
| Ta2 | 2 | 6 O at 1.82–2.31 Å |

The main mesh makes the crystal repeat after at least 28.8 Å, with 96 k-points. On it r²SCAN-L's least direct gap is 3.94 eV. The ground state ran out of cycles before it met its tolerance, and is used because its last five changed the energy by at most 0.93 μeV per atom. VASP's susceptibility, in 10⁻⁶ cm³ per mole of cells, and its tensors, in ppm, are:

```
Approximate magnetic susceptibility, vGv (10^-6 cm^3/mole)
     1       -138.705498          0.000000         10.993573
     2          0.000000       -137.420696          0.000000
     3         10.976092          0.000000       -134.873832

CSA tensor (J. Mason, Solid State Nucl. Magn. Reson. 2, 285 (1993))
  for chemical shielding  (including the isotropic core contribution)
  BDIR labels direction of applied magnetic field (i.e. B0)
  For BDIR==1, B0 along x-axis, etc.
  Induced field listed along cartesian directions for each BDIR
 ------------------------------------------------------------------------------------------
                 EXCLUDING G=0 CONTRIBUTION              INCLUDING G=0 CONTRIBUTION
 ------------------------------------------------------------------------------------------
  ion  BDIR            X           Y           Z                X           Y           Z
          (   iso_shield        span        skew ) (   iso_shield        span        skew )
 ------------------------------------------------------------------------------------------
    1     1     -20.3732      0.0000    -41.1343         -10.5150      0.0000    -41.4956
          2       0.0000    -10.7060      0.0000           0.0000     -0.9013      0.0000
          3     -61.4912      0.0000    -45.1654         -61.8225      0.0000    -35.3537
          (     -25.4148    105.5777     -0.4180 ) (     -15.5900    106.2619     -0.4147 )
    2     1     -20.3732      0.0000    -41.1343         -10.5150      0.0000    -41.4956
          2       0.0000    -10.7060      0.0000           0.0000     -0.9013      0.0000
          3     -61.4912      0.0000    -45.1654         -61.8225      0.0000    -35.3537
          (     -25.4148    105.5777     -0.4180 ) (     -15.5900    106.2619     -0.4147 )
    3     1     -76.4368   -138.0697   -119.0982         -66.5786   -138.0697   -119.4595
          2    -143.5366    -58.8234    120.8070        -143.5366    -49.0188    120.8070
          3     -96.1435     96.2366   -182.8209         -96.4748     96.2366   -173.0093
          (    -106.0270    399.1174      0.7696 ) (     -96.2022    399.5287      0.7685 )
    4     1     -76.4368    138.0697   -119.0982         -66.5786    138.0697   -119.4595
          2     143.5366    -58.8234   -120.8070         143.5366    -49.0188   -120.8070
          3     -96.1435    -96.2366   -182.8209         -96.4748    -96.2366   -173.0093
          (    -106.0270    399.1174      0.7696 ) (     -96.2022    399.5287      0.7685 )
    5     1     -76.4368   -138.0697   -119.0982         -66.5786   -138.0697   -119.4595
          2    -143.5366    -58.8234    120.8070        -143.5366    -49.0188    120.8070
          3     -96.1435     96.2366   -182.8209         -96.4748     96.2366   -173.0093
          (    -106.0270    399.1174      0.7696 ) (     -96.2022    399.5287      0.7685 )
    6     1     -76.4368    138.0697   -119.0982         -66.5786    138.0697   -119.4595
          2     143.5366    -58.8234   -120.8070         143.5366    -49.0188   -120.8070
          3     -96.1435    -96.2366   -182.8209         -96.4748    -96.2366   -173.0093
          (    -106.0270    399.1174      0.7696 ) (     -96.2022    399.5287      0.7685 )
    7     1    -390.8240      0.0000    169.2434        -380.9658      0.0000    168.8821
          2      -0.0000   -427.4436      0.0000          -0.0000   -417.6389      0.0000
          3     178.9832     -0.0000     97.1611         178.6519     -0.0000    106.9727
          (    -240.3688    599.4925      0.9362 ) (    -230.5440    599.0525      0.9370 )
    8     1    -390.8240      0.0000    169.2434        -380.9658      0.0000    168.8821
          2      -0.0000   -427.4436      0.0000          -0.0000   -417.6389      0.0000
          3     178.9832     -0.0000     97.1611         178.6519     -0.0000    106.9727
          (    -240.3688    599.4925      0.9362 ) (    -230.5440    599.0525      0.9370 )
    9     1     -65.7452     22.1796      8.8296         -55.8870     22.1796      8.4683
          2      42.0331   -115.9508    -60.7683          42.0331   -106.1462    -60.7683
          3       3.9158    -54.9333   -165.9367           3.5846    -54.9333   -156.1251
          (    -115.8776    162.2001     -0.3998 ) (    -106.0528    162.2620     -0.3957 )
   10     1     -65.7452    -22.1796      8.8296         -55.8870    -22.1796      8.4683
          2     -42.0331   -115.9508     60.7683         -42.0331   -106.1462     60.7683
          3       3.9158     54.9333   -165.9367           3.5846     54.9333   -156.1251
          (    -115.8776    162.2001     -0.3998 ) (    -106.0528    162.2620     -0.3957 )
   11     1     -65.7452     22.1796      8.8296         -55.8870     22.1796      8.4683
          2      42.0331   -115.9508    -60.7683          42.0331   -106.1462    -60.7683
          3       3.9158    -54.9333   -165.9367           3.5846    -54.9333   -156.1251
          (    -115.8776    162.2001     -0.3998 ) (    -106.0528    162.2620     -0.3957 )
   12     1     -65.7452    -22.1796      8.8296         -55.8870    -22.1796      8.4683
          2     -42.0331   -115.9508     60.7683         -42.0331   -106.1462     60.7683
          3       3.9158     54.9333   -165.9367           3.5846     54.9333   -156.1251
          (    -115.8776    162.2001     -0.3998 ) (    -106.0528    162.2620     -0.3957 )
   13     1    3103.4044      0.0000    -28.8872        3113.2626      0.0000    -29.2485
          2       0.0000   3098.7291      0.0000           0.0000   3108.5338      0.0000
          3     -48.3141      0.0000   3146.9376         -48.6454      0.0000   3156.7493
          (    3116.3571     88.6295      0.5967 ) (    3126.1819     89.2107      0.5935 )
   14     1    3103.4044      0.0000    -28.8872        3113.2626      0.0000    -29.2485
          2       0.0000   3098.7291      0.0000           0.0000   3108.5338      0.0000
          3     -48.3141      0.0000   3146.9376         -48.6454      0.0000   3156.7493
          (    3116.3571     88.6295      0.5967 ) (    3126.1819     89.2107      0.5935 )
   15     1    3159.0959      0.0000    -77.4991        3168.9541      0.0000    -77.8604
          2       0.0000   3198.2701      0.0000           0.0000   3208.0747      0.0000
          3     -58.5406      0.0000   3198.6320         -58.8719      0.0000   3208.4436
          (    3185.3327    141.6683     -0.2740 ) (    3195.1575    142.3205     -0.2723 )
   16     1    3159.0959      0.0000    -77.4991        3168.9541      0.0000    -77.8604
          2       0.0000   3198.2701      0.0000           0.0000   3208.0747      0.0000
          3     -58.5406      0.0000   3198.6320         -58.8719      0.0000   3208.4436
          (    3185.3327    141.6683     -0.2740 ) (    3195.1575    142.3205     -0.2723 )
   17     1    3612.0607      0.0000    -31.9224        3621.9189      0.0000    -32.2837
          2       0.0000   3617.0990     -0.0000           0.0000   3626.9036     -0.0000
          3      15.4735      0.0000   3734.8457          15.1422      0.0000   3744.6573
          (    3654.6684    123.8819      0.9098 ) (    3664.4933    123.9297      0.9099 )
   18     1    3612.0607      0.0000    -31.9224        3621.9189      0.0000    -32.2837
          2       0.0000   3617.0990     -0.0000           0.0000   3626.9036     -0.0000
          3      15.4735      0.0000   3734.8457          15.1422      0.0000   3744.6573
          (    3654.6684    123.8819      0.9098 ) (    3664.4933    123.9297      0.9099 )
   19     1    3494.1573      0.0000    118.6701        3504.0155      0.0000    118.3088
          2       0.0000   3386.2566     -0.0000           0.0000   3396.0612     -0.0000
          3     104.9892      0.0000   4013.8016         104.6579      0.0000   4023.6132
          (    3631.4052    650.5893      0.7391 ) (    3641.2300    650.4615      0.7385 )
   20     1    3494.1573      0.0000    118.6701        3504.0155      0.0000    118.3088
          2       0.0000   3386.2566     -0.0000           0.0000   3396.0612     -0.0000
          3     104.9892      0.0000   4013.8016         104.6579      0.0000   4023.6132
          (    3631.4052    650.5893      0.7391 ) (    3641.2300    650.4615      0.7385 )
```

The susceptibility's mean is -137.0. For a cell of 329.1 Å³ that is -0.691×10⁻⁶ by volume, so the sample's own field adds −(8π/3) × (-0.691) = 5.79 ppm. Atom 1's tensor without that term has the diagonal -20.37, -10.71, -45.17, whose mean is -25.41. With the term, and averaged over like atoms, O1 has -19.62 ppm. Like atoms differ by at most 0.00 ppm before they are averaged.

| Site | σ₁₁ | σ₂₂ | σ₃₃ | Isotropic |
| --- | --- | --- | --- | --- |
| O1 | -80.2 | -4.9 | 26.3 | -19.6 |
| O2 | -249.0 | -202.5 | 150.8 | -100.2 |
| O3 | -440.5 | -421.6 | 158.4 | -234.6 |
| O4 | -201.9 | -88.8 | -39.6 | -110.1 |
| Rb1 | 3086.3 | 3104.5 | 3175.6 | 3122.1 |
| Rb2 | 3113.4 | 3204.1 | 3255.9 | 3191.1 |
| Ta1 | 3617.3 | 3622.9 | 3741.2 | 3660.5 |
| Ta2 | 3392.1 | 3477.2 | 4042.4 | 3637.2 |

The coarser mesh makes the crystal repeat after at least 24.3 Å, with 54 k-points. On it r²SCAN-L's least direct gap is 3.95 eV. The ground state ran out of cycles before it met its tolerance, and is used because its last five changed the energy by at most 1.3 μeV per atom. VASP's susceptibility, in 10⁻⁶ cm³ per mole of cells, and its tensors, in ppm, are:

```
Approximate magnetic susceptibility, vGv (10^-6 cm^3/mole)
     1       -140.411851         -0.000000         10.283975
     2         -0.000000       -138.758121          0.000000
     3         10.217842          0.000000       -136.021130

CSA tensor (J. Mason, Solid State Nucl. Magn. Reson. 2, 285 (1993))
  for chemical shielding  (including the isotropic core contribution)
  BDIR labels direction of applied magnetic field (i.e. B0)
  For BDIR==1, B0 along x-axis, etc.
  Induced field listed along cartesian directions for each BDIR
 ------------------------------------------------------------------------------------------
                 EXCLUDING G=0 CONTRIBUTION              INCLUDING G=0 CONTRIBUTION
 ------------------------------------------------------------------------------------------
  ion  BDIR            X           Y           Z                X           Y           Z
          (   iso_shield        span        skew ) (   iso_shield        span        skew )
 ------------------------------------------------------------------------------------------
    1     1     -20.3578      0.0000    -41.1400         -10.4362      0.0000    -41.4610
          2       0.0000    -10.6913      0.0000           0.0000     -0.8228     -0.0000
          3     -61.5028      0.0000    -45.1820         -61.7946      0.0000    -35.3353
          (     -25.4104    105.6020     -0.4181 ) (     -15.5314    106.2153     -0.4154 )
    2     1     -20.3578      0.0000    -41.1400         -10.4362      0.0000    -41.4610
          2       0.0000    -10.6913      0.0000           0.0000     -0.8228     -0.0000
          3     -61.5028      0.0000    -45.1820         -61.7946      0.0000    -35.3353
          (     -25.4104    105.6020     -0.4181 ) (     -15.5314    106.2153     -0.4154 )
    3     1     -76.4236   -138.0671   -119.1027         -66.5020   -138.0671   -119.4237
          2    -143.5408    -58.8138    120.8111        -143.5408    -48.9454    120.8111
          3     -96.1509     96.2492   -182.8280         -96.4427     96.2492   -172.9813
          (    -106.0218    399.1447      0.7695 ) (     -96.1429    399.5278      0.7684 )
    4     1     -76.4236    138.0671   -119.1027         -66.5020    138.0671   -119.4237
          2     143.5408    -58.8138   -120.8111         143.5408    -48.9454   -120.8111
          3     -96.1509    -96.2492   -182.8280         -96.4427    -96.2492   -172.9813
          (    -106.0218    399.1447      0.7695 ) (     -96.1429    399.5278      0.7684 )
    5     1     -76.4236   -138.0671   -119.1027         -66.5020   -138.0671   -119.4237
          2    -143.5408    -58.8138    120.8111        -143.5408    -48.9454    120.8111
          3     -96.1509     96.2492   -182.8280         -96.4427     96.2492   -172.9813
          (    -106.0218    399.1447      0.7695 ) (     -96.1429    399.5278      0.7684 )
    6     1     -76.4236    138.0671   -119.1027         -66.5020    138.0671   -119.4237
          2     143.5408    -58.8138   -120.8111         143.5408    -48.9454   -120.8111
          3     -96.1509    -96.2492   -182.8280         -96.4427    -96.2492   -172.9813
          (    -106.0218    399.1447      0.7695 ) (     -96.1429    399.5278      0.7684 )
    7     1    -390.7567     -0.0000    169.3258        -380.8351     -0.0000    169.0048
          2      -0.0000   -427.3726      0.0000          -0.0000   -417.5041     -0.0000
          3     178.9968     -0.0000     97.2098         178.7051     -0.0000    107.0565
          (    -240.3065    599.5332      0.9361 ) (    -230.4276    599.1164      0.9368 )
    8     1    -390.7567     -0.0000    169.3258        -380.8351     -0.0000    169.0048
          2      -0.0000   -427.3726      0.0000          -0.0000   -417.5041     -0.0000
          3     178.9968     -0.0000     97.2098         178.7051     -0.0000    107.0565
          (    -240.3065    599.5332      0.9361 ) (    -230.4276    599.1164      0.9368 )
    9     1     -65.7165     22.1592      8.8726         -55.7949     22.1592      8.5516
          2      42.0334   -115.9310    -60.7766          42.0334   -106.0625    -60.7766
          3       3.8751    -54.9442   -165.8677           3.5834    -54.9442   -156.0210
          (    -115.8384    162.1762     -0.4001 ) (    -105.9595    162.2513     -0.3964 )
   10     1     -65.7165    -22.1592      8.8726         -55.7949    -22.1592      8.5516
          2     -42.0334   -115.9310     60.7766         -42.0334   -106.0625     60.7766
          3       3.8751     54.9442   -165.8677           3.5834     54.9442   -156.0210
          (    -115.8384    162.1762     -0.4001 ) (    -105.9595    162.2513     -0.3964 )
   11     1     -65.7165     22.1592      8.8726         -55.7949     22.1592      8.5516
          2      42.0334   -115.9310    -60.7766          42.0334   -106.0625    -60.7766
          3       3.8751    -54.9442   -165.8677           3.5834    -54.9442   -156.0210
          (    -115.8384    162.1762     -0.4001 ) (    -105.9595    162.2513     -0.3964 )
   12     1     -65.7165    -22.1592      8.8726         -55.7949    -22.1592      8.5516
          2     -42.0334   -115.9310     60.7766         -42.0334   -106.0625     60.7766
          3       3.8751     54.9442   -165.8677           3.5834     54.9442   -156.0210
          (    -115.8384    162.1762     -0.4001 ) (    -105.9595    162.2513     -0.3964 )
   13     1    3103.3979     -0.0000    -28.9646        3113.3196     -0.0000    -29.2857
          2      -0.0000   3098.8925     -0.0000          -0.0000   3108.7610     -0.0000
          3     -48.3614     -0.0000   3146.8118         -48.6531     -0.0000   3156.6585
          (    3116.3674     88.6796      0.5912 ) (    3126.2463     89.1780      0.5882 )
   14     1    3103.3979     -0.0000    -28.9646        3113.3196     -0.0000    -29.2857
          2      -0.0000   3098.8925     -0.0000          -0.0000   3108.7610     -0.0000
          3     -48.3614     -0.0000   3146.8118         -48.6531     -0.0000   3156.6585
          (    3116.3674     88.6796      0.5912 ) (    3126.2463     89.1780      0.5882 )
   15     1    3159.0646     -0.0000    -77.5115        3168.9862     -0.0000    -77.8326
          2      -0.0000   3198.4198     -0.0000          -0.0000   3208.2883     -0.0000
          3     -58.5221     -0.0000   3198.5082         -58.8139     -0.0000   3208.3549
          (    3185.3309    141.6367     -0.2772 ) (    3195.2098    142.2046     -0.2759 )
   16     1    3159.0646     -0.0000    -77.5115        3168.9862     -0.0000    -77.8326
          2      -0.0000   3198.4198     -0.0000          -0.0000   3208.2883     -0.0000
          3     -58.5221     -0.0000   3198.5082         -58.8139     -0.0000   3208.3549
          (    3185.3309    141.6367     -0.2772 ) (    3195.2098    142.2046     -0.2759 )
   17     1    3611.8857      0.0000    -31.9795        3621.8073      0.0000    -32.3005
          2      -0.0000   3616.8923      0.0000          -0.0000   3626.7608      0.0000
          3      15.5619     -0.0000   3734.9528          15.2702     -0.0000   3744.7996
          (    3654.5769    124.1574      0.9106 ) (    3664.4559    124.1657      0.9108 )
   18     1    3611.8857      0.0000    -31.9795        3621.8073      0.0000    -32.3005
          2      -0.0000   3616.8923      0.0000          -0.0000   3626.7608      0.0000
          3      15.5619     -0.0000   3734.9528          15.2702     -0.0000   3744.7996
          (    3654.5769    124.1574      0.9106 ) (    3664.4559    124.1657      0.9108 )
   19     1    3493.7368     -0.0000    118.6361        3503.6584     -0.0000    118.3151
          2      -0.0000   3385.8252      0.0000          -0.0000   3395.6937      0.0000
          3     104.9894     -0.0000   4013.8848         104.6977     -0.0000   4023.7315
          (    3631.1489    651.0767      0.7392 ) (    3641.0279    650.9371      0.7386 )
   20     1    3493.7368     -0.0000    118.6361        3503.6584     -0.0000    118.3151
          2      -0.0000   3385.8252      0.0000          -0.0000   3395.6937      0.0000
          3     104.9894     -0.0000   4013.8848         104.6977     -0.0000   4023.7315
          (    3631.1489    651.0767      0.7392 ) (    3641.0279    650.9371      0.7386 )
```

The susceptibility's mean is -138.4. For a cell of 329.1 Å³ that is -0.698×10⁻⁶ by volume, so the sample's own field adds −(8π/3) × (-0.698) = 5.85 ppm. Atom 1's tensor without that term has the diagonal -20.36, -10.69, -45.18, whose mean is -25.41. With the term, and averaged over like atoms, O1 has -19.56 ppm. Like atoms differ by at most 0.00 ppm before they are averaged.

| Site | σ₁₁ | σ₂₂ | σ₃₃ | Isotropic |
| --- | --- | --- | --- | --- |
| O1 | -80.2 | -4.8 | 26.3 | -19.6 |
| O2 | -248.9 | -202.5 | 150.8 | -100.2 |
| O3 | -440.4 | -421.5 | 158.5 | -234.5 |
| O4 | -201.8 | -88.6 | -39.5 | -110.0 |
| Rb1 | 3086.3 | 3104.8 | 3175.6 | 3122.2 |
| Rb2 | 3113.4 | 3204.3 | 3255.8 | 3191.2 |
| Ta1 | 3617.2 | 3622.8 | 3741.3 | 3660.4 |
| Ta2 | 3391.7 | 3476.8 | 4042.5 | 3637.0 |

| Site | Atoms | Isotropic shielding (ppm) | Span (ppm) | Skew |
| --- | --- | --- | --- | --- |
| O1 | 2 | -19.6 ± 0.1 | 106.5 ± <0.1 | -0.41 |
| O2 | 4 | -100.2 ± 0.1 | 399.7 ± <0.1 | +0.77 |
| O3 | 2 | -234.6 ± 0.1 | 598.8 ± 0.1 | +0.94 |
| O4 | 4 | -110.1 ± 0.1 | 162.3 ± <0.1 | -0.39 |
| Rb1 | 2 | 3122.1 ± 0.1 | 89.4 ± <0.1 | +0.59 |
| Rb2 | 2 | 3191.1 ± 0.1 | 142.5 ± 0.1 | -0.27 |
| Ta1 | 2 | 3660.5 ± <0.1 | 123.8 ± 0.2 | +0.91 |
| Ta2 | 2 | 3637.2 ± 0.2 | 650.3 ± 0.5 | +0.74 |

### Au2O3, a competing phase

Within 0.02 Å its space group is Fdd2, and its cell of 10 atoms has these vectors in Å, which fix x, y and z: a₁ = (0.0000, 0.0000, 3.8462); a₂ = (-5.2657, 0.0000, -1.9231); a₃ = (0.0000, -6.4245, -1.9231). Each atom's number in VASP's tables for this cell (a supercell has its own), its site and its fractional coordinates are:

```
  1 O1    0.06787 0.00000 0.00000
  2 O1    0.81787 0.50000 0.50000
  3 O2    0.19095 0.46316 0.16456
  4 O2    0.56323 0.53684 0.83544
  5 O2    0.77639 0.96316 0.33544
  6 O2    0.47779 0.03684 0.66456
  7 Au1   0.83335 0.26581 0.90876
  8 Au1   0.65878 0.73419 0.09124
  9 Au1   0.31753 0.23419 0.40876
 10 Au1   0.67459 0.76581 0.59124
```

| Site | Atoms in the cell | Neighbours (within 1.2 times either atom's nearest, as they are or scaled by covalent radii, with no atom but hydrogen between; a cation among anions lists only those) |
| --- | --- | --- |
| O1 | 2 | 2 Au at 1.96 Å |
| O2 | 4 | 3 Au at 2.01–2.07 Å |
| Au1 | 4 | 4 O at 1.96–2.07 Å |

The main mesh makes the crystal repeat after at least 50 Å, with 1040 k-points. On it r²SCAN-L's least direct gap is 1.41 eV. VASP's susceptibility, in 10⁻⁶ cm³ per mole of cells, and its tensors, in ppm, are:

```
Approximate magnetic susceptibility, vGv (10^-6 cm^3/mole)
     1        -97.915050          0.000000          0.000000
     2          0.000000        -96.082128          0.000000
     3          0.000000          0.000000        -94.632005

CSA tensor (J. Mason, Solid State Nucl. Magn. Reson. 2, 285 (1993))
  for chemical shielding  (including the isotropic core contribution)
  BDIR labels direction of applied magnetic field (i.e. B0)
  For BDIR==1, B0 along x-axis, etc.
  Induced field listed along cartesian directions for each BDIR
 ------------------------------------------------------------------------------------------
                 EXCLUDING G=0 CONTRIBUTION              INCLUDING G=0 CONTRIBUTION
 ------------------------------------------------------------------------------------------
  ion  BDIR            X           Y           Z                X           Y           Z
          (   iso_shield        span        skew ) (   iso_shield        span        skew )
 ------------------------------------------------------------------------------------------
    1     1      -6.7512     -2.9344      0.0000           7.4298     -2.9344      0.0000
          2       4.3679     54.6170      0.0000           4.3679     68.5572      0.0000
          3       0.0000      0.0000     73.0452           0.0000      0.0000     86.6875
          (      40.3036     79.8048     -0.5384 ) (      54.2248     79.2661     -0.5428 )
    2     1      -6.7512      2.9344      0.0000           7.4298      2.9344      0.0000
          2      -4.3679     54.6170      0.0000          -4.3679     68.5572      0.0000
          3       0.0000      0.0000     73.0452           0.0000      0.0000     86.6875
          (      40.3036     79.8048     -0.5384 ) (      54.2248     79.2661     -0.5428 )
    3     1     130.6385     14.2344     25.3637         144.8195     14.2344     25.3637
          2     -15.2271    136.1415     27.7674         -15.2271    150.0817     27.7674
          3      44.7607     45.1419    152.0337          44.7607     45.1419    165.6760
          (     139.6046    103.0921      0.1680 ) (     153.5258    103.0028      0.1641 )
    4     1     130.6385     14.2344    -25.3637         144.8195     14.2344    -25.3637
          2     -15.2271    136.1415    -27.7674         -15.2271    150.0817    -27.7674
          3     -44.7607    -45.1419    152.0337         -44.7607    -45.1419    165.6760
          (     139.6046    103.0921      0.1680 ) (     153.5258    103.0028      0.1641 )
    5     1     130.6385    -14.2344     25.3637         144.8195    -14.2344     25.3637
          2      15.2271    136.1415    -27.7674          15.2271    150.0817    -27.7674
          3      44.7607    -45.1419    152.0337          44.7607    -45.1419    165.6760
          (     139.6046    103.0921      0.1680 ) (     153.5258    103.0028      0.1641 )
    6     1     130.6385    -14.2344    -25.3637         144.8195    -14.2344    -25.3637
          2      15.2271    136.1415     27.7674          15.2271    150.0817     27.7674
          3     -44.7607     45.1419    152.0337         -44.7607     45.1419    165.6760
          (     139.6046    103.0921      0.1680 ) (     153.5258    103.0028      0.1641 )
    7     1    4048.5200    966.1881   1663.3751        4062.7010    966.1881   1663.3751
          2     862.1111   3330.9001  -2120.3639         862.1111   3344.8404  -2120.3639
          3    2190.2198  -2379.2449   1838.2717        2190.2198  -2379.2449   1851.9140
          (    3072.5640   6034.1691     -0.7656 ) (    3086.4851   6034.2874     -0.7656 )
    8     1    4048.5200    966.1881  -1663.3751        4062.7010    966.1881  -1663.3751
          2     862.1111   3330.9001   2120.3639         862.1111   3344.8404   2120.3639
          3   -2190.2198   2379.2449   1838.2717       -2190.2198   2379.2449   1851.9140
          (    3072.5640   6034.1691     -0.7656 ) (    3086.4851   6034.2874     -0.7656 )
    9     1    4048.5200   -966.1881  -1663.3751        4062.7010   -966.1881  -1663.3751
          2    -862.1111   3330.9001  -2120.3639        -862.1111   3344.8404  -2120.3639
          3   -2190.2198  -2379.2449   1838.2717       -2190.2198  -2379.2449   1851.9140
          (    3072.5640   6034.1691     -0.7656 ) (    3086.4851   6034.2874     -0.7656 )
   10     1    4048.5200   -966.1881   1663.3751        4062.7010   -966.1881   1663.3751
          2    -862.1111   3330.9001   2120.3639        -862.1111   3344.8404   2120.3639
          3    2190.2198   2379.2449   1838.2717        2190.2198   2379.2449   1851.9140
          (    3072.5640   6034.1691     -0.7656 ) (    3086.4851   6034.2874     -0.7656 )
```

The susceptibility's mean is -96.2. For a cell of 130.1 Å³ that is -1.228×10⁻⁶ by volume, so the sample's own field adds −(8π/3) × (-1.228) = 10.29 ppm. Atom 1's tensor without that term has the diagonal -6.75, 54.62, 73.05, whose mean is 40.30. With the term, and averaged over like atoms, O1 has 50.59 ppm. Like atoms differ by at most 0.00 ppm before they are averaged.

| Site | σ₁₁ | σ₂₂ | σ₃₃ | Isotropic |
| --- | --- | --- | --- | --- |
| O1 | 3.7 | 64.9 | 83.2 | 50.6 |
| O2 | 101.2 | 144.2 | 204.3 | 149.9 |
| Au1 | -704.2 | 4622.8 | 5330.0 | 3082.9 |

The coarser mesh makes the crystal repeat after at least 34.6 Å, with 432 k-points. On it r²SCAN-L's least direct gap is 1.44 eV. VASP's susceptibility, in 10⁻⁶ cm³ per mole of cells, and its tensors, in ppm, are:

```
Approximate magnetic susceptibility, vGv (10^-6 cm^3/mole)
     1        -97.969885          0.000000          0.000000
     2          0.000000        -96.077543          0.000000
     3          0.000000          0.000000        -94.745927

CSA tensor (J. Mason, Solid State Nucl. Magn. Reson. 2, 285 (1993))
  for chemical shielding  (including the isotropic core contribution)
  BDIR labels direction of applied magnetic field (i.e. B0)
  For BDIR==1, B0 along x-axis, etc.
  Induced field listed along cartesian directions for each BDIR
 ------------------------------------------------------------------------------------------
                 EXCLUDING G=0 CONTRIBUTION              INCLUDING G=0 CONTRIBUTION
 ------------------------------------------------------------------------------------------
  ion  BDIR            X           Y           Z                X           Y           Z
          (   iso_shield        span        skew ) (   iso_shield        span        skew )
 ------------------------------------------------------------------------------------------
    1     1      -6.6890     -2.9621      0.0000           7.4927     -2.9621      0.0000
          2       4.3226     54.6452      0.0000           4.3226     68.5846      0.0000
          3       0.0000      0.0000     73.0603           0.0000      0.0000     86.7145
          (      40.3388     79.7568     -0.5384 ) (      54.2639     79.2293     -0.5425 )
    2     1      -6.6890      2.9621      0.0000           7.4927      2.9621      0.0000
          2      -4.3226     54.6452      0.0000          -4.3226     68.5846      0.0000
          3       0.0000      0.0000     73.0603           0.0000      0.0000     86.7145
          (      40.3388     79.7568     -0.5384 ) (      54.2639     79.2293     -0.5425 )
    3     1     130.7047     14.2497     25.3994         144.8864     14.2497     25.3994
          2     -15.2067    136.1709     27.7870         -15.2067    150.1103     27.7870
          3      44.7745     45.1620    152.0710          44.7745     45.1620    165.7252
          (     139.6489    103.1467      0.1683 ) (     153.5740    103.0597      0.1645 )
    4     1     130.7047     14.2497    -25.3994         144.8864     14.2497    -25.3994
          2     -15.2067    136.1709    -27.7870         -15.2067    150.1103    -27.7870
          3     -44.7745    -45.1620    152.0710         -44.7745    -45.1620    165.7252
          (     139.6489    103.1467      0.1683 ) (     153.5740    103.0597      0.1645 )
    5     1     130.7047    -14.2497     25.3994         144.8864    -14.2497     25.3994
          2      15.2067    136.1709    -27.7870          15.2067    150.1103    -27.7870
          3      44.7745    -45.1620    152.0710          44.7745    -45.1620    165.7252
          (     139.6489    103.1467      0.1683 ) (     153.5740    103.0597      0.1645 )
    6     1     130.7047    -14.2497    -25.3994         144.8864    -14.2497    -25.3994
          2      15.2067    136.1709     27.7870          15.2067    150.1103     27.7870
          3     -44.7745     45.1620    152.0710         -44.7745     45.1620    165.7252
          (     139.6489    103.1467      0.1683 ) (     153.5740    103.0597      0.1645 )
    7     1    4047.9382    966.2012   1663.4703        4062.1199    966.2012   1663.4703
          2     862.0652   3329.8267  -2120.4481         862.0652   3343.7661  -2120.4481
          3    2190.3899  -2379.3662   1837.6524        2190.3899  -2379.3662   1851.3066
          (    3071.8058   6034.5491     -0.7655 ) (    3085.7309   6034.6657     -0.7655 )
    8     1    4047.9382    966.2012  -1663.4703        4062.1199    966.2012  -1663.4703
          2     862.0652   3329.8267   2120.4481         862.0652   3343.7661   2120.4481
          3   -2190.3899   2379.3662   1837.6524       -2190.3899   2379.3662   1851.3066
          (    3071.8058   6034.5491     -0.7655 ) (    3085.7309   6034.6657     -0.7655 )
    9     1    4047.9382   -966.2012  -1663.4703        4062.1199   -966.2012  -1663.4703
          2    -862.0652   3329.8267  -2120.4481        -862.0652   3343.7661  -2120.4481
          3   -2190.3899  -2379.3662   1837.6524       -2190.3899  -2379.3662   1851.3066
          (    3071.8058   6034.5491     -0.7655 ) (    3085.7309   6034.6657     -0.7655 )
   10     1    4047.9382   -966.2012   1663.4703        4062.1199   -966.2012   1663.4703
          2    -862.0652   3329.8267   2120.4481        -862.0652   3343.7661   2120.4481
          3    2190.3899   2379.3662   1837.6524        2190.3899   2379.3662   1851.3066
          (    3071.8058   6034.5491     -0.7655 ) (    3085.7309   6034.6657     -0.7655 )
```

The susceptibility's mean is -96.3. For a cell of 130.1 Å³ that is -1.229×10⁻⁶ by volume, so the sample's own field adds −(8π/3) × (-1.229) = 10.29 ppm. Atom 1's tensor without that term has the diagonal -6.69, 54.65, 73.06, whose mean is 40.34. With the term, and averaged over like atoms, O1 has 50.63 ppm. Like atoms differ by at most 0.00 ppm before they are averaged.

| Site | σ₁₁ | σ₂₂ | σ₃₃ | Isotropic |
| --- | --- | --- | --- | --- |
| O1 | 3.8 | 64.9 | 83.2 | 50.6 |
| O2 | 101.2 | 144.2 | 204.3 | 149.9 |
| Au1 | -705.1 | 4621.9 | 5329.5 | 3082.1 |

| Site | Atoms | Isotropic shielding (ppm) | Span (ppm) | Skew |
| --- | --- | --- | --- | --- |
| O1 | 2 | 50.6 ± <0.1 | 79.5 ± <0.1 | -0.54 |
| O2 | 4 | 149.9 ± 0.1 | 103.0 ± 0.1 | +0.17 |
| Au1 | 4 | 3082.9 ± 0.8 | 6034.2 ± 0.4 | -0.77 |

### Au, a competing phase

It has no shieldings, since it has next to no gap in r²SCAN.

### Shifts

O's mean shielding in K2Ta4O11 is -103.7 ppm, so O1 has a shift of -103.7 − (-39.7) = -64.0 ppm. The others follow in the same way.

| Element | Reference | Its mean shielding (ppm) |
| --- | --- | --- |
| O | K2Ta4O11 | -103.7 |
| K | K2Ta4O11 | 1196.0 |
| Rb | RbTaO3 | 3156.6 |
| Ta | K2Ta4O11 | 3645.2 |
| Au | Au2O3 | 3082.9 |

| Phase | Site | Reference | Shift (ppm) |
| --- | --- | --- | --- |
| F1-1 | O1 | K2Ta4O11 | -64.0 ± 3.5 |
| F1-1 | O2 | K2Ta4O11 | +152.0 ± 12.7 |
| F1-1 | O3 | K2Ta4O11 | +50.1 ± 1.1 |
| F1-1 | O4 | K2Ta4O11 | +31.4 ± 3.1 |
| F1-1 | O5 | K2Ta4O11 | -167.8 ± 6.0 |
| F1-1 | O6 | K2Ta4O11 | +14.7 ± 1.4 |
| F1-1 | O7 | K2Ta4O11 | +27.1 ± 5.4 |
| F1-1 | O8 | K2Ta4O11 | -141.0 ± 18.9 |
| F1-1 | O9 | K2Ta4O11 | +17.2 ± 15.8 |
| F1-1 | O10 | K2Ta4O11 | +37.4 ± 2.1 |
| F1-1 | O11 | K2Ta4O11 | +180.2 ± 14.3 |
| F1-1 | O12 | K2Ta4O11 | -107.9 ± 6.5 |
| F1-1 | O13 | K2Ta4O11 | -263.0 ± 15.8 |
| F1-1 | O14 | K2Ta4O11 | -52.6 ± 7.4 |
| F1-1 | O15 | K2Ta4O11 | +16.1 ± 20.0 |
| F1-1 | O16 | K2Ta4O11 | +14.5 ± 25.0 |
| F1-1 | O17 | K2Ta4O11 | +14.4 ± 8.3 |
| F1-1 | O18 | K2Ta4O11 | +5.9 ± 1.0 |
| F1-8 | O1 | K2Ta4O11 | -62.9 ± 8.6 |
| F1-8 | O2 | K2Ta4O11 | +150.7 ± 24.5 |
| F1-8 | O3 | K2Ta4O11 | +49.2 ± 6.9 |
| F1-8 | O4 | K2Ta4O11 | +29.3 ± 1.0 |
| F1-8 | O5 | K2Ta4O11 | -164.2 ± 6.4 |
| F1-8 | O6 | K2Ta4O11 | +16.7 ± 5.7 |
| F1-8 | O7 | K2Ta4O11 | +28.0 ± 11.5 |
| F1-8 | O8 | K2Ta4O11 | -141.6 ± 13.8 |
| F1-8 | O9 | K2Ta4O11 | +22.4 ± 2.7 |
| F1-8 | O10 | K2Ta4O11 | +35.1 ± 2.8 |
| F1-8 | O11 | K2Ta4O11 | +179.9 ± 5.0 |
| F1-8 | O12 | K2Ta4O11 | -106.2 ± 6.5 |
| F1-8 | O13 | K2Ta4O11 | -113.7 ± 8.6 |
| F1-8 | O14 | K2Ta4O11 | +171.2 ± 5.8 |
| F1-8 | O15 | K2Ta4O11 | +19.1 ± 0.5 |
| F1-8 | O16 | K2Ta4O11 | +36.0 ± 1.2 |
| F1-8 | O17 | K2Ta4O11 | +21.7 ± 8.5 |
| F1-8 | O18 | K2Ta4O11 | -156.1 ± 18.0 |
| F1-8 | O19 | K2Ta4O11 | -162.2 ± 10.1 |
| F1-8 | O20 | K2Ta4O11 | +21.2 ± 4.2 |
| F1-8 | O21 | K2Ta4O11 | +48.1 ± 8.2 |
| F1-8 | O22 | K2Ta4O11 | +31.0 ± 0.3 |
| F1-8 | O23 | K2Ta4O11 | +160.1 ± 20.2 |
| F1-8 | O24 | K2Ta4O11 | -60.3 ± 8.6 |
| F1-8 | O25 | K2Ta4O11 | -262.8 ± 15.0 |
| F1-8 | O26 | K2Ta4O11 | -53.6 ± 16.8 |
| F1-8 | O27 | K2Ta4O11 | +13.4 ± 3.2 |
| F1-8 | O28 | K2Ta4O11 | +12.5 ± 9.2 |
| F1-8 | O29 | K2Ta4O11 | +11.1 ± 18.4 |
| F1-8 | O30 | K2Ta4O11 | +6.4 ± 1.5 |
| F1-8 | O31 | K2Ta4O11 | +13.3 ± 20.1 |
| F1-8 | O32 | K2Ta4O11 | +4.7 ± 1.0 |
| F1-8 | O33 | K2Ta4O11 | +15.4 ± 2.9 |
| F1-8 | O34 | K2Ta4O11 | +16.7 ± 7.3 |
| F1-8 | O35 | K2Ta4O11 | -52.2 ± 15.0 |
| F1-8 | O36 | K2Ta4O11 | -260.9 ± 14.6 |
| K2Ta4O11 | O1 | K2Ta4O11 | +27.2 ± 1.4 |
| K2Ta4O11 | O2 | K2Ta4O11 | -42.5 ± 7.4 |
| K2Ta4O11 | O3 | K2Ta4O11 | -26.1 ± 2.0 |
| RbTaO3 | O1 | K2Ta4O11 | -84.1 ± <0.1 |
| RbTaO3 | O2 | K2Ta4O11 | -3.5 ± <0.1 |
| RbTaO3 | O3 | K2Ta4O11 | +130.8 ± <0.1 |
| RbTaO3 | O4 | K2Ta4O11 | +6.4 ± <0.1 |
| Au2O3 | O1 | K2Ta4O11 | -154.3 ± 0.1 |
| Au2O3 | O2 | K2Ta4O11 | -253.6 ± <0.1 |
| F1-1 | K1 | K2Ta4O11 | -6.3 ± 4.1 |
| F1-1 | K2 | K2Ta4O11 | -14.1 ± 5.4 |
| F1-8 | K1 | K2Ta4O11 | -10.3 ± 3.4 |
| F1-8 | K2 | K2Ta4O11 | -22.2 ± 2.7 |
| F1-8 | K3 | K2Ta4O11 | -14.2 ± 13.9 |
| F1-8 | K4 | K2Ta4O11 | -13.3 ± 13.3 |
| F1-1 | Rb1 | RbTaO3 | -12.2 ± 21.6 |
| F1-1 | Rb2 | RbTaO3 | -3.7 ± 10.4 |
| F1-8 | Rb1 | RbTaO3 | -12.2 ± 6.7 |
| F1-8 | Rb2 | RbTaO3 | +2.1 ± 4.1 |
| F1-8 | Rb3 | RbTaO3 | -8.5 ± 4.1 |
| F1-8 | Rb4 | RbTaO3 | +43.3 ± 8.1 |
| RbTaO3 | Rb1 | RbTaO3 | +34.5 ± <0.1 |
| RbTaO3 | Rb2 | RbTaO3 | -34.5 ± <0.1 |
| F1-1 | Ta1 | K2Ta4O11 | -60.3 ± 12.0 |
| F1-1 | Ta2 | K2Ta4O11 | +59.1 ± 64.4 |
| F1-1 | Ta3 | K2Ta4O11 | -19.2 ± 38.3 |
| F1-1 | Ta4 | K2Ta4O11 | -98.4 ± 22.0 |
| F1-1 | Ta5 | K2Ta4O11 | +32.0 ± 67.3 |
| F1-1 | Ta6 | K2Ta4O11 | +72.0 ± 117.7 |
| F1-8 | Ta1 | K2Ta4O11 | -53.2 ± 85.2 |
| F1-8 | Ta2 | K2Ta4O11 | +65.9 ± 33.7 |
| F1-8 | Ta3 | K2Ta4O11 | +63.0 ± 35.6 |
| F1-8 | Ta4 | K2Ta4O11 | -29.6 ± 69.7 |
| F1-8 | Ta5 | K2Ta4O11 | -6.1 ± 76.2 |
| F1-8 | Ta6 | K2Ta4O11 | -104.8 ± 39.1 |
| F1-8 | Ta7 | K2Ta4O11 | +28.8 ± 103.3 |
| F1-8 | Ta8 | K2Ta4O11 | -65.1 ± 88.0 |
| F1-8 | Ta9 | K2Ta4O11 | +72.5 ± 3.6 |
| F1-8 | Ta10 | K2Ta4O11 | +31.9 ± 101.9 |
| F1-8 | Ta11 | K2Ta4O11 | -100.8 ± 47.4 |
| F1-8 | Ta12 | K2Ta4O11 | +76.1 ± 3.1 |
| K2Ta4O11 | Ta1 | K2Ta4O11 | +74.8 ± 4.9 |
| K2Ta4O11 | Ta2 | K2Ta4O11 | -24.9 ± 1.6 |
| RbTaO3 | Ta1 | K2Ta4O11 | -15.2 ± 6.2 |
| RbTaO3 | Ta2 | K2Ta4O11 | +8.0 ± 6.3 |
| F1-1 | Au1 | Au2O3 | -3054.6 ± 100.5 |
| F1-1 | Au2 | Au2O3 | -3211.1 ± 20.8 |
| F1-8 | Au1 | Au2O3 | -3066.7 ± 71.8 |
| F1-8 | Au2 | Au2O3 | -3053.2 ± 66.0 |
| F1-8 | Au3 | Au2O3 | -3213.1 ± 137.1 |
| F1-8 | Au4 | Au2O3 | -3215.2 ± 131.0 |

### Pictures

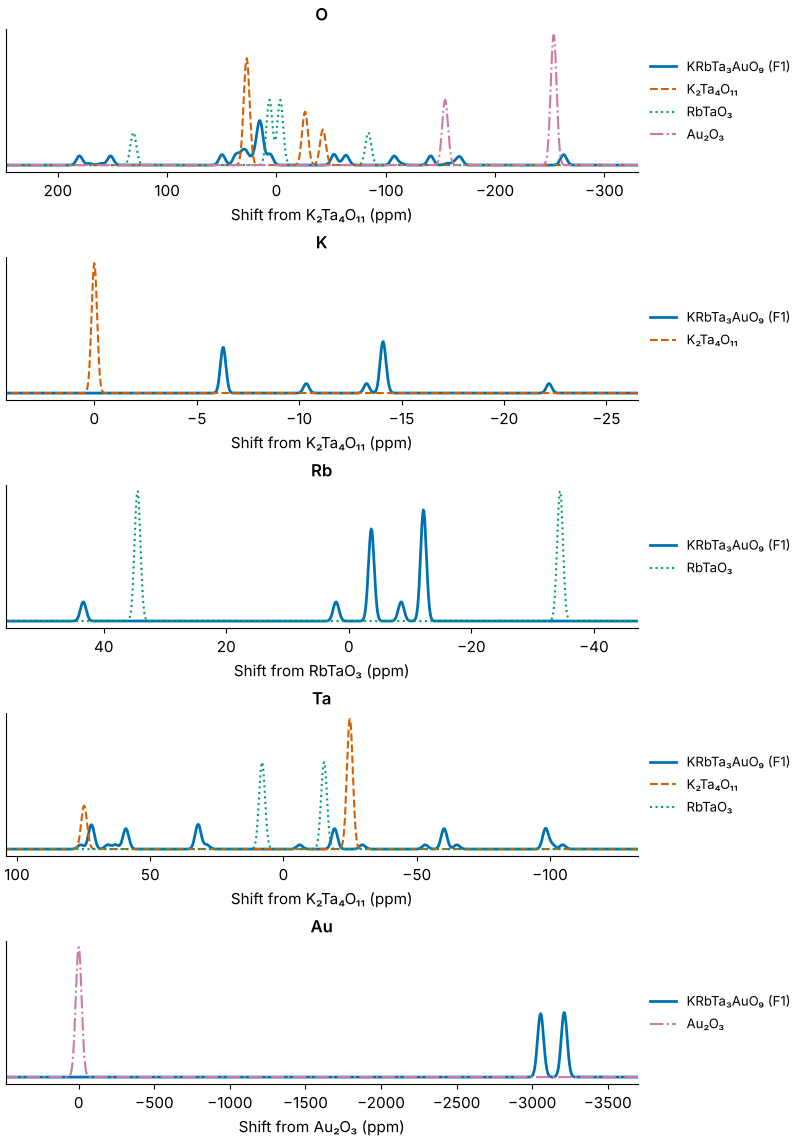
The isotropic NMR lines of KRbTa3AuO9 (F1) and of its competing phases, as fast spinning would leave them, in r²SCAN-L. Areas follow the numbers of atoms. The widths are only for drawing, and quadrupolar shifts and broadening are left out.

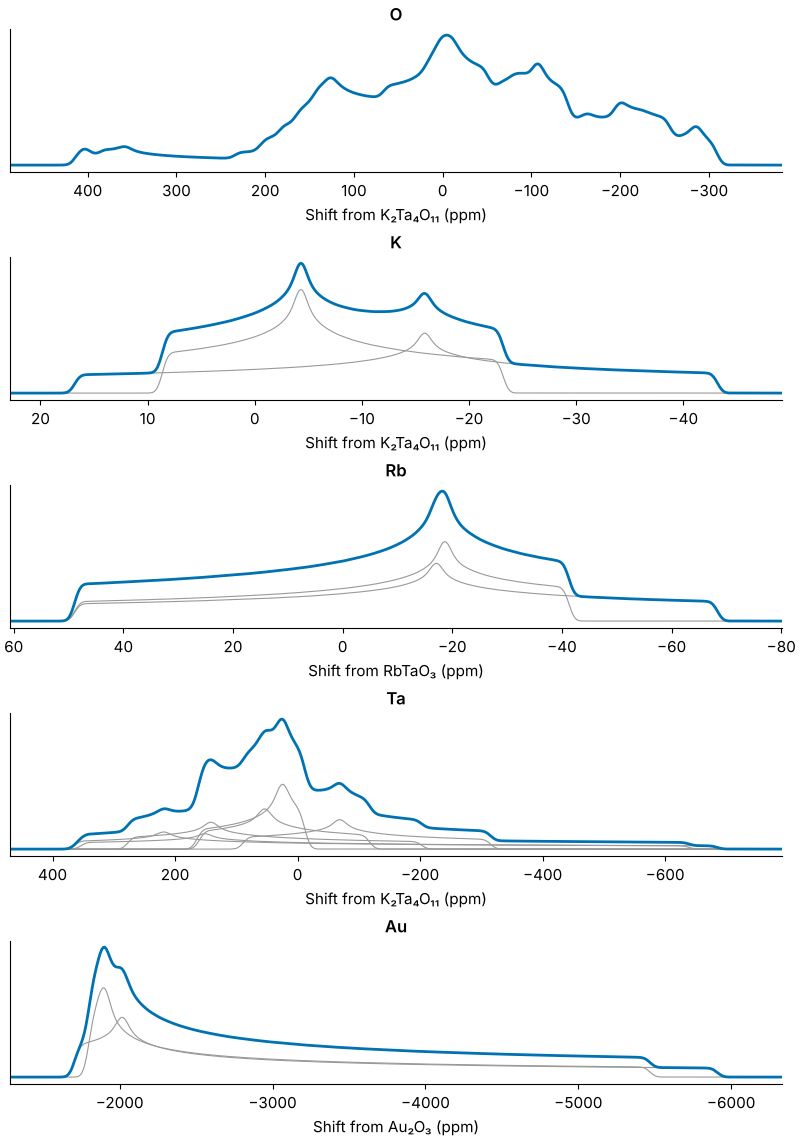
The lines of a powder of KRbTa3AuO9 (F1-1) at rest, from the shieldings' anisotropy alone. Thick lines are the sums, and thin ones single sites. Quadrupolar and dipolar broadening are left out.

### Wall times

Each is the whole time from the start to the converged result. Like runs can differ several times over from one machine to another.

```
VASP, r²SCAN-L, NMR shieldings, KRbTa3AuO9 (F1-1), 60 atoms, 600 eV, 4 k-points: 159.6 min on 16 virtual CPU cores (AMD EPYC)
VASP, r²SCAN-L, NMR shieldings, KRbTa3AuO9 (F1-1), 60 atoms, 600 eV, 1 k-points: 96.0 min on 16 virtual CPU cores (Intel(R) Xeon(R) Processor)
VASP, r²SCAN-L, NMR shieldings, KRbTa3AuO9 (F1-8), 60 atoms, 600 eV, 4 k-points: 148.6 min on 16 virtual CPU cores (AMD EPYC)
VASP, r²SCAN-L, NMR shieldings, KRbTa3AuO9 (F1-8), 60 atoms, 600 eV, 1 k-points: 51.5 min on 16 virtual CPU cores (AMD EPYC)
VASP, r²SCAN-L, NMR shieldings, K2Ta4O11, 34 atoms, 600 eV, 27 k-points: 50.0 min on 16 virtual CPU cores (AMD EPYC)
VASP, r²SCAN-L, NMR shieldings, K2Ta4O11, 34 atoms, 600 eV, 12 k-points: 22.9 min on 16 virtual CPU cores (AMD EPYC)
VASP, r²SCAN-L, NMR shieldings, RbTaO3, 20 atoms, 600 eV, 96 k-points: 80.3 min on 16 virtual CPU cores (AMD EPYC)
VASP, r²SCAN-L, NMR shieldings, RbTaO3, 20 atoms, 600 eV, 54 k-points: 41.2 min on 16 virtual CPU cores (Intel(R) Xeon(R) Processor)
VASP, r²SCAN-L, NMR shieldings, Au2O3, 10 atoms, 600 eV, 1040 k-points: 181.2 min on 16 virtual CPU cores (AMD EPYC)
VASP, r²SCAN-L, NMR shieldings, Au2O3, 10 atoms, 600 eV, 432 k-points: 29.9 min on 16 virtual CPU cores (AMD EPYC)
```

## Core-level photoemission of KRbTa3AuO9, polymorph F1

A core electron's binding energy is the cost of taking it out, and has two parts. The first is the depth of its level in the ground state, which follows the electrostatic potential at the atom. The second is the energy that the other electrons gain as they screen the hole. The second's change between crystals can outweigh the first's, so both are calculated. What the hole adds to the depth is E(hole) − E(ground) + the level in that supercell + the images' correction, or in a metal less the Fermi level in place of that correction. Softer PAW files move the zero of all levels, so a supercell's level differs from that in the crystal's own cell.

The depths come from the crystal's own cell, in r²SCAN at a cutoff of 500 eV, on the structure that r²SCAN+rVV10 relaxed. They are repeated in LAK, a meta-GGA of another design, for an error bar. A level includes exchange and correlation, and feels the potential over its own shell, so its shifts differ from shell to shell, and from those of the electrostatic potential at the core. The holes are made one at a time in supercells, in the same functional at 450 eV with the atoms held, and with softer PAW files for the atoms that only screen. They are made on sites that are picked to differ in depth and in neighbours, and each other site takes the screening of the one that is most like it in both.

Every energy with a hole holds a constant of that atom's PAW file, so the sums below aren't binding energies, and only their differences between crystals or sites have meaning. Each crystal's energies are counted from its own valence top, or from its Fermi level if it has no gap. A spectrometer counts from the Fermi level, whose place in a gap depends on the sample, so a measurement would shift all of one insulator's lines together, and their spacings are the safer test. Spin–orbit partners, multiplets and satellites aren't calculated.

Orderings of polymorph F1: F1-1, P-1, 60 atoms, standing for orderings with 68% of the polymorph's weight at 300 K; F1-8, P1, 60 atoms, standing for orderings with 28% of the polymorph's weight at 300 K. Taken as metals: Au.

For reference, K2Ta4O11, RbTaO3, Au2O3 and Au are relaxed in the same way and put through the same calculation. They made up the lowest mixture of competing phases at 0 K in the learned potential of the structure search. DFT may favour another mixture, so a sample that split could hold other phases, with other spectra.

### KRbTa3AuO9, polymorph F1, ordering F1-1

Within 0.02 Å its space group is P-1, and its cell of 60 atoms has these vectors in Å, which fix x, y and z: a₁ = (9.4786, -0.0251, 0.0096); a₂ = (-4.7479, 8.7223, -0.0142); a₃ = (0.0141, -2.7438, 11.3157). Each atom's number in VASP's tables for this cell (a supercell has its own), its site and its fractional coordinates are:

(This output is printed above, under “Field gradients at the nuclei of KRbTa3AuO9, polymorph F1”.)

(This table is printed above, under “NMR shieldings of KRbTa3AuO9, polymorph F1”.)

The ground state in r²SCAN, on a 3×3×2 mesh, where the highest filled level is at 3.8905 and the lowest empty one at 6.3352 eV. Its core levels, by atom, are:

```
       N       E                     dE             d eps       ncg     rms          rms(c)
DAV:  13    -0.128571889337E+04   -0.58409E-05   -0.10320E-04  7416   0.344E-02
   1 F= -.12857189E+04 E0= -.12857189E+04  d E =-.514335E-38

the core state eigenenergies are
   1-  1s   -513.9084
   2-  1s   -513.9139
   3-  1s   -514.3806
   4-  1s   -514.1857
   5-  1s   -514.7117
   6-  1s   -514.1527
   7-  1s   -513.8228
   8-  1s   -514.6330
   9-  1s   -514.2832
  10-  1s   -514.2339
  11-  1s   -513.6653
  12-  1s   -514.4216
  13-  1s   -514.4216
  14-  1s   -513.6653
  15-  1s   -514.2832
  16-  1s   -514.2339
  17-  1s   -513.8228
  18-  1s   -514.6330
  19-  1s   -514.7117
  20-  1s   -514.1527
  21-  1s   -514.3806
  22-  1s   -514.1857
  23-  1s   -513.9139
  24-  1s   -513.9084
  25-  1s   -514.7690
  26-  1s   -514.8121
  27-  1s   -514.4257
  28-  1s   -514.6904
  29-  1s   -514.2490
  30-  1s   -514.0164
  31-  1s   -514.2490
  32-  1s   -514.0164
  33-  1s   -514.4257
  34-  1s   -514.6904
  35-  1s   -514.8121
  36-  1s   -514.7690
  37-  1s  -3549.9928  2s   -354.5051  2p   -281.4582
  38-  1s  -3549.9928  2s   -354.5051  2p   -281.4582
  39-  1s  -3549.9610  2s   -354.4772  2p   -281.4298
  40-  1s  -3549.9610  2s   -354.4772  2p   -281.4298
  41-  1s -15104.4094  2s  -2026.4864  2p  -1800.1742  3s   -300.3709  3p   -226.5062
       3d   -103.9272
  42-  1s -15104.0671  2s  -2026.1469  2p  -1799.8343  3s   -300.0369  3p   -226.1722
       3d   -103.5934
  43-  1s -15104.0671  2s  -2026.1469  2p  -1799.8343  3s   -300.0369  3p   -226.1722
       3d   -103.5934
  44-  1s -15104.4094  2s  -2026.4864  2p  -1800.1742  3s   -300.3709  3p   -226.5062
       3d   -103.9272
  45-  1s -67524.9970  2s -11633.5082  2p -10202.0968  3s  -2676.1722  3p  -2249.0341
       3d  -1751.9058  4s   -549.5708  4p   -408.5927  4d   -227.6553  4f    -26.6082
  46-  1s -67525.2833  2s -11633.8023  2p -10202.3906  3s  -2676.4681  3p  -2249.3301
       3d  -1752.2019  4s   -549.8736  4p   -408.8966  4d   -227.9606  4f    -26.9146
  47-  1s -67525.2833  2s -11633.8023  2p -10202.3906  3s  -2676.4681  3p  -2249.3301
       3d  -1752.2019  4s   -549.8736  4p   -408.8966  4d   -227.9606  4f    -26.9146
  48-  1s -67524.7173  2s -11633.2277  2p -10201.8160  3s  -2675.8960  3p  -2248.7579
       3d  -1751.6288  4s   -549.3034  4p   -408.3262  4d   -227.3897  4f    -26.3470
  49-  1s -67524.7173  2s -11633.2277  2p -10201.8160  3s  -2675.8960  3p  -2248.7579
       3d  -1751.6288  4s   -549.3034  4p   -408.3262  4d   -227.3897  4f    -26.3470
  50-  1s -67525.3270  2s -11633.8485  2p -10202.4372  3s  -2676.5044  3p  -2249.3663
       3d  -1752.2400  4s   -549.8891  4p   -408.9101  4d   -227.9721  4f    -26.9154
  51-  1s -67525.5895  2s -11634.1042  2p -10202.6931  3s  -2676.7588  3p  -2249.6207
       3d  -1752.4942  4s   -550.1387  4p   -409.1589  4d   -228.2197  4f    -27.1625
  52-  1s -67524.9970  2s -11633.5082  2p -10202.0968  3s  -2676.1722  3p  -2249.0341
       3d  -1751.9058  4s   -549.5708  4p   -408.5927  4d   -227.6553  4f    -26.6082
  53-  1s -67525.6630  2s -11634.1773  2p -10202.7663  3s  -2676.8297  3p  -2249.6915
       3d  -1752.5654  4s   -550.2042  4p   -409.2238  4d   -228.2840  4f    -27.2243
  54-  1s -67525.5895  2s -11634.1042  2p -10202.6931  3s  -2676.7588  3p  -2249.6207
       3d  -1752.4942  4s   -550.1387  4p   -409.1589  4d   -228.2197  4f    -27.1625
  55-  1s -67525.3270  2s -11633.8485  2p -10202.4372  3s  -2676.5044  3p  -2249.3663
       3d  -1752.2400  4s   -549.8891  4p   -408.9101  4d   -227.9721  4f    -26.9154
  56-  1s -67525.6630  2s -11634.1773  2p -10202.7663  3s  -2676.8297  3p  -2249.6915
       3d  -1752.5654  4s   -550.2042  4p   -409.2238  4d   -228.2840  4f    -27.2243
  57-  1s -80954.8387  2s -14320.8770  2p -12387.6930  3s  -3394.7840  3p  -2832.4861
       3d  -2233.7332  4s   -743.2469  4p   -557.8185  4d   -334.9282  4f    -87.1730
  58-  1s -80954.8387  2s -14320.8770  2p -12387.6930  3s  -3394.7840  3p  -2832.4861
       3d  -2233.7332  4s   -743.2469  4p   -557.8185  4d   -334.9282  4f    -87.1730
  59-  1s -80954.8818  2s -14320.9298  2p -12387.7457  3s  -3394.8365  3p  -2832.5386
       3d  -2233.7863  4s   -743.3001  4p   -557.8720  4d   -334.9823  4f    -87.2271
  60-  1s -80954.8818  2s -14320.9298  2p -12387.7457  3s  -3394.8365  3p  -2832.5386
       3d  -2233.7863  4s   -743.3001  4p   -557.8720  4d   -334.9823  4f    -87.2271
```

The ground state in LAK, on a 3×3×2 mesh, where the highest filled level is at 4.0351 and the lowest empty one at 6.6632 eV. Its core levels, by atom, are:

```
       N       E                     dE             d eps       ncg     rms          rms(c)
DAV:  13     0.500526216583E+03   -0.10362E-04   -0.32001E-05  5040   0.322E-02
   1 F= 0.50052622E+03 E0= 0.50052622E+03  d E =-.791168E-48

the core state eigenenergies are
   1-  1s   -514.4441
   2-  1s   -514.4875
   3-  1s   -514.9198
   4-  1s   -514.7171
   5-  1s   -515.1979
   6-  1s   -514.6896
   7-  1s   -514.3458
   8-  1s   -515.1048
   9-  1s   -514.8079
  10-  1s   -514.7645
  11-  1s   -514.2405
  12-  1s   -514.9397
  13-  1s   -514.9397
  14-  1s   -514.2405
  15-  1s   -514.8079
  16-  1s   -514.7645
  17-  1s   -514.3458
  18-  1s   -515.1048
  19-  1s   -515.1979
  20-  1s   -514.6896
  21-  1s   -514.9198
  22-  1s   -514.7171
  23-  1s   -514.4875
  24-  1s   -514.4441
  25-  1s   -515.2408
  26-  1s   -515.3025
  27-  1s   -514.9659
  28-  1s   -515.2379
  29-  1s   -514.7866
  30-  1s   -514.5512
  31-  1s   -514.7866
  32-  1s   -514.5512
  33-  1s   -514.9659
  34-  1s   -515.2379
  35-  1s   -515.3025
  36-  1s   -515.2408
  37-  1s  -3555.9700  2s   -357.4373  2p   -284.4329
  38-  1s  -3555.9700  2s   -357.4373  2p   -284.4329
  39-  1s  -3555.9185  2s   -357.3898  2p   -284.3849
  40-  1s  -3555.9185  2s   -357.3898  2p   -284.3849
  41-  1s -15120.1781  2s  -2034.6364  2p  -1809.2085  3s   -304.1115  3p   -230.0077
       3d   -106.8693
  42-  1s -15119.8521  2s  -2034.3141  2p  -1808.8857  3s   -303.7964  3p   -229.6928
       3d   -106.5546
  43-  1s -15119.8521  2s  -2034.3141  2p  -1808.8857  3s   -303.7964  3p   -229.6928
       3d   -106.5546
  44-  1s -15120.1781  2s  -2034.6364  2p  -1809.2085  3s   -304.1115  3p   -230.0077
       3d   -106.8693
  45-  1s -67557.3672  2s -11653.2230  2p -10223.6237  3s  -2684.6801  3p  -2258.0045
       3d  -1762.1536  4s   -553.6366  4p   -412.6312  4d   -231.6456  4f    -29.6063
  46-  1s -67557.6599  2s -11653.5245  2p -10223.9248  3s  -2684.9846  3p  -2258.3090
       3d  -1762.4580  4s   -553.9498  4p   -412.9456  4d   -231.9613  4f    -29.9217
  47-  1s -67557.6599  2s -11653.5245  2p -10223.9248  3s  -2684.9846  3p  -2258.3090
       3d  -1762.4580  4s   -553.9498  4p   -412.9456  4d   -231.9613  4f    -29.9217
  48-  1s -67557.0876  2s -11652.9420  2p -10223.3425  3s  -2684.4033  3p  -2257.7276
       3d  -1761.8760  4s   -553.3682  4p   -412.3636  4d   -231.3789  4f    -29.3448
  49-  1s -67557.0876  2s -11652.9420  2p -10223.3425  3s  -2684.4033  3p  -2257.7276
       3d  -1761.8760  4s   -553.3682  4p   -412.3636  4d   -231.3789  4f    -29.3448
  50-  1s -67557.7063  2s -11653.5744  2p -10223.9751  3s  -2685.0247  3p  -2258.3490
       3d  -1762.4998  4s   -553.9694  4p   -412.9631  4d   -231.9761  4f    -29.9226
  51-  1s -67557.9720  2s -11653.8324  2p -10224.2334  3s  -2685.2810  3p  -2258.6052
       3d  -1762.7561  4s   -554.2201  4p   -413.2131  4d   -232.2253  4f    -30.1730
  52-  1s -67557.3672  2s -11653.2230  2p -10223.6237  3s  -2684.6801  3p  -2258.0045
       3d  -1762.1536  4s   -553.6366  4p   -412.6312  4d   -231.6456  4f    -29.6063
  53-  1s -67558.0459  2s -11653.9059  2p -10224.3070  3s  -2685.3522  3p  -2258.6764
       3d  -1762.8276  4s   -554.2860  4p   -413.2783  4d   -232.2897  4f    -30.2339
  54-  1s -67557.9720  2s -11653.8324  2p -10224.2334  3s  -2685.2810  3p  -2258.6052
       3d  -1762.7561  4s   -554.2201  4p   -413.2131  4d   -232.2253  4f    -30.1730
  55-  1s -67557.7063  2s -11653.5744  2p -10223.9751  3s  -2685.0247  3p  -2258.3490
       3d  -1762.4998  4s   -553.9694  4p   -412.9631  4d   -231.9761  4f    -29.9226
  56-  1s -67558.0459  2s -11653.9059  2p -10224.3070  3s  -2685.3522  3p  -2258.6764
       3d  -1762.8276  4s   -554.2860  4p   -413.2783  4d   -232.2897  4f    -30.2339
  57-  1s -80988.8425  2s -14342.3423  2p -12411.2410  3s  -3404.3560  3p  -2842.6054
       3d  -2245.1762  4s   -747.7638  4p   -562.2760  4d   -339.4284  4f    -91.0317
  58-  1s -80988.8425  2s -14342.3423  2p -12411.2410  3s  -3404.3560  3p  -2842.6054
       3d  -2245.1762  4s   -747.7638  4p   -562.2760  4d   -339.4284  4f    -91.0317
  59-  1s -80988.8884  2s -14342.3986  2p -12411.2973  3s  -3404.4102  3p  -2842.6596
       3d  -2245.2312  4s   -747.8163  4p   -562.3290  4d   -339.4822  4f    -91.0849
  60-  1s -80988.8884  2s -14342.3986  2p -12411.2973  3s  -3404.4102  3p  -2842.6596
       3d  -2245.2312  4s   -747.8163  4p   -562.3290  4d   -339.4822  4f    -91.0849
```

A level's depth is the highest filled level less its own energy:

| Site | Shell | Depth in r²SCAN (eV) | Depth in LAK (eV) |
| --- | --- | --- | --- |
| O1 | 1s | 517.799 | 518.479 |
| O2 | 1s | 517.804 | 518.523 |
| O3 | 1s | 518.271 | 518.955 |
| O4 | 1s | 518.076 | 518.752 |
| O5 | 1s | 518.602 | 519.233 |
| O6 | 1s | 518.043 | 518.725 |
| O7 | 1s | 517.713 | 518.381 |
| O8 | 1s | 518.524 | 519.140 |
| O9 | 1s | 518.174 | 518.843 |
| O10 | 1s | 518.124 | 518.800 |
| O11 | 1s | 517.556 | 518.276 |
| O12 | 1s | 518.312 | 518.975 |
| O13 | 1s | 518.659 | 519.276 |
| O14 | 1s | 518.703 | 519.338 |
| O15 | 1s | 518.316 | 519.001 |
| O16 | 1s | 518.581 | 519.273 |
| O17 | 1s | 518.139 | 518.822 |
| O18 | 1s | 517.907 | 518.586 |
| K1 | 2p | 285.349 | 288.468 |
| K2 | 2p | 285.320 | 288.420 |
| Rb1 | 3d | 107.818 | 110.904 |
| Rb2 | 3d | 107.484 | 110.590 |
| Ta1 | 4f | 30.499 | 33.641 |
| Ta2 | 4f | 30.805 | 33.957 |
| Ta3 | 4f | 30.238 | 33.380 |
| Ta4 | 4f | 30.806 | 33.958 |
| Ta5 | 4f | 31.053 | 34.208 |
| Ta6 | 4f | 31.115 | 34.269 |
| Au1 | 4f | 91.064 | 95.067 |
| Au2 | 4f | 91.118 | 95.120 |

Its holes are made in a supercell of 60 atoms, in which a hole's images lie at least 9.5 Å away. The electron leaves the cell, whose charge a uniform background cancels.

The charge's images are screened by the electrons' permittivity, which r²SCAN gives, for independent particles and at zero frequency, as:

```
  frequency dependent      REAL DIELECTRIC FUNCTION (independent particle, no local field effects) density-density
     E(ev)        X           Y           Z          XY          YZ          ZX
  --------------------------------------------------------------------------------------------------------------
    0.000000    4.323787    4.434776    4.321739    0.013394   -0.098821    0.006531
```

With it, Ewald's sum for a point charge in this supercell gives 0.475 eV, which the images have taken off the hole's energy and is added back.

A hole in O2's 1s shell, on a 2×2×2 mesh. The settings with the hole are below, and then the last cycles without it and with it.

```
ENCUT = 450
LREAL = Auto
NBANDS = 233
ISMEAR = 0
SIGMA = 0.03
METAGGA = R2SCAN
ICORELEVEL = 2
CLNT = 1
CLN = 1
CLL = 0
CLZ = 1
NELECT = 448.0

       N       E                     dE             d eps       ncg     rms          rms(c)
DAV:   8    -0.123722701375E+04   -0.73033E-04   -0.25821E-03  4208   0.121E-01    0.721E-02
DAV:   9    -0.123722699949E+04    0.14260E-04   -0.20108E-04  2784   0.408E-02
   1 F= -.12372270E+04 E0= -.12372270E+04  d E =-.153303E-21
the core state eigenenergies are
   1-  1s   -516.9109

       N       E                     dE             d eps       ncg     rms          rms(c)
DAV:  13    -0.136596851620E+04   -0.26494E-04   -0.10392E-03  4432   0.850E-02    0.670E-02
DAV:  14    -0.136596855314E+04   -0.36939E-04   -0.36413E-04  3536   0.560E-02
   1 F= -.13659686E+04 E0= -.13659686E+04  d E =-.433860E-25
```

VASP's list of core levels for the supercell without the hole has it at -516.9109 eV. So the hole adds (-1365.969) − (-1237.227) + (-516.911) + 0.475 = -645.177 eV to the level's depth.

A hole in O7's 1s shell, on a 2×2×2 mesh. The settings with the hole are below, and then the last cycles without it and with it.

```
ENCUT = 450
LREAL = Auto
NBANDS = 233
ISMEAR = 0
SIGMA = 0.03
METAGGA = R2SCAN
ICORELEVEL = 2
CLNT = 1
CLN = 1
CLL = 0
CLZ = 1
NELECT = 448.0

       N       E                     dE             d eps       ncg     rms          rms(c)
DAV:   8    -0.123721825105E+04   -0.11859E-03   -0.34911E-03  4368   0.143E-01    0.755E-02
DAV:   9    -0.123721823581E+04    0.15242E-04   -0.18925E-04  2640   0.426E-02
   1 F= -.12372182E+04 E0= -.12372182E+04  d E =-.309351E-16
the core state eigenenergies are
   1-  1s   -516.8205

       N       E                     dE             d eps       ncg     rms          rms(c)
DAV:  14    -0.136591545113E+04   -0.11577E-03   -0.10972E-03  4248   0.102E-01    0.723E-02
DAV:  15    -0.136591541742E+04    0.33710E-04   -0.22115E-04  3032   0.638E-02
   1 F= -.13659154E+04 E0= -.13659154E+04  d E =-.262285E-30
```

VASP's list of core levels for the supercell without the hole has it at -516.8205 eV. So the hole adds (-1365.915) − (-1237.218) + (-516.821) + 0.475 = -645.043 eV to the level's depth.

A hole in O8's 1s shell, on a 2×2×2 mesh. The settings with the hole are below, and then the last cycles without it and with it.

```
ENCUT = 450
LREAL = Auto
NBANDS = 233
ISMEAR = 0
SIGMA = 0.03
METAGGA = R2SCAN
ICORELEVEL = 2
CLNT = 1
CLN = 1
CLL = 0
CLZ = 1
NELECT = 448.0

       N       E                     dE             d eps       ncg     rms          rms(c)
DAV:   8    -0.123720896304E+04   -0.12863E-03   -0.26433E-03  4320   0.124E-01    0.800E-02
DAV:   9    -0.123720892461E+04    0.38422E-04   -0.23305E-04  2824   0.423E-02
   1 F= -.12372089E+04 E0= -.12372089E+04  d E =-.101152E-22
the core state eigenenergies are
   1-  1s   -517.6447

       N       E                     dE             d eps       ncg     rms          rms(c)
DAV:  15    -0.136532163518E+04    0.56611E-04   -0.60345E-04  3888   0.657E-02    0.276E-02
DAV:  16    -0.136532164150E+04   -0.63164E-05   -0.51183E-05  2088   0.235E-02
   1 F= -.13653216E+04 E0= -.13653216E+04  d E =-.494979E-19
```

VASP's list of core levels for the supercell without the hole has it at -517.6447 eV. So the hole adds (-1365.322) − (-1237.209) + (-517.645) + 0.475 = -645.282 eV to the level's depth.

A hole in O10's 1s shell, on a 2×2×2 mesh. The settings with the hole are below, and then the last cycles without it and with it.

```
ENCUT = 450
LREAL = Auto
NBANDS = 233
ISMEAR = 0
SIGMA = 0.03
METAGGA = R2SCAN
ICORELEVEL = 2
CLNT = 1
CLN = 1
CLL = 0
CLZ = 1
NELECT = 448.0

       N       E                     dE             d eps       ncg     rms          rms(c)
DAV:   8    -0.123721221827E+04   -0.13904E-03   -0.38000E-03  4440   0.151E-01    0.779E-02
DAV:   9    -0.123721218931E+04    0.28961E-04   -0.19004E-04  2640   0.416E-02
   1 F= -.12372122E+04 E0= -.12372122E+04  d E =-.496610E-21
the core state eigenenergies are
   1-  1s   -517.2442

       N       E                     dE             d eps       ncg     rms          rms(c)
DAV:  14    -0.136554626749E+04    0.35627E-04   -0.64767E-04  4440   0.802E-02    0.394E-02
DAV:  15    -0.136554625826E+04    0.92347E-05   -0.10460E-04  2336   0.302E-02
   1 F= -.13655463E+04 E0= -.13655463E+04  d E =-.280417E-15
```

VASP's list of core levels for the supercell without the hole has it at -517.2442 eV. So the hole adds (-1365.546) − (-1237.212) + (-517.244) + 0.475 = -645.103 eV to the level's depth.

A hole in O11's 1s shell, on a 2×2×2 mesh. The settings with the hole are below, and then the last cycles without it and with it.

```
ENCUT = 450
LREAL = Auto
NBANDS = 233
ISMEAR = 0
SIGMA = 0.03
METAGGA = R2SCAN
ICORELEVEL = 2
CLNT = 1
CLN = 1
CLL = 0
CLZ = 1
NELECT = 448.0

       N       E                     dE             d eps       ncg     rms          rms(c)
DAV:   8    -0.123722902888E+04   -0.79507E-04   -0.25740E-03  4336   0.121E-01    0.747E-02
DAV:   9    -0.123722900158E+04    0.27308E-04   -0.19553E-04  2680   0.411E-02
   1 F= -.12372290E+04 E0= -.12372290E+04  d E =-.675944E-25
the core state eigenenergies are
   1-  1s   -516.6673

       N       E                     dE             d eps       ncg     rms          rms(c)
DAV:  14    -0.136618566107E+04    0.32875E-05   -0.65809E-04  3808   0.683E-02    0.351E-02
DAV:  15    -0.136618568974E+04   -0.28670E-04   -0.97349E-05  2272   0.399E-02
   1 F= -.13661857E+04 E0= -.13661857E+04  d E =-.422547E-26
```

VASP's list of core levels for the supercell without the hole has it at -516.6673 eV. So the hole adds (-1366.186) − (-1237.229) + (-516.667) + 0.475 = -645.149 eV to the level's depth.

A hole in O12's 1s shell, on a 2×2×2 mesh. The settings with the hole are below, and then the last cycles without it and with it.

```
ENCUT = 450
LREAL = Auto
NBANDS = 233
ISMEAR = 0
SIGMA = 0.03
METAGGA = R2SCAN
ICORELEVEL = 2
CLNT = 1
CLN = 1
CLL = 0
CLZ = 1
NELECT = 448.0

       N       E                     dE             d eps       ncg     rms          rms(c)
DAV:   8    -0.123721667927E+04   -0.79825E-04   -0.37764E-03  4256   0.141E-01    0.783E-02
DAV:   9    -0.123721666829E+04    0.10983E-04   -0.20366E-04  2800   0.471E-02
   1 F= -.12372167E+04 E0= -.12372167E+04  d E =-.105432E-23
the core state eigenenergies are
   1-  1s   -517.4254

       N       E                     dE             d eps       ncg     rms          rms(c)
DAV:  14    -0.136536849973E+04    0.37531E-04   -0.61547E-04  3528   0.631E-02    0.774E-02
DAV:  15    -0.136536844509E+04    0.54640E-04   -0.28978E-04  3048   0.545E-02
   1 F= -.13653684E+04 E0= -.13653684E+04  d E =-.624176E-29
```

VASP's list of core levels for the supercell without the hole has it at -517.4254 eV. So the hole adds (-1365.368) − (-1237.217) + (-517.425) + 0.475 = -645.102 eV to the level's depth.

A hole in O13's 1s shell, on a 2×2×2 mesh. The settings with the hole are below, and then the last cycles without it and with it.

```
ENCUT = 450
LREAL = Auto
NBANDS = 233
ISMEAR = 0
SIGMA = 0.03
METAGGA = R2SCAN
ICORELEVEL = 2
CLNT = 1
CLN = 1
CLL = 0
CLZ = 1
NELECT = 448.0

       N       E                     dE             d eps       ncg     rms          rms(c)
DAV:   8    -0.123720905835E+04   -0.49629E-06   -0.36948E-03  4120   0.138E-01    0.698E-02
DAV:   9    -0.123720906885E+04   -0.10501E-04   -0.24280E-04  3056   0.498E-02
   1 F= -.12372091E+04 E0= -.12372091E+04  d E =-.895764E-20
the core state eigenenergies are
   1-  1s   -517.7827

       N       E                     dE             d eps       ncg     rms          rms(c)
DAV:  14    -0.136508387277E+04    0.12152E-03   -0.82984E-04  4000   0.938E-02    0.618E-02
DAV:  15    -0.136508382975E+04    0.43019E-04   -0.35614E-04  3600   0.665E-02
   1 F= -.13650838E+04 E0= -.13650838E+04  d E =-.423258E-27
```

VASP's list of core levels for the supercell without the hole has it at -517.7827 eV. So the hole adds (-1365.084) − (-1237.209) + (-517.783) + 0.475 = -645.182 eV to the level's depth.

A hole in O14's 1s shell, on a 2×2×2 mesh. The settings with the hole are below, and then the last cycles without it and with it.

```
ENCUT = 450
LREAL = Auto
NBANDS = 233
ISMEAR = 0
SIGMA = 0.03
METAGGA = R2SCAN
ICORELEVEL = 2
CLNT = 1
CLN = 1
CLL = 0
CLZ = 1
NELECT = 448.0

       N       E                     dE             d eps       ncg     rms          rms(c)
DAV:   8    -0.123721478115E+04   -0.32362E-04   -0.26397E-03  4048   0.130E-01    0.771E-02
DAV:   9    -0.123721475906E+04    0.22087E-04   -0.45709E-04  3800   0.578E-02
   1 F= -.12372148E+04 E0= -.12372148E+04  d E =-.615112E-22
the core state eigenenergies are
   1-  1s   -517.8077

       N       E                     dE             d eps       ncg     rms          rms(c)
DAV:  14    -0.136514760319E+04    0.87722E-04   -0.58523E-04  3680   0.709E-02    0.577E-02
DAV:  15    -0.136514758280E+04    0.20391E-04   -0.18547E-04  2672   0.537E-02
   1 F= -.13651476E+04 E0= -.13651476E+04  d E =-.719909E-24
```

VASP's list of core levels for the supercell without the hole has it at -517.8077 eV. So the hole adds (-1365.148) − (-1237.215) + (-517.808) + 0.475 = -645.265 eV to the level's depth.

A hole in K1's 2p shell, on a 2×2×2 mesh. The settings with the hole are below, and then the last cycles without it and with it.

```
ENCUT = 450
LREAL = Auto
NBANDS = 234
ISMEAR = 0
SIGMA = 0.03
NELECT = 450.0
METAGGA = R2SCAN
ICORELEVEL = 2
CLNT = 2
CLN = 2
CLL = 1
CLZ = 1

       N       E                     dE             d eps       ncg     rms          rms(c)
DAV:   8    -0.123977218225E+04   -0.13805E-03   -0.29066E-03  4960   0.145E-01    0.871E-02
DAV:   9    -0.123977214008E+04    0.42163E-04   -0.33441E-04  3280   0.502E-02
   1 F= -.12397721E+04 E0= -.12397721E+04  d E =-.788608E-17
the core state eigenenergies are
  37-  1s  -3552.6865  2s   -357.2054  2p   -284.1579

       N       E                     dE             d eps       ncg     rms          rms(c)
DAV:  14    -0.137881240988E+04    0.75103E-04   -0.19571E-03  4848   0.148E-01    0.772E-02
DAV:  15    -0.137881242530E+04   -0.15417E-04   -0.54404E-04  3808   0.632E-02
   1 F= -.13788124E+04 E0= -.13788124E+04  d E =-.396645E-27
```

VASP's list of core levels for the supercell without the hole has it at -284.1579 eV. So the hole adds (-1378.812) − (-1239.772) + (-284.158) + 0.475 = -422.723 eV to the level's depth.

A hole in K2's 2p shell, on a 2×2×2 mesh. The settings with the hole are below, and then the last cycles without it and with it.

```
ENCUT = 450
LREAL = Auto
NBANDS = 234
ISMEAR = 0
SIGMA = 0.03
NELECT = 450.0
METAGGA = R2SCAN
ICORELEVEL = 2
CLNT = 2
CLN = 2
CLL = 1
CLZ = 1

       N       E                     dE             d eps       ncg     rms          rms(c)
DAV:   8    -0.123979682154E+04   -0.20935E-03   -0.39232E-03  4992   0.163E-01    0.901E-02
DAV:   9    -0.123979678658E+04    0.34953E-04   -0.25894E-04  3352   0.482E-02
   1 F= -.12397968E+04 E0= -.12397968E+04  d E =-.962680E-24
the core state eigenenergies are
  37-  1s  -3552.6518  2s   -357.1746  2p   -284.1266

       N       E                     dE             d eps       ncg     rms          rms(c)
DAV:  14    -0.137888518323E+04    0.15548E-03   -0.17776E-03  5200   0.113E-01    0.154E-01
DAV:  15    -0.137888515455E+04    0.28682E-04   -0.77978E-05  2240   0.309E-02
   1 F= -.13788852E+04 E0= -.13788852E+04  d E =-.540006E-26
```

VASP's list of core levels for the supercell without the hole has it at -284.1266 eV. So the hole adds (-1378.885) − (-1239.797) + (-284.127) + 0.475 = -422.740 eV to the level's depth.

A hole in Rb1's 3d shell, on a 2×2×2 mesh. The settings with the hole are below, and then the last cycles without it and with it.

```
ENCUT = 450
LREAL = Auto
NBANDS = 234
ISMEAR = 0
SIGMA = 0.03
NELECT = 450.0
METAGGA = R2SCAN
ICORELEVEL = 2
CLNT = 3
CLN = 3
CLL = 2
CLZ = 1

       N       E                     dE             d eps       ncg     rms          rms(c)
DAV:   9    -0.123955597889E+04    0.67271E-04   -0.13088E-04  2400   0.350E-02    0.462E-02
DAV:  10    -0.123955594372E+04    0.35170E-04   -0.41408E-04  3224   0.559E-02
   1 F= -.12395559E+04 E0= -.12395559E+04  d E =-.183594E-11
the core state eigenenergies are
  41-  1s -15107.1325  2s  -2029.2095  2p  -1802.8974  3s   -303.0941  3p   -229.2294
       3d   -106.6503

       N       E                     dE             d eps       ncg     rms          rms(c)
DAV:  15    -0.134333921628E+04    0.68540E-04   -0.14331E-04  2640   0.375E-02    0.750E-02
DAV:  16    -0.134333921753E+04   -0.12522E-05   -0.28365E-04  3272   0.404E-02
   1 F= -.13433392E+04 E0= -.13433392E+04  d E =-.441480E-24
```

VASP's list of core levels for the supercell without the hole has it at -106.6503 eV. So the hole adds (-1343.339) − (-1239.556) + (-106.650) + 0.475 = -209.959 eV to the level's depth.

A hole in Rb2's 3d shell, on a 2×2×2 mesh. The settings with the hole are below, and then the last cycles without it and with it.

```
ENCUT = 450
LREAL = Auto
NBANDS = 234
ISMEAR = 0
SIGMA = 0.03
NELECT = 450.0
METAGGA = R2SCAN
ICORELEVEL = 2
CLNT = 3
CLN = 3
CLL = 2
CLZ = 1

       N       E                     dE             d eps       ncg     rms          rms(c)
DAV:   8    -0.123956707834E+04    0.11694E-03   -0.68695E-04  4368   0.782E-02    0.976E-02
DAV:   9    -0.123956704032E+04    0.38014E-04   -0.59427E-04  3480   0.638E-02
   1 F= -.12395670E+04 E0= -.12395670E+04  d E =-.534068E-15
the core state eigenenergies are
  41-  1s -15106.7905  2s  -2028.8690  2p  -1802.5566  3s   -302.7569  3p   -228.8922
       3d   -106.3132

       N       E                     dE             d eps       ncg     rms          rms(c)
DAV:  13    -0.134373245672E+04    0.57475E-04   -0.69949E-04  3992   0.942E-02    0.286E-01
DAV:  14    -0.134373246784E+04   -0.11127E-04   -0.23344E-04  2728   0.406E-02
   1 F= -.13437325E+04 E0= -.13437325E+04  d E =-.105737E-16
```

VASP's list of core levels for the supercell without the hole has it at -106.3132 eV. So the hole adds (-1343.732) − (-1239.567) + (-106.313) + 0.475 = -210.004 eV to the level's depth.

A hole in Ta2's 4f shell, on a 2×2×2 mesh. The settings with the hole are below, and then the last cycles without it and with it.

```
ENCUT = 450
LREAL = Auto
NBANDS = 234
ISMEAR = 0
SIGMA = 0.03
NELECT = 450.0
METAGGA = R2SCAN
ICORELEVEL = 2
CLNT = 4
CLN = 4
CLL = 3
CLZ = 1

       N       E                     dE             d eps       ncg     rms          rms(c)
DAV:   8    -0.123983351158E+04    0.14719E-04   -0.25340E-03  3648   0.127E-01    0.707E-02
DAV:   9    -0.123983348999E+04    0.21594E-04   -0.20153E-04  2776   0.434E-02
   1 F= -.12398335E+04 E0= -.12398335E+04  d E =-.237537E-35
the core state eigenenergies are
  45-  1s -67528.1070  2s -11636.6207  2p -10205.2095  3s  -2679.2802  3p  -2252.1421
       3d  -1755.0146  4s   -552.6761  4p   -411.6982  4d   -230.7610  4f    -29.7102

       N       E                     dE             d eps       ncg     rms          rms(c)
DAV:  43    -0.143337666019E+04    0.13629E-03   -0.55502E-04  2736   0.488E-02    0.115E+00
DAV:  44    -0.143337661866E+04    0.41537E-04   -0.44157E-04  2708   0.424E-02
   1 F= -.14333766E+04 E0= -.14333766E+04  d E =-.946882E-56
```

VASP's list of core levels for the supercell without the hole has it at -29.7102 eV. So the hole adds (-1433.377) − (-1239.833) + (-29.710) + 0.475 = -222.778 eV to the level's depth.

The hole in Ta3 gave nothing, since the electrons didn't settle.

A hole in Ta6's 4f shell, on a 2×2×2 mesh. The settings with the hole are below, and then the last cycles without it and with it.

```
ENCUT = 450
LREAL = Auto
NBANDS = 234
ISMEAR = 0
SIGMA = 0.03
NELECT = 450.0
METAGGA = R2SCAN
ICORELEVEL = 2
CLNT = 4
CLN = 4
CLL = 3
CLZ = 1

       N       E                     dE             d eps       ncg     rms          rms(c)
DAV:   8    -0.123983087171E+04    0.22396E-04   -0.66629E-04  3520   0.711E-02    0.143E-01
DAV:   9    -0.123983085989E+04    0.11816E-04   -0.37798E-04  3376   0.542E-02
   1 F= -.12398309E+04 E0= -.12398309E+04  d E =-.701495E-35
the core state eigenenergies are
  45-  1s -67528.4816  2s -11636.9907  2p -10205.5802  3s  -2679.6368  3p  -2252.4986
       3d  -1755.3733  4s   -553.0020  4p   -412.0207  4d   -231.0797  4f    -30.0151

       N       E                     dE             d eps       ncg     rms          rms(c)
DAV:  53    -0.143314223932E+04   -0.11787E-03   -0.12555E-02  3560   0.260E-01    0.889E-01
DAV:  54    -0.143314218192E+04    0.57397E-04   -0.17170E-04  2496   0.279E-02
   1 F= -.14331422E+04 E0= -.14331422E+04  d E =-.273185E-32
```

VASP's list of core levels for the supercell without the hole has it at -30.0151 eV. So the hole adds (-1433.142) − (-1239.831) + (-30.015) + 0.475 = -222.851 eV to the level's depth.

A hole in Au1's 4f shell, on a 2×2×2 mesh. The settings with the hole are below, and then the last cycles without it and with it.

```
ENCUT = 450
LREAL = Auto
NBANDS = 237
ISMEAR = 0
SIGMA = 0.03
NELECT = 456.0
METAGGA = R2SCAN
ICORELEVEL = 2
CLNT = 5
CLN = 4
CLL = 3
CLZ = 1

       N       E                     dE             d eps       ncg     rms          rms(c)
DAV:   7    -0.123651897188E+04   -0.54114E-04   -0.19818E-03  4913   0.159E-01    0.857E-02
DAV:   8    -0.123651897635E+04   -0.44738E-05   -0.14496E-04  2686   0.458E-02
   1 F= -.12365190E+04 E0= -.12365190E+04  d E =-.170881E-70
the core state eigenenergies are
  57-  1s -80957.7617  2s -14323.8010  2p -12390.6172  3s  -3397.7050  3p  -2835.4071
       3d  -2236.6548  4s   -746.1629  4p   -560.7340  4d   -337.8432  4f    -90.0869

       N       E                     dE             d eps       ncg     rms          rms(c)
DAV:  13    -0.160356967166E+04   -0.85703E-05   -0.72012E-04  4632   0.930E-02    0.824E-02
DAV:  14    -0.160356963619E+04    0.35468E-04   -0.41562E-04  4008   0.650E-02
   1 F= -.16035696E+04 E0= -.16035696E+04  d E =-.409035E-12
```

VASP's list of core levels for the supercell without the hole has it at -90.0869 eV. So the hole adds (-1603.570) − (-1236.519) + (-90.087) + 0.475 = -456.663 eV to the level's depth.

A hole in Au2's 4f shell, on a 2×2×2 mesh. The settings with the hole are below, and then the last cycles without it and with it.

```
ENCUT = 450
LREAL = Auto
NBANDS = 237
ISMEAR = 0
SIGMA = 0.03
NELECT = 456.0
METAGGA = R2SCAN
ICORELEVEL = 2
CLNT = 5
CLN = 4
CLL = 3
CLZ = 1

       N       E                     dE             d eps       ncg     rms          rms(c)
DAV:   7    -0.123651830151E+04   -0.19895E-04   -0.14859E-03  5057   0.129E-01    0.797E-02
DAV:   8    -0.123651829064E+04    0.10870E-04   -0.25981E-04  3456   0.607E-02
   1 F= -.12365183E+04 E0= -.12365183E+04  d E =-.503203E-62
the core state eigenenergies are
  57-  1s -80957.8030  2s -14323.8520  2p -12390.6681  3s  -3397.7558  3p  -2835.4579
       3d  -2236.7061  4s   -746.2147  4p   -560.7861  4d   -337.8960  4f    -90.1396

       N       E                     dE             d eps       ncg     rms          rms(c)
DAV:  13    -0.160345646782E+04   -0.55283E-04   -0.30808E-03  4868   0.186E-01    0.416E-01
DAV:  14    -0.160345651996E+04   -0.52132E-04   -0.23547E-04  3160   0.551E-02
   1 F= -.16034565E+04 E0= -.16034565E+04  d E =-.385384E-95
```

VASP's list of core levels for the supercell without the hole has it at -90.1396 eV. So the hole adds (-1603.457) − (-1236.518) + (-90.140) + 0.475 = -456.603 eV to the level's depth.

| Site | Depth (eV) | Hole taken from | What it adds (eV) | Sum (eV) |
| --- | --- | --- | --- | --- |
| O1 | 517.799 | O10 | -645.103 | -127.304 |
| O2 | 517.804 | O2 | -645.177 | -127.373 |
| O3 | 518.271 | O10 | -645.103 | -126.832 |
| O4 | 518.076 | O10 | -645.103 | -127.027 |
| O5 | 518.602 | O13 | -645.182 | -126.580 |
| O6 | 518.043 | O10 | -645.103 | -127.060 |
| O7 | 517.713 | O7 | -645.043 | -127.329 |
| O8 | 518.524 | O8 | -645.282 | -126.759 |
| O9 | 518.174 | O10 | -645.103 | -126.930 |
| O10 | 518.124 | O10 | -645.103 | -126.979 |
| O11 | 517.556 | O11 | -645.149 | -127.593 |
| O12 | 518.312 | O12 | -645.102 | -126.790 |
| O13 | 518.659 | O13 | -645.182 | -126.523 |
| O14 | 518.703 | O14 | -645.265 | -126.563 |
| O15 | 518.316 | O10 | -645.103 | -126.787 |
| O16 | 518.581 | O10 | -645.103 | -126.522 |
| O17 | 518.139 | O10 | -645.103 | -126.964 |
| O18 | 517.907 | O2 | -645.177 | -127.271 |
| K1 | 285.349 | K1 | -422.723 | -137.374 |
| K2 | 285.320 | K2 | -422.740 | -137.420 |
| Rb1 | 107.818 | Rb1 | -209.959 | -102.141 |
| Rb2 | 107.484 | Rb2 | -210.004 | -102.520 |
| Ta1 | 30.499 | Ta2 | -222.778 | -192.280 |
| Ta2 | 30.805 | Ta2 | -222.778 | -191.973 |
| Ta3 | 30.238 | Ta2 | -222.778 | -192.541 |
| Ta4 | 30.806 | Ta2 | -222.778 | -191.972 |
| Ta5 | 31.053 | Ta6 | -222.851 | -191.798 |
| Ta6 | 31.115 | Ta6 | -222.851 | -191.737 |
| Au1 | 91.064 | Au1 | -456.663 | -365.599 |
| Au2 | 91.118 | Au2 | -456.603 | -365.485 |

### KRbTa3AuO9, polymorph F1, ordering F1-8

Within 0.02 Å its space group is P1, and its cell of 60 atoms has these vectors in Å, which fix x, y and z: a₁ = (9.4836, -0.0237, 0.0092); a₂ = (-4.6877, 8.7719, -0.0091); a₃ = (0.0020, -2.7340, 11.2745). Each atom's number in VASP's tables for this cell (a supercell has its own), its site and its fractional coordinates are:

(This output is printed above, under “Field gradients at the nuclei of KRbTa3AuO9, polymorph F1”.)

(This table is printed above, under “NMR shieldings of KRbTa3AuO9, polymorph F1”.)

The ground state in r²SCAN, on a 3×3×2 mesh, where the highest filled level is at 3.8580 and the lowest empty one at 6.3072 eV. Its core levels, by atom, are:

```
       N       E                     dE             d eps       ncg     rms          rms(c)
DAV:  11    -0.128567175870E+04    0.15745E-05   -0.41599E-05  6148   0.332E-02
   1 F= -.12856718E+04 E0= -.12856718E+04  d E =-.219131E-59

the core state eigenenergies are
   1-  1s   -513.9192
   2-  1s   -513.9521
   3-  1s   -514.3963
   4-  1s   -514.2120
   5-  1s   -514.7641
   6-  1s   -514.1514
   7-  1s   -513.8477
   8-  1s   -514.6543
   9-  1s   -514.2894
  10-  1s   -514.2711
  11-  1s   -513.6946
  12-  1s   -514.4584
  13-  1s   -514.4496
  14-  1s   -513.7318
  15-  1s   -514.3104
  16-  1s   -514.2533
  17-  1s   -513.8595
  18-  1s   -514.6845
  19-  1s   -514.7181
  20-  1s   -514.1540
  21-  1s   -514.3981
  22-  1s   -514.2039
  23-  1s   -513.8744
  24-  1s   -513.9208
  25-  1s   -514.7667
  26-  1s   -514.8242
  27-  1s   -514.4223
  28-  1s   -514.7163
  29-  1s   -514.2833
  30-  1s   -514.0277
  31-  1s   -514.2678
  32-  1s   -514.0267
  33-  1s   -514.4566
  34-  1s   -514.7163
  35-  1s   -514.8500
  36-  1s   -514.8033
  37-  1s  -3550.0911  2s   -354.6008  2p   -281.5542
  38-  1s  -3550.0953  2s   -354.6023  2p   -281.5560
  39-  1s  -3549.9892  2s   -354.5050  2p   -281.4578
  40-  1s  -3550.0016  2s   -354.5175  2p   -281.4702
  41-  1s -15104.4617  2s  -2026.5383  2p  -1800.2262  3s   -300.4218  3p   -226.5570
       3d   -103.9780
  42-  1s -15104.0764  2s  -2026.1569  2p  -1799.8442  3s   -300.0484  3p   -226.1839
       3d   -103.6050
  43-  1s -15104.4472  2s  -2026.5246  2p  -1800.2124  3s   -300.4096  3p   -226.5449
       3d   -103.9660
  44-  1s -15103.9615  2s  -2026.0465  2p  -1799.7332  3s   -299.9470  3p   -226.0826
       3d   -103.5040
  45-  1s -67525.0243  2s -11633.5349  2p -10202.1235  3s  -2676.1981  3p  -2249.0600
       3d  -1751.9318  4s   -549.5950  4p   -408.6168  4d   -227.6791  4f    -26.6313
  46-  1s -67525.3256  2s -11633.8430  2p -10202.4314  3s  -2676.5071  3p  -2249.3691
       3d  -1752.2411  4s   -549.9084  4p   -408.9309  4d   -227.9944  4f    -26.9468
  47-  1s -67525.2841  2s -11633.8028  2p -10202.3910  3s  -2676.4692  3p  -2249.3311
       3d  -1752.2028  4s   -549.8757  4p   -408.8988  4d   -227.9629  4f    -26.9175
  48-  1s -67524.7718  2s -11633.2818  2p -10201.8703  3s  -2675.9488  3p  -2248.8107
       3d  -1751.6819  4s   -549.3533  4p   -408.3758  4d   -227.4388  4f    -26.3948
  49-  1s -67524.7900  2s -11633.2986  2p -10201.8871  3s  -2675.9640  3p  -2248.8259
       3d  -1751.6972  4s   -549.3647  4p   -408.3868  4d   -227.4493  4f    -26.4039
  50-  1s -67525.3031  2s -11633.8261  2p -10202.4146  3s  -2676.4840  3p  -2249.3459
       3d  -1752.2193  4s   -549.8737  4p   -408.8953  4d   -227.9579  4f    -26.9033
  51-  1s -67525.6114  2s -11634.1269  2p -10202.7157  3s  -2676.7820  3p  -2249.6439
       3d  -1752.5173  4s   -550.1631  4p   -409.1835  4d   -228.2445  4f    -27.1877
  52-  1s -67524.9484  2s -11633.4611  2p -10202.0495  3s  -2676.1285  3p  -2248.9905
       3d  -1751.8617  4s   -549.5350  4p   -408.5579  4d   -227.6214  4f    -26.5777
  53-  1s -67525.6757  2s -11634.1900  2p -10202.7790  3s  -2676.8424  3p  -2249.7042
       3d  -1752.5782  4s   -550.2171  4p   -409.2368  4d   -228.2970  4f    -27.2374
  54-  1s -67525.6175  2s -11634.1324  2p -10202.7213  3s  -2676.7871  3p  -2249.6489
       3d  -1752.5225  4s   -550.1672  4p   -409.1874  4d   -228.2483  4f    -27.1911
  55-  1s -67525.3568  2s -11633.8781  2p -10202.4668  3s  -2676.5336  3p  -2249.3954
       3d  -1752.2692  4s   -549.9176  4p   -408.9386  4d   -228.0005  4f    -26.9435
  56-  1s -67525.7051  2s -11634.2194  2p -10202.8084  3s  -2676.8716  3p  -2249.7335
       3d  -1752.6074  4s   -550.2460  4p   -409.2656  4d   -228.3258  4f    -27.2659
  57-  1s -80954.8777  2s -14320.9147  2p -12387.7308  3s  -3394.8215  3p  -2832.5237
       3d  -2233.7707  4s   -743.2840  4p   -557.8555  4d   -334.9651  4f    -87.2098
  58-  1s -80954.8827  2s -14320.9215  2p -12387.7375  3s  -3394.8281  3p  -2832.5303
       3d  -2233.7775  4s   -743.2906  4p   -557.8621  4d   -334.9718  4f    -87.2165
  59-  1s -80954.9177  2s -14320.9659  2p -12387.7819  3s  -3394.8721  3p  -2832.5742
       3d  -2233.8220  4s   -743.3349  4p   -557.9068  4d   -335.0171  4f    -87.2617
  60-  1s -80954.9148  2s -14320.9627  2p -12387.7786  3s  -3394.8697  3p  -2832.5719
       3d  -2233.8195  4s   -743.3338  4p   -557.9059  4d   -335.0162  4f    -87.2610
```

The ground state in LAK, on a 3×3×2 mesh, where the highest filled level is at 4.0023 and the lowest empty one at 6.6343 eV. Its core levels, by atom, are:

```
       N       E                     dE             d eps       ncg     rms          rms(c)
DAV:  37     0.500573930863E+03    0.14071E-04   -0.43278E-05  4624   0.342E-02
   1 F= 0.50057393E+03 E0= 0.50057393E+03  d E =-.890444E-19

the core state eigenenergies are
   1-  1s   -514.4550
   2-  1s   -514.5321
   3-  1s   -514.9417
   4-  1s   -514.7486
   5-  1s   -515.2544
   6-  1s   -514.6835
   7-  1s   -514.3710
   8-  1s   -515.1295
   9-  1s   -514.8140
  10-  1s   -514.8044
  11-  1s   -514.2693
  12-  1s   -514.9809
  13-  1s   -514.9760
  14-  1s   -514.3102
  15-  1s   -514.8343
  16-  1s   -514.7840
  17-  1s   -514.3836
  18-  1s   -515.1686
  19-  1s   -515.2041
  20-  1s   -514.6842
  21-  1s   -514.9401
  22-  1s   -514.7380
  23-  1s   -514.4443
  24-  1s   -514.4550
  25-  1s   -515.2424
  26-  1s   -515.3147
  27-  1s   -514.9604
  28-  1s   -515.2639
  29-  1s   -514.8244
  30-  1s   -514.5680
  31-  1s   -514.8085
  32-  1s   -514.5673
  33-  1s   -514.9968
  34-  1s   -515.2657
  35-  1s   -515.3372
  36-  1s   -515.2782
  37-  1s  -3556.0706  2s   -357.5349  2p   -284.5307
  38-  1s  -3556.0692  2s   -357.5307  2p   -284.5268
  39-  1s  -3555.9463  2s   -357.4171  2p   -284.4123
  40-  1s  -3555.9589  2s   -357.4298  2p   -284.4250
  41-  1s -15120.2357  2s  -2034.6931  2p  -1809.2654  3s   -304.1663  3p   -230.0625
       3d   -106.9241
  42-  1s -15119.8597  2s  -2034.3228  2p  -1808.8943  3s   -303.8073  3p   -229.7037
       3d   -106.5656
  43-  1s -15120.2191  2s  -2034.6775  2p  -1809.2497  3s   -304.1529  3p   -230.0490
       3d   -106.9107
  44-  1s -15119.7324  2s  -2034.2015  2p  -1808.7722  3s   -303.6977  3p   -229.5943
       3d   -106.4565
  45-  1s -67557.3983  2s -11653.2531  2p -10223.6539  3s  -2684.7092  3p  -2258.0336
       3d  -1762.1828  4s   -553.6636  4p   -412.6580  4d   -231.6721  4f    -29.6320
  46-  1s -67557.7045  2s -11653.5672  2p -10223.9677  3s  -2685.0255  3p  -2258.3498
       3d  -1762.4991  4s   -553.9863  4p   -412.9816  4d   -231.9966  4f    -29.9554
  47-  1s -67557.6624  2s -11653.5265  2p -10223.9268  3s  -2684.9872  3p  -2258.3115
       3d  -1762.4604  4s   -553.9533  4p   -412.9492  4d   -231.9650  4f    -29.9263
  48-  1s -67557.1460  2s -11653.0000  2p -10223.4006  3s  -2684.4598  3p  -2257.7841
       3d  -1761.9327  4s   -553.4216  4p   -412.4167  4d   -231.4316  4f    -29.3957
  49-  1s -67557.1644  2s -11653.0168  2p -10223.4175  3s  -2684.4749  3p  -2257.7992
       3d  -1761.9480  4s   -553.4327  4p   -412.4274  4d   -231.4418  4f    -29.4046
  50-  1s -67557.6812  2s -11653.5507  2p -10223.9513  3s  -2685.0032  3p  -2258.3275
       3d  -1762.4781  4s   -553.9529  4p   -412.9472  4d   -231.9610  4f    -29.9095
  51-  1s -67557.9943  2s -11653.8555  2p -10224.2564  3s  -2685.3045  3p  -2258.6288
       3d  -1762.7795  4s   -554.2450  4p   -413.2381  4d   -232.2505  4f    -30.1985
  52-  1s -67557.3185  2s -11653.1756  2p -10223.5761  3s  -2684.6361  3p  -2257.9604
       3d  -1762.1090  4s   -553.6003  4p   -412.5958  4d   -231.6112  4f    -29.5756
  53-  1s -67558.0588  2s -11653.9187  2p -10224.3198  3s  -2685.3650  3p  -2258.6892
       3d  -1762.8404  4s   -554.2989  4p   -413.2912  4d   -232.3026  4f    -30.2469
  54-  1s -67558.0015  2s -11653.8621  2p -10224.2631  3s  -2685.3107  3p  -2258.6350
       3d  -1762.7858  4s   -554.2501  4p   -413.2430  4d   -232.2553  4f    -30.2029
  55-  1s -67557.7367  2s -11653.6046  2p -10224.0053  3s  -2685.0545  3p  -2258.3787
       3d  -1762.5296  4s   -553.9984  4p   -412.9920  4d   -232.0050  4f    -29.9510
  56-  1s -67558.0899  2s -11653.9498  2p -10224.3509  3s  -2685.3958  3p  -2258.7200
       3d  -1762.8712  4s   -554.3293  4p   -413.3216  4d   -232.3329  4f    -30.2769
  57-  1s -80988.8793  2s -14342.3779  2p -12411.2766  3s  -3404.3914  3p  -2842.6408
       3d  -2245.2116  4s   -747.7989  4p   -562.3110  4d   -339.4633  4f    -91.0665
  58-  1s -80988.8859  2s -14342.3862  2p -12411.2850  3s  -3404.3995  3p  -2842.6489
       3d  -2245.2199  4s   -747.8069  4p   -562.3190  4d   -339.4714  4f    -91.0746
  59-  1s -80988.9231  2s -14342.4337  2p -12411.3323  3s  -3404.4449  3p  -2842.6942
       3d  -2245.2659  4s   -747.8504  4p   -562.3631  4d   -339.5162  4f    -91.1189
  60-  1s -80988.9176  2s -14342.4279  2p -12411.3265  3s  -3404.4400  3p  -2842.6893
       3d  -2245.2609  4s   -747.8469  4p   -562.3597  4d   -339.5129  4f    -91.1158
```

A level's depth is the highest filled level less its own energy:

| Site | Shell | Depth in r²SCAN (eV) | Depth in LAK (eV) |
| --- | --- | --- | --- |
| O1 | 1s | 517.777 | 518.457 |
| O2 | 1s | 517.810 | 518.534 |
| O3 | 1s | 518.254 | 518.944 |
| O4 | 1s | 518.070 | 518.751 |
| O5 | 1s | 518.622 | 519.257 |
| O6 | 1s | 518.009 | 518.686 |
| O7 | 1s | 517.706 | 518.373 |
| O8 | 1s | 518.512 | 519.132 |
| O9 | 1s | 518.147 | 518.816 |
| O10 | 1s | 518.129 | 518.807 |
| O11 | 1s | 517.553 | 518.272 |
| O12 | 1s | 518.316 | 518.983 |
| O13 | 1s | 518.308 | 518.978 |
| O14 | 1s | 517.590 | 518.312 |
| O15 | 1s | 518.168 | 518.837 |
| O16 | 1s | 518.111 | 518.786 |
| O17 | 1s | 517.717 | 518.386 |
| O18 | 1s | 518.542 | 519.171 |
| O19 | 1s | 518.576 | 519.206 |
| O20 | 1s | 518.012 | 518.687 |
| O21 | 1s | 518.256 | 518.942 |
| O22 | 1s | 518.062 | 518.740 |
| O23 | 1s | 517.732 | 518.447 |
| O24 | 1s | 517.779 | 518.457 |
| O25 | 1s | 518.625 | 519.245 |
| O26 | 1s | 518.682 | 519.317 |
| O27 | 1s | 518.280 | 518.963 |
| O28 | 1s | 518.574 | 519.266 |
| O29 | 1s | 518.141 | 518.827 |
| O30 | 1s | 517.886 | 518.570 |
| O31 | 1s | 518.126 | 518.811 |
| O32 | 1s | 517.885 | 518.570 |
| O33 | 1s | 518.315 | 518.999 |
| O34 | 1s | 518.574 | 519.268 |
| O35 | 1s | 518.708 | 519.340 |
| O36 | 1s | 518.661 | 519.280 |
| K1 | 2p | 285.412 | 288.533 |
| K2 | 2p | 285.414 | 288.529 |
| K3 | 2p | 285.316 | 288.415 |
| K4 | 2p | 285.328 | 288.427 |
| Rb1 | 3d | 107.836 | 110.926 |
| Rb2 | 3d | 107.463 | 110.568 |
| Rb3 | 3d | 107.824 | 110.913 |
| Rb4 | 3d | 107.362 | 110.459 |
| Ta1 | 4f | 30.489 | 33.634 |
| Ta2 | 4f | 30.805 | 33.958 |
| Ta3 | 4f | 30.776 | 33.929 |
| Ta4 | 4f | 30.253 | 33.398 |
| Ta5 | 4f | 30.262 | 33.407 |
| Ta6 | 4f | 30.761 | 33.912 |
| Ta7 | 4f | 31.046 | 34.201 |
| Ta8 | 4f | 30.436 | 33.578 |
| Ta9 | 4f | 31.095 | 34.249 |
| Ta10 | 4f | 31.049 | 34.205 |
| Ta11 | 4f | 30.802 | 33.953 |
| Ta12 | 4f | 31.124 | 34.279 |
| Au1 | 4f | 91.068 | 95.069 |
| Au2 | 4f | 91.075 | 95.077 |
| Au3 | 4f | 91.120 | 95.121 |
| Au4 | 4f | 91.119 | 95.118 |

Its holes are made in a supercell of 60 atoms, in which a hole's images lie at least 9.5 Å away. The electron leaves the cell, whose charge a uniform background cancels.

The charge's images are screened by the electrons' permittivity, which r²SCAN gives, for independent particles and at zero frequency, as:

```
  frequency dependent      REAL DIELECTRIC FUNCTION (independent particle, no local field effects) density-density
     E(ev)        X           Y           Z
  ------------------------------------------------
    0.000000    4.309644    4.423839    4.312059
```

Only the diagonal is shown and used.

With it, Ewald's sum for a point charge in this supercell gives 0.476 eV, which the images have taken off the hole's energy and is added back.

A hole in O1's 1s shell, on a 2×2×2 mesh. The settings with the hole are below, and then the last cycles without it and with it.

```
ENCUT = 450
LREAL = Auto
NBANDS = 233
ISMEAR = 0
SIGMA = 0.03
METAGGA = R2SCAN
ICORELEVEL = 2
CLNT = 1
CLN = 1
CLL = 0
CLZ = 1
NELECT = 448.0

       N       E                     dE             d eps       ncg     rms          rms(c)
DAV:   8    -0.123717746172E+04   -0.11477E-03   -0.48375E-03  4384   0.162E-01    0.756E-02
DAV:   9    -0.123717746605E+04   -0.43239E-05   -0.21009E-04  2752   0.467E-02
   1 F= -.12371775E+04 E0= -.12371775E+04  d E =-.295520E-24
the core state eigenenergies are
   1-  1s   -516.9150

       N       E                     dE             d eps       ncg     rms          rms(c)
DAV:  14    -0.136586887906E+04   -0.37292E-04   -0.95790E-04  4168   0.962E-02    0.585E-02
DAV:  15    -0.136586886169E+04    0.17374E-04   -0.33261E-04  3464   0.641E-02
   1 F= -.13658689E+04 E0= -.13658689E+04  d E =-.213379E-31
```

VASP's list of core levels for the supercell without the hole has it at -516.9150 eV. So the hole adds (-1365.869) − (-1237.177) + (-516.915) + 0.476 = -645.130 eV to the level's depth.

A hole in O7's 1s shell, on a 2×2×2 mesh. The settings with the hole are below, and then the last cycles without it and with it.

```
ENCUT = 450
LREAL = Auto
NBANDS = 233
ISMEAR = 0
SIGMA = 0.03
METAGGA = R2SCAN
ICORELEVEL = 2
CLNT = 1
CLN = 1
CLL = 0
CLZ = 1
NELECT = 448.0

       N       E                     dE             d eps       ncg     rms          rms(c)
DAV:   8    -0.123717761196E+04   -0.11895E-03   -0.33106E-03  4384   0.139E-01    0.727E-02
DAV:   9    -0.123717760382E+04    0.81407E-05   -0.17420E-04  2616   0.410E-02
   1 F= -.12371776E+04 E0= -.12371776E+04  d E =-.390035E-26
the core state eigenenergies are
   1-  1s   -516.8372

       N       E                     dE             d eps       ncg     rms          rms(c)
DAV:  14    -0.136586112727E+04   -0.79066E-04   -0.84887E-04  3824   0.863E-02    0.700E-02
DAV:  15    -0.136586109924E+04    0.28030E-04   -0.19925E-04  2960   0.592E-02
   1 F= -.13658611E+04 E0= -.13658611E+04  d E =-.459103E-28
```

VASP's list of core levels for the supercell without the hole has it at -516.8372 eV. So the hole adds (-1365.861) − (-1237.178) + (-516.837) + 0.476 = -645.044 eV to the level's depth.

A hole in O8's 1s shell, on a 2×2×2 mesh. The settings with the hole are below, and then the last cycles without it and with it.

```
ENCUT = 450
LREAL = Auto
NBANDS = 233
ISMEAR = 0
SIGMA = 0.03
METAGGA = R2SCAN
ICORELEVEL = 2
CLNT = 1
CLN = 1
CLL = 0
CLZ = 1
NELECT = 448.0

       N       E                     dE             d eps       ncg     rms          rms(c)
DAV:   8    -0.123716822152E+04   -0.16357E-03   -0.31053E-03  4384   0.136E-01    0.809E-02
DAV:   9    -0.123716819166E+04    0.29855E-04   -0.21741E-04  2752   0.426E-02
   1 F= -.12371682E+04 E0= -.12371682E+04  d E =-.471816E-24
the core state eigenenergies are
   1-  1s   -517.6566

       N       E                     dE             d eps       ncg     rms          rms(c)
DAV:  13    -0.136527364332E+04    0.10843E-03   -0.24629E-03  4936   0.194E-01    0.777E-02
DAV:  14    -0.136527364425E+04   -0.93258E-06   -0.56532E-04  3616   0.736E-02
   1 F= -.13652736E+04 E0= -.13652736E+04  d E =-.603053E-15
```

VASP's list of core levels for the supercell without the hole has it at -517.6566 eV. So the hole adds (-1365.274) − (-1237.168) + (-517.657) + 0.476 = -645.286 eV to the level's depth.

A hole in O10's 1s shell, on a 2×2×2 mesh. The settings with the hole are below, and then the last cycles without it and with it.

```
ENCUT = 450
LREAL = Auto
NBANDS = 233
ISMEAR = 0
SIGMA = 0.03
METAGGA = R2SCAN
ICORELEVEL = 2
CLNT = 1
CLN = 1
CLL = 0
CLZ = 1
NELECT = 448.0

       N       E                     dE             d eps       ncg     rms          rms(c)
DAV:   8    -0.123716996930E+04   -0.13671E-03   -0.35214E-03  4368   0.145E-01    0.740E-02
DAV:   9    -0.123716995794E+04    0.11363E-04   -0.18169E-04  2664   0.405E-02
   1 F= -.12371700E+04 E0= -.12371700E+04  d E =-.504481E-24
the core state eigenenergies are
   1-  1s   -517.2742

       N       E                     dE             d eps       ncg     rms          rms(c)
DAV:  14    -0.136548141846E+04    0.30984E-04   -0.66309E-04  4496   0.833E-02    0.409E-02
DAV:  15    -0.136548140363E+04    0.14836E-04   -0.88132E-05  2272   0.337E-02
   1 F= -.13654814E+04 E0= -.13654814E+04  d E =-.962832E-22
```

VASP's list of core levels for the supercell without the hole has it at -517.2742 eV. So the hole adds (-1365.481) − (-1237.170) + (-517.274) + 0.476 = -645.109 eV to the level's depth.

A hole in O11's 1s shell, on a 2×2×2 mesh. The settings with the hole are below, and then the last cycles without it and with it.

```
ENCUT = 450
LREAL = Auto
NBANDS = 233
ISMEAR = 0
SIGMA = 0.03
METAGGA = R2SCAN
ICORELEVEL = 2
CLNT = 1
CLN = 1
CLL = 0
CLZ = 1
NELECT = 448.0

       N       E                     dE             d eps       ncg     rms          rms(c)
DAV:   8    -0.123718660002E+04   -0.99137E-04   -0.27912E-03  4272   0.125E-01    0.741E-02
DAV:   9    -0.123718658621E+04    0.13812E-04   -0.21146E-04  2720   0.426E-02
   1 F= -.12371866E+04 E0= -.12371866E+04  d E =-.169850E-28
the core state eigenenergies are
   1-  1s   -516.6853

       N       E                     dE             d eps       ncg     rms          rms(c)
DAV:  13    -0.136612480023E+04    0.36763E-04   -0.20494E-03  3816   0.115E-01    0.729E-02
DAV:  14    -0.136612482220E+04   -0.21973E-04   -0.40541E-04  3672   0.594E-02
   1 F= -.13661248E+04 E0= -.13661248E+04  d E =-.101186E-26
```

VASP's list of core levels for the supercell without the hole has it at -516.6853 eV. So the hole adds (-1366.125) − (-1237.187) + (-516.685) + 0.476 = -645.147 eV to the level's depth.

A hole in O12's 1s shell, on a 2×2×2 mesh. The settings with the hole are below, and then the last cycles without it and with it.

```
ENCUT = 450
LREAL = Auto
NBANDS = 233
ISMEAR = 0
SIGMA = 0.03
METAGGA = R2SCAN
ICORELEVEL = 2
CLNT = 1
CLN = 1
CLL = 0
CLZ = 1
NELECT = 448.0

       N       E                     dE             d eps       ncg     rms          rms(c)
DAV:   8    -0.123717576860E+04   -0.72886E-04   -0.33100E-03  4200   0.134E-01    0.749E-02
DAV:   9    -0.123717576627E+04    0.23318E-05   -0.19735E-04  2776   0.450E-02
   1 F= -.12371758E+04 E0= -.12371758E+04  d E =-.102824E-17
the core state eigenenergies are
   1-  1s   -517.4547

       N       E                     dE             d eps       ncg     rms          rms(c)
DAV:  14    -0.136529363256E+04    0.17375E-04   -0.75902E-04  3592   0.647E-02    0.721E-02
DAV:  15    -0.136529357596E+04    0.56598E-04   -0.21035E-04  2856   0.437E-02
   1 F= -.13652936E+04 E0= -.13652936E+04  d E =-.875331E-27
```

VASP's list of core levels for the supercell without the hole has it at -517.4547 eV. So the hole adds (-1365.294) − (-1237.176) + (-517.455) + 0.476 = -645.096 eV to the level's depth.

A hole in O35's 1s shell, on a 2×2×2 mesh. The settings with the hole are below, and then the last cycles without it and with it.

```
ENCUT = 450
LREAL = Auto
NBANDS = 233
ISMEAR = 0
SIGMA = 0.03
METAGGA = R2SCAN
ICORELEVEL = 2
CLNT = 1
CLN = 1
CLL = 0
CLZ = 1
NELECT = 448.0

       N       E                     dE             d eps       ncg     rms          rms(c)
DAV:   8    -0.123717358517E+04   -0.45303E-04   -0.26349E-03  4088   0.129E-01    0.755E-02
DAV:   9    -0.123717357225E+04    0.12926E-04   -0.43111E-04  3752   0.555E-02
   1 F= -.12371736E+04 E0= -.12371736E+04  d E =-.124650E-22
the core state eigenenergies are
   1-  1s   -517.8356

       N       E                     dE             d eps       ncg     rms          rms(c)
DAV:  14    -0.136507647874E+04    0.14695E-04   -0.12373E-03  3992   0.996E-02    0.720E-02
DAV:  15    -0.136507646307E+04    0.15670E-04   -0.31982E-04  3360   0.682E-02
   1 F= -.13650765E+04 E0= -.13650765E+04  d E =-.421373E-21
```

VASP's list of core levels for the supercell without the hole has it at -517.8356 eV. So the hole adds (-1365.076) − (-1237.174) + (-517.836) + 0.476 = -645.262 eV to the level's depth.

A hole in O36's 1s shell, on a 2×2×2 mesh. The settings with the hole are below, and then the last cycles without it and with it.

```
ENCUT = 450
LREAL = Auto
NBANDS = 233
ISMEAR = 0
SIGMA = 0.03
METAGGA = R2SCAN
ICORELEVEL = 2
CLNT = 1
CLN = 1
CLL = 0
CLZ = 1
NELECT = 448.0

       N       E                     dE             d eps       ncg     rms          rms(c)
DAV:   8    -0.123716718049E+04   -0.36446E-04   -0.29217E-03  4128   0.127E-01    0.695E-02
DAV:   9    -0.123716719065E+04   -0.10154E-04   -0.22465E-04  3072   0.469E-02
   1 F= -.12371672E+04 E0= -.12371672E+04  d E =-.671758E-20
the core state eigenenergies are
   1-  1s   -517.8074

       N       E                     dE             d eps       ncg     rms          rms(c)
DAV:  14    -0.136500623638E+04    0.13466E-03   -0.61004E-04  3816   0.851E-02    0.517E-02
DAV:  15    -0.136500619509E+04    0.41286E-04   -0.27737E-04  3344   0.549E-02
   1 F= -.13650062E+04 E0= -.13650062E+04  d E =-.448475E-30
```

VASP's list of core levels for the supercell without the hole has it at -517.8074 eV. So the hole adds (-1365.006) − (-1237.167) + (-517.807) + 0.476 = -645.170 eV to the level's depth.

A hole in K1's 2p shell, on a 2×2×2 mesh. The settings with the hole are below, and then the last cycles without it and with it.

```
ENCUT = 450
LREAL = Auto
NBANDS = 234
ISMEAR = 0
SIGMA = 0.03
NELECT = 450.0
METAGGA = R2SCAN
ICORELEVEL = 2
CLNT = 2
CLN = 2
CLL = 1
CLZ = 1

       N       E                     dE             d eps       ncg     rms          rms(c)
DAV:   8    -0.123972381462E+04   -0.99606E-04   -0.24155E-03  4816   0.134E-01    0.826E-02
DAV:   9    -0.123972377519E+04    0.39430E-04   -0.36034E-04  3224   0.496E-02
   1 F= -.12397238E+04 E0= -.12397238E+04  d E =-.291562E-22
the core state eigenenergies are
  37-  1s  -3552.7772  2s   -357.2934  2p   -284.2461

       N       E                     dE             d eps       ncg     rms          rms(c)
DAV:  15    -0.137865908250E+04    0.14986E-03   -0.13848E-03  4488   0.112E-01    0.608E-02
DAV:  16    -0.137865905645E+04    0.26058E-04   -0.26097E-04  3120   0.439E-02
   1 F= -.13786591E+04 E0= -.13786591E+04  d E =-.112974E-22
```

VASP's list of core levels for the supercell without the hole has it at -284.2461 eV. So the hole adds (-1378.659) − (-1239.724) + (-284.246) + 0.476 = -422.705 eV to the level's depth.

A hole in K2's 2p shell, on a 2×2×2 mesh. The settings with the hole are below, and then the last cycles without it and with it.

```
ENCUT = 450
LREAL = Auto
NBANDS = 234
ISMEAR = 0
SIGMA = 0.03
NELECT = 450.0
METAGGA = R2SCAN
ICORELEVEL = 2
CLNT = 2
CLN = 2
CLL = 1
CLZ = 1

       N       E                     dE             d eps       ncg     rms          rms(c)
DAV:   8    -0.123972025794E+04   -0.17989E-03   -0.27297E-03  4992   0.136E-01    0.855E-02
DAV:   9    -0.123972021958E+04    0.38367E-04   -0.25289E-04  3120   0.466E-02
   1 F= -.12397202E+04 E0= -.12397202E+04  d E =-.741423E-24
the core state eigenenergies are
  37-  1s  -3552.7791  2s   -357.2927  2p   -284.2457

       N       E                     dE             d eps       ncg     rms          rms(c)
DAV:  15    -0.137861174326E+04    0.36265E-04   -0.62893E-04  4592   0.811E-02    0.921E-02
DAV:  16    -0.137861173856E+04    0.47005E-05   -0.27857E-04  3392   0.464E-02
   1 F= -.13786117E+04 E0= -.13786117E+04  d E =-.312329E-17
```

VASP's list of core levels for the supercell without the hole has it at -284.2457 eV. So the hole adds (-1378.612) − (-1239.720) + (-284.246) + 0.476 = -422.661 eV to the level's depth.

A hole in K4's 2p shell, on a 2×2×2 mesh. The settings with the hole are below, and then the last cycles without it and with it.

```
ENCUT = 450
LREAL = Auto
NBANDS = 234
ISMEAR = 0
SIGMA = 0.03
NELECT = 450.0
METAGGA = R2SCAN
ICORELEVEL = 2
CLNT = 2
CLN = 2
CLL = 1
CLZ = 1

       N       E                     dE             d eps       ncg     rms          rms(c)
DAV:   8    -0.123975408053E+04   -0.18759E-03   -0.29558E-03  5000   0.146E-01    0.867E-02
DAV:   9    -0.123975404953E+04    0.31002E-04   -0.23854E-04  3136   0.449E-02
   1 F= -.12397540E+04 E0= -.12397540E+04  d E =-.318078E-34
the core state eigenenergies are
  37-  1s  -3552.6844  2s   -357.2069  2p   -284.1590

       N       E                     dE             d eps       ncg     rms          rms(c)
DAV:  14    -0.137880863434E+04    0.15573E-03   -0.23515E-03  5304   0.134E-01    0.258E-01
DAV:  15    -0.137880861684E+04    0.17502E-04   -0.20053E-04  2736   0.447E-02
   1 F= -.13788086E+04 E0= -.13788086E+04  d E =-.107670E-23
```

VASP's list of core levels for the supercell without the hole has it at -284.1590 eV. So the hole adds (-1378.809) − (-1239.754) + (-284.159) + 0.476 = -422.737 eV to the level's depth.

A hole in Rb1's 3d shell, on a 2×2×2 mesh. The settings with the hole are below, and then the last cycles without it and with it.

```
ENCUT = 450
LREAL = Auto
NBANDS = 234
ISMEAR = 0
SIGMA = 0.03
NELECT = 450.0
METAGGA = R2SCAN
ICORELEVEL = 2
CLNT = 3
CLN = 3
CLL = 2
CLZ = 1

       N       E                     dE             d eps       ncg     rms          rms(c)
DAV:   8    -0.123951301030E+04    0.11396E-03   -0.13923E-03  4256   0.110E-01    0.649E-02
DAV:   9    -0.123951295971E+04    0.50591E-04   -0.19197E-04  2512   0.492E-02
   1 F= -.12395130E+04 E0= -.12395130E+04  d E =-.268628E-15
the core state eigenenergies are
  41-  1s -15107.1786  2s  -2029.2542  2p  -1802.9423  3s   -303.1360  3p   -229.2712
       3d   -106.6921

       N       E                     dE             d eps       ncg     rms          rms(c)
DAV:  13    -0.134323978629E+04    0.69828E-04   -0.41049E-04  3928   0.563E-02    0.177E-01
DAV:  14    -0.134323976591E+04    0.20381E-04   -0.68848E-05  2112   0.313E-02
   1 F= -.13432398E+04 E0= -.13432398E+04  d E =-.656456E-21
```

VASP's list of core levels for the supercell without the hole has it at -106.6921 eV. So the hole adds (-1343.240) − (-1239.513) + (-106.692) + 0.476 = -209.943 eV to the level's depth.

A hole in Rb2's 3d shell, on a 2×2×2 mesh. The settings with the hole are below, and then the last cycles without it and with it.

```
ENCUT = 450
LREAL = Auto
NBANDS = 234
ISMEAR = 0
SIGMA = 0.03
NELECT = 450.0
METAGGA = R2SCAN
ICORELEVEL = 2
CLNT = 3
CLN = 3
CLL = 2
CLZ = 1

       N       E                     dE             d eps       ncg     rms          rms(c)
DAV:   8    -0.123952773544E+04    0.12352E-03   -0.68908E-04  4368   0.774E-02    0.941E-02
DAV:   9    -0.123952770708E+04    0.28360E-04   -0.55054E-04  3448   0.613E-02
   1 F= -.12395277E+04 E0= -.12395277E+04  d E =-.981093E-15
the core state eigenenergies are
  41-  1s -15106.7915  2s  -2028.8710  2p  -1802.5584  3s   -302.7606  3p   -228.8959
       3d   -106.3169

       N       E                     dE             d eps       ncg     rms          rms(c)
DAV:  13    -0.134369526145E+04    0.61840E-04   -0.68748E-04  3904   0.932E-02    0.284E-01
DAV:  14    -0.134369527258E+04   -0.11121E-04   -0.23057E-04  2760   0.405E-02
   1 F= -.13436953E+04 E0= -.13436953E+04  d E =-.233245E-26
```

VASP's list of core levels for the supercell without the hole has it at -106.3169 eV. So the hole adds (-1343.695) − (-1239.528) + (-106.317) + 0.476 = -210.008 eV to the level's depth.

A hole in Rb3's 3d shell, on a 2×2×2 mesh. The settings with the hole are below, and then the last cycles without it and with it.

```
ENCUT = 450
LREAL = Auto
NBANDS = 234
ISMEAR = 0
SIGMA = 0.03
NELECT = 450.0
METAGGA = R2SCAN
ICORELEVEL = 2
CLNT = 3
CLN = 3
CLL = 2
CLZ = 1

       N       E                     dE             d eps       ncg     rms          rms(c)
DAV:   8    -0.123951509555E+04    0.10367E-03   -0.13799E-03  4232   0.109E-01    0.688E-02
DAV:   9    -0.123951504506E+04    0.50496E-04   -0.17937E-04  2488   0.469E-02
   1 F= -.12395150E+04 E0= -.12395150E+04  d E =-.275632E-13
the core state eigenenergies are
  41-  1s -15107.1636  2s  -2029.2400  2p  -1802.9279  3s   -303.1235  3p   -229.2587
       3d   -106.6796

       N       E                     dE             d eps       ncg     rms          rms(c)
DAV:  16    -0.134326436270E+04    0.71739E-04   -0.58874E-04  3432   0.658E-02    0.455E-02
DAV:  17    -0.134326438204E+04   -0.19342E-04   -0.81186E-05  2208   0.281E-02
   1 F= -.13432644E+04 E0= -.13432644E+04  d E =-.232663E-26
```

VASP's list of core levels for the supercell without the hole has it at -106.6796 eV. So the hole adds (-1343.264) − (-1239.515) + (-106.680) + 0.476 = -209.953 eV to the level's depth.

A hole in Rb4's 3d shell, on a 2×2×2 mesh. The settings with the hole are below, and then the last cycles without it and with it.

```
ENCUT = 450
LREAL = Auto
NBANDS = 234
ISMEAR = 0
SIGMA = 0.03
NELECT = 450.0
METAGGA = R2SCAN
ICORELEVEL = 2
CLNT = 3
CLN = 3
CLL = 2
CLZ = 1

       N       E                     dE             d eps       ncg     rms          rms(c)
DAV:   8    -0.123953875345E+04    0.15295E-04   -0.16541E-03  4304   0.114E-01    0.606E-02
DAV:   9    -0.123953869749E+04    0.55958E-04   -0.16609E-04  2568   0.385E-02
   1 F= -.12395387E+04 E0= -.12395387E+04  d E =-.898784E-15
the core state eigenenergies are
  41-  1s -15106.6757  2s  -2028.7596  2p  -1802.4464  3s   -302.6582  3p   -228.7938
       3d   -106.2150

       N       E                     dE             d eps       ncg     rms          rms(c)
DAV:  17    -0.134384926613E+04    0.61067E-04   -0.18631E-04  2616   0.346E-02    0.328E-01
DAV:  18    -0.134384925346E+04    0.12666E-04   -0.98995E-05  2144   0.252E-02
   1 F= -.13438493E+04 E0= -.13438493E+04  d E =-.161451E-33
```

VASP's list of core levels for the supercell without the hole has it at -106.2150 eV. So the hole adds (-1343.849) − (-1239.539) + (-106.215) + 0.476 = -210.049 eV to the level's depth.

A hole in Ta4's 4f shell, on a 2×2×2 mesh. The settings with the hole are below, and then the last cycles without it and with it.

```
ENCUT = 450
LREAL = Auto
NBANDS = 234
ISMEAR = 0
SIGMA = 0.03
NELECT = 450.0
METAGGA = R2SCAN
ICORELEVEL = 2
CLNT = 4
CLN = 4
CLL = 3
CLZ = 1

       N       E                     dE             d eps       ncg     rms          rms(c)
DAV:   8    -0.123978486000E+04    0.66373E-04   -0.42833E-03  3576   0.161E-01    0.997E-02
DAV:   9    -0.123978486398E+04   -0.39841E-05   -0.38540E-04  3512   0.532E-02
   1 F= -.12397849E+04 E0= -.12397849E+04  d E =-.676332E-47
the core state eigenenergies are
  45-  1s -67527.5832  2s -11636.0883  2p -10204.6772  3s  -2678.7491  3p  -2251.6110
       3d  -1754.4828  4s   -552.1445  4p   -411.1660  4d   -230.2279  4f    -29.1793

       N       E                     dE             d eps       ncg     rms          rms(c)
DAV:  45    -0.143369982767E+04    0.98549E-03   -0.16546E-02  3584   0.307E-01    0.120E+00
DAV:  46    -0.143369979205E+04    0.35625E-04   -0.46524E-04  3032   0.487E-02
   1 F= -.14336998E+04 E0= -.14336998E+04  d E =-.658580E-12
```

VASP's list of core levels for the supercell without the hole has it at -29.1793 eV. So the hole adds (-1433.700) − (-1239.785) + (-29.179) + 0.476 = -222.618 eV to the level's depth.

A hole in Ta6's 4f shell, on a 2×2×2 mesh. The settings with the hole are below, and then the last cycles without it and with it.

```
ENCUT = 450
LREAL = Auto
NBANDS = 234
ISMEAR = 0
SIGMA = 0.03
NELECT = 450.0
METAGGA = R2SCAN
ICORELEVEL = 2
CLNT = 4
CLN = 4
CLL = 3
CLZ = 1

       N       E                     dE             d eps       ncg     rms          rms(c)
DAV:   8    -0.123979558880E+04   -0.27566E-04   -0.25235E-03  3672   0.128E-01    0.764E-02
DAV:   9    -0.123979556368E+04    0.25122E-04   -0.21073E-04  2776   0.439E-02
   1 F= -.12397956E+04 E0= -.12397956E+04  d E =-.400666E-39
the core state eigenenergies are
  45-  1s -67528.1162  2s -11636.6339  2p -10205.2229  3s  -2679.2855  3p  -2252.1474
       3d  -1755.0215  4s   -552.6656  4p   -411.6862  4d   -230.7477  4f    -29.6881

       N       E                     dE             d eps       ncg     rms          rms(c)
DAV:  50    -0.143335014465E+04    0.17030E-03   -0.44355E-04  2936   0.496E-02    0.186E+00
DAV:  51    -0.143335009974E+04    0.44913E-04   -0.56545E-04  3008   0.525E-02
   1 F= -.14333501E+04 E0= -.14333501E+04  d E =-.450294E-20
```

VASP's list of core levels for the supercell without the hole has it at -29.6881 eV. So the hole adds (-1433.350) − (-1239.796) + (-29.688) + 0.476 = -222.766 eV to the level's depth.

The hole in Ta12 gave nothing, since the electrons didn't settle.

A hole in Au2's 4f shell, on a 2×2×2 mesh. The settings with the hole are below, and then the last cycles without it and with it.

```
ENCUT = 450
LREAL = Auto
NBANDS = 237
ISMEAR = 0
SIGMA = 0.03
NELECT = 456.0
METAGGA = R2SCAN
ICORELEVEL = 2
CLNT = 5
CLN = 4
CLL = 3
CLZ = 1

       N       E                     dE             d eps       ncg     rms          rms(c)
DAV:   7    -0.123647740251E+04   -0.64979E-04   -0.23884E-03  4962   0.175E-01    0.911E-02
DAV:   8    -0.123647742065E+04   -0.18145E-04   -0.13930E-04  2590   0.459E-02
   1 F= -.12364774E+04 E0= -.12364774E+04  d E =-.859299E-76
the core state eigenenergies are
  57-  1s -80957.7964  2s -14323.8361  2p -12390.6523  3s  -3397.7396  3p  -2835.4417
       3d  -2236.6895  4s   -746.1969  4p   -560.7679  4d   -337.8771  4f    -90.1206

       N       E                     dE             d eps       ncg     rms          rms(c)
DAV:  14    -0.160349363029E+04    0.42985E-04   -0.71606E-04  4448   0.832E-02    0.118E-01
DAV:  15    -0.160349361514E+04    0.15145E-04   -0.84913E-05  2172   0.428E-02
   1 F= -.16034936E+04 E0= -.16034936E+04  d E =-.143310E-98
```

VASP's list of core levels for the supercell without the hole has it at -90.1206 eV. So the hole adds (-1603.494) − (-1236.477) + (-90.121) + 0.476 = -456.660 eV to the level's depth.

A hole in Au3's 4f shell, on a 2×2×2 mesh. The settings with the hole are below, and then the last cycles without it and with it.

```
ENCUT = 450
LREAL = Auto
NBANDS = 237
ISMEAR = 0
SIGMA = 0.03
NELECT = 456.0
METAGGA = R2SCAN
ICORELEVEL = 2
CLNT = 5
CLN = 4
CLL = 3
CLZ = 1

       N       E                     dE             d eps       ncg     rms          rms(c)
DAV:   7    -0.123647685840E+04   -0.26226E-04   -0.15593E-03  5054   0.141E-01    0.800E-02
DAV:   8    -0.123647686683E+04   -0.84256E-05   -0.10279E-04  2308   0.518E-02
   1 F= -.12364769E+04 E0= -.12364769E+04  d E =-.120502E-66
the core state eigenenergies are
  57-  1s -80957.8295  2s -14323.8787  2p -12390.6947  3s  -3397.7819  3p  -2835.4840
       3d  -2236.7323  4s   -746.2399  4p   -560.8113  4d   -337.9211  4f    -90.1645

       N       E                     dE             d eps       ncg     rms          rms(c)
DAV:  15    -0.160339008260E+04   -0.46709E-04   -0.72821E-04  5011   0.103E-01    0.434E-01
DAV:  16    -0.160339008797E+04   -0.53699E-05   -0.41543E-05  2256   0.415E-02
   1 F= -.16033901E+04 E0= -.16033901E+04  d E =-.402727E-18
```

VASP's list of core levels for the supercell without the hole has it at -90.1645 eV. So the hole adds (-1603.390) − (-1236.477) + (-90.165) + 0.476 = -456.601 eV to the level's depth.

| Site | Depth (eV) | Hole taken from | What it adds (eV) | Sum (eV) |
| --- | --- | --- | --- | --- |
| O1 | 517.777 | O1 | -645.130 | -127.353 |
| O2 | 517.810 | O11 | -645.147 | -127.337 |
| O3 | 518.254 | O10 | -645.109 | -126.855 |
| O4 | 518.070 | O10 | -645.109 | -127.039 |
| O5 | 518.622 | O36 | -645.170 | -126.548 |
| O6 | 518.009 | O10 | -645.109 | -127.100 |
| O7 | 517.706 | O7 | -645.044 | -127.339 |
| O8 | 518.512 | O8 | -645.286 | -126.773 |
| O9 | 518.147 | O10 | -645.109 | -126.962 |
| O10 | 518.129 | O10 | -645.109 | -126.980 |
| O11 | 517.553 | O11 | -645.147 | -127.595 |
| O12 | 518.316 | O12 | -645.096 | -126.780 |
| O13 | 518.308 | O1 | -645.130 | -126.822 |
| O14 | 517.590 | O11 | -645.147 | -127.557 |
| O15 | 518.168 | O10 | -645.109 | -126.941 |
| O16 | 518.111 | O10 | -645.109 | -126.998 |
| O17 | 517.717 | O7 | -645.044 | -127.327 |
| O18 | 518.542 | O8 | -645.286 | -126.743 |
| O19 | 518.576 | O8 | -645.286 | -126.710 |
| O20 | 518.012 | O10 | -645.109 | -127.097 |
| O21 | 518.256 | O10 | -645.109 | -126.853 |
| O22 | 518.062 | O10 | -645.109 | -127.047 |
| O23 | 517.732 | O11 | -645.147 | -127.415 |
| O24 | 517.779 | O12 | -645.096 | -127.317 |
| O25 | 518.625 | O36 | -645.170 | -126.545 |
| O26 | 518.682 | O35 | -645.262 | -126.580 |
| O27 | 518.280 | O10 | -645.109 | -126.829 |
| O28 | 518.574 | O10 | -645.109 | -126.535 |
| O29 | 518.141 | O10 | -645.109 | -126.968 |
| O30 | 517.886 | O1 | -645.130 | -127.244 |
| O31 | 518.126 | O10 | -645.109 | -126.984 |
| O32 | 517.885 | O1 | -645.130 | -127.245 |
| O33 | 518.315 | O10 | -645.109 | -126.795 |
| O34 | 518.574 | O10 | -645.109 | -126.535 |
| O35 | 518.708 | O35 | -645.262 | -126.554 |
| O36 | 518.661 | O36 | -645.170 | -126.509 |
| K1 | 285.412 | K1 | -422.705 | -137.293 |
| K2 | 285.414 | K2 | -422.661 | -137.247 |
| K3 | 285.316 | K4 | -422.737 | -137.421 |
| K4 | 285.328 | K4 | -422.737 | -137.409 |
| Rb1 | 107.836 | Rb1 | -209.943 | -102.107 |
| Rb2 | 107.463 | Rb2 | -210.008 | -102.545 |
| Rb3 | 107.824 | Rb3 | -209.953 | -102.129 |
| Rb4 | 107.362 | Rb4 | -210.049 | -102.687 |
| Ta1 | 30.489 | Ta4 | -222.618 | -192.129 |
| Ta2 | 30.805 | Ta6 | -222.766 | -191.961 |
| Ta3 | 30.776 | Ta6 | -222.766 | -191.991 |
| Ta4 | 30.253 | Ta4 | -222.618 | -192.365 |
| Ta5 | 30.262 | Ta4 | -222.618 | -192.356 |
| Ta6 | 30.761 | Ta6 | -222.766 | -192.005 |
| Ta7 | 31.046 | Ta6 | -222.766 | -191.721 |
| Ta8 | 30.436 | Ta4 | -222.618 | -192.182 |
| Ta9 | 31.095 | Ta6 | -222.766 | -191.671 |
| Ta10 | 31.049 | Ta6 | -222.766 | -191.717 |
| Ta11 | 30.802 | Ta6 | -222.766 | -191.965 |
| Ta12 | 31.124 | Ta6 | -222.766 | -191.642 |
| Au1 | 91.068 | Au2 | -456.660 | -365.593 |
| Au2 | 91.075 | Au2 | -456.660 | -365.586 |
| Au3 | 91.120 | Au3 | -456.601 | -365.482 |
| Au4 | 91.119 | Au3 | -456.601 | -365.482 |

### K2Ta4O11, a competing phase

Within 0.02 Å its space group is R-3c, and its cell of 34 atoms has these vectors in Å, which fix x, y and z: a₁ = (-6.2670, 0.0000, 0.0000); a₂ = (3.1335, -5.4274, 0.0000); a₃ = (3.1335, 1.8091, 12.2946). Each atom's number in VASP's tables for this cell (a supercell has its own), its site and its fractional coordinates are:

(This output is printed above, under “NMR shieldings of KRbTa3AuO9, polymorph F1”.)

(This table is printed above, under “NMR shieldings of KRbTa3AuO9, polymorph F1”.)

The ground state in r²SCAN, on a 5×4×2 mesh, where the highest filled level is at 4.5098 and the lowest empty one at 8.4092 eV. Its core levels, by atom, are:

```
       N       E                     dE             d eps       ncg     rms          rms(c)
DAV:   8    -0.677916725097E+03    0.54495E-05   -0.37755E-06  5720   0.175E-02
   1 F= -.67791673E+03 E0= -.67791673E+03  d E =-.792005E-22

the core state eigenenergies are
   1-  1s   -512.0352
   2-  1s   -512.0353
   3-  1s   -512.0352
   4-  1s   -512.0351
   5-  1s   -512.0352
   6-  1s   -512.0353
   7-  1s   -512.0346
   8-  1s   -512.0346
   9-  1s   -512.0346
  10-  1s   -512.0347
  11-  1s   -512.0346
  12-  1s   -512.0345
  13-  1s   -512.3922
  14-  1s   -512.3921
  15-  1s   -512.3914
  16-  1s   -512.3915
  17-  1s   -512.3026
  18-  1s   -512.3026
  19-  1s   -512.3026
  20-  1s   -512.3025
  21-  1s   -512.3024
  22-  1s   -512.3024
  23-  1s  -3547.3986  2s   -351.9287  2p   -278.8800
  24-  1s  -3547.3985  2s   -351.9287  2p   -278.8800
  25-  1s  -3547.3986  2s   -351.9287  2p   -278.8800
  26-  1s  -3547.3986  2s   -351.9288  2p   -278.8800
  27-  1s -67523.2880  2s -11631.8187  2p -10200.4068  3s  -2674.4795  3p  -2247.3415
       3d  -1750.2148  4s   -547.8752  4p   -406.8976  4d   -225.9615  4f    -24.9084
  28-  1s -67523.2880  2s -11631.8187  2p -10200.4068  3s  -2674.4795  3p  -2247.3415
       3d  -1750.2148  4s   -547.8752  4p   -406.8976  4d   -225.9615  4f    -24.9084
  29-  1s -67523.8098  2s -11632.3225  2p -10200.9123  3s  -2674.9597  3p  -2247.8215
       3d  -1750.6979  4s   -548.3036  4p   -407.3202  4d   -226.3769  4f    -25.3027
  30-  1s -67523.8097  2s -11632.3225  2p -10200.9122  3s  -2674.9597  3p  -2247.8214
       3d  -1750.6979  4s   -548.3036  4p   -407.3202  4d   -226.3769  4f    -25.3026
  31-  1s -67523.8097  2s -11632.3225  2p -10200.9122  3s  -2674.9597  3p  -2247.8214
       3d  -1750.6978  4s   -548.3036  4p   -407.3201  4d   -226.3768  4f    -25.3026
  32-  1s -67523.8099  2s -11632.3227  2p -10200.9124  3s  -2674.9599  3p  -2247.8216
       3d  -1750.6981  4s   -548.3038  4p   -407.3203  4d   -226.3770  4f    -25.3028
  33-  1s -67523.8099  2s -11632.3226  2p -10200.9124  3s  -2674.9598  3p  -2247.8216
       3d  -1750.6980  4s   -548.3037  4p   -407.3203  4d   -226.3770  4f    -25.3028
  34-  1s -67523.8099  2s -11632.3227  2p -10200.9124  3s  -2674.9599  3p  -2247.8216
       3d  -1750.6980  4s   -548.3038  4p   -407.3203  4d   -226.3770  4f    -25.3028
```

The ground state in LAK, on a 5×4×2 mesh, where the highest filled level is at 4.6385 and the lowest empty one at 8.7921 eV. Its core levels, by atom, are:

```
       N       E                     dE             d eps       ncg     rms          rms(c)
DAV:  10     0.149374906316E+03   -0.48076E-05   -0.79433E-06  5464   0.163E-02
   1 F= 0.14937491E+03 E0= 0.14937491E+03  d E =-.146224E-24

the core state eigenenergies are
   1-  1s   -512.5034
   2-  1s   -512.5072
   3-  1s   -512.5061
   4-  1s   -512.5060
   5-  1s   -512.5072
   6-  1s   -512.5035
   7-  1s   -512.5028
   8-  1s   -512.5065
   9-  1s   -512.5055
  10-  1s   -512.5056
  11-  1s   -512.5066
  12-  1s   -512.5027
  13-  1s   -512.8516
  14-  1s   -512.8515
  15-  1s   -512.8508
  16-  1s   -512.8509
  17-  1s   -512.7432
  18-  1s   -512.7456
  19-  1s   -512.7457
  20-  1s   -512.7455
  21-  1s   -512.7455
  22-  1s   -512.7429
  23-  1s  -3553.3461  2s   -354.8323  2p   -281.8260
  24-  1s  -3553.3461  2s   -354.8322  2p   -281.8260
  25-  1s  -3553.3461  2s   -354.8323  2p   -281.8260
  26-  1s  -3553.3462  2s   -354.8323  2p   -281.8260
  27-  1s -67555.6206  2s -11651.4989  2p -10221.8991  3s  -2682.9551  3p  -2256.2794
       3d  -1760.4297  4s   -551.9122  4p   -410.9074  4d   -229.9224  4f    -27.8716
  28-  1s -67555.6206  2s -11651.4989  2p -10221.8991  3s  -2682.9551  3p  -2256.2794
       3d  -1760.4297  4s   -551.9122  4p   -410.9075  4d   -229.9224  4f    -27.8716
  29-  1s -67556.1567  2s -11652.0159  2p -10222.4178  3s  -2683.4477  3p  -2256.7717
       3d  -1760.9254  4s   -552.3518  4p   -411.3410  4d   -230.3487  4f    -28.2763
  30-  1s -67556.1566  2s -11652.0159  2p -10222.4177  3s  -2683.4476  3p  -2256.7717
       3d  -1760.9253  4s   -552.3518  4p   -411.3410  4d   -230.3486  4f    -28.2762
  31-  1s -67556.1567  2s -11652.0159  2p -10222.4178  3s  -2683.4476  3p  -2256.7717
       3d  -1760.9254  4s   -552.3518  4p   -411.3410  4d   -230.3487  4f    -28.2763
  32-  1s -67556.1569  2s -11652.0162  2p -10222.4180  3s  -2683.4479  3p  -2256.7719
       3d  -1760.9256  4s   -552.3521  4p   -411.3413  4d   -230.3489  4f    -28.2765
  33-  1s -67556.1568  2s -11652.0161  2p -10222.4179  3s  -2683.4478  3p  -2256.7718
       3d  -1760.9255  4s   -552.3520  4p   -411.3412  4d   -230.3488  4f    -28.2764
  34-  1s -67556.1568  2s -11652.0161  2p -10222.4179  3s  -2683.4478  3p  -2256.7718
       3d  -1760.9255  4s   -552.3520  4p   -411.3412  4d   -230.3488  4f    -28.2764
```

A level's depth is the highest filled level less its own energy:

| Site | Shell | Depth in r²SCAN (eV) | Depth in LAK (eV) |
| --- | --- | --- | --- |
| O1 | 1s | 516.545 | 517.144 |
| O2 | 1s | 516.902 | 517.490 |
| O3 | 1s | 516.812 | 517.383 |
| K1 | 2p | 283.390 | 286.465 |
| Ta1 | 4f | 29.418 | 32.510 |
| Ta2 | 4f | 29.813 | 32.915 |

Its holes are made in a supercell of 102 atoms, in which a hole's images lie at least 10.9 Å away. The electron leaves the cell, whose charge a uniform background cancels.

The charge's images are screened by the electrons' permittivity, which r²SCAN gives, for independent particles and at zero frequency, as:

```
  frequency dependent      REAL DIELECTRIC FUNCTION (independent particle, no local field effects) density-density
     E(ev)        X           Y           Z          XY          YZ          ZX
  --------------------------------------------------------------------------------------------------------------
    0.000000    4.812716    4.812716    5.263931    0.000000   -0.000000   -0.000000
```

With it, Ewald's sum for a point charge in this supercell gives 0.383 eV, which the images have taken off the hole's energy and is added back.

A hole in O1's 1s shell, on a 2×2×2 mesh. The settings with the hole are below, and then the last cycles without it and with it.

```
ENCUT = 450
LREAL = Auto
NBANDS = 388
ISMEAR = 0
SIGMA = 0.03
METAGGA = R2SCAN
ICORELEVEL = 2
CLNT = 1
CLN = 1
CLL = 0
CLZ = 1
NELECT = 744.0

       N       E                     dE             d eps       ncg     rms          rms(c)
DAV:   7    -0.193924696592E+04   -0.61003E-04   -0.12632E-03  6296   0.689E-02    0.967E-02
DAV:   8    -0.193924694400E+04    0.21916E-04   -0.23052E-04  4752   0.475E-02
   1 F= -.19392469E+04 E0= -.19392469E+04  d E =-.432249E-12
the core state eigenenergies are
   1-  1s   -516.0223

       N       E                     dE             d eps       ncg     rms          rms(c)
DAV:  14    -0.206878814012E+04    0.10380E-03   -0.22156E-03  7160   0.107E-01    0.749E-02
DAV:  15    -0.206878809450E+04    0.45614E-04   -0.56730E-04  4088   0.539E-02
   1 F= -.20687881E+04 E0= -.20687881E+04  d E =-.929236E-21
```

VASP's list of core levels for the supercell without the hole has it at -516.0223 eV. So the hole adds (-2068.788) − (-1939.247) + (-516.022) + 0.383 = -645.181 eV to the level's depth.

A hole in O2's 1s shell, on a 2×2×2 mesh. The settings with the hole are below, and then the last cycles without it and with it.

```
ENCUT = 450
LREAL = Auto
NBANDS = 388
ISMEAR = 0
SIGMA = 0.03
METAGGA = R2SCAN
ICORELEVEL = 2
CLNT = 1
CLN = 1
CLL = 0
CLZ = 1
NELECT = 744.0

       N       E                     dE             d eps       ncg     rms          rms(c)
DAV:   6    -0.193924378209E+04   -0.31039E-03   -0.10881E-02  8088   0.217E-01    0.108E-01
DAV:   7    -0.193924383008E+04   -0.47992E-04   -0.74210E-04  5736   0.547E-02
   1 F= -.19392438E+04 E0= -.19392438E+04  d E =-.393880E-31
the core state eigenenergies are
   1-  1s   -516.4150

       N       E                     dE             d eps       ncg     rms          rms(c)
DAV:  14    -0.206824876178E+04    0.20218E-03   -0.82226E-04  6424   0.621E-02    0.658E-02
DAV:  15    -0.206824879476E+04   -0.32976E-04   -0.22415E-04  3968   0.374E-02
   1 F= -.20682488E+04 E0= -.20682488E+04  d E =-.265541E-23
```

VASP's list of core levels for the supercell without the hole has it at -516.4150 eV. So the hole adds (-2068.249) − (-1939.244) + (-516.415) + 0.383 = -645.037 eV to the level's depth.

A hole in K1's 2p shell, on a 2×2×2 mesh. The settings with the hole are below, and then the last cycles without it and with it.

```
ENCUT = 450
LREAL = Auto
NBANDS = 389
ISMEAR = 0
SIGMA = 0.03
NELECT = 746.0
METAGGA = R2SCAN
ICORELEVEL = 2
CLNT = 2
CLN = 2
CLL = 1
CLZ = 1

       N       E                     dE             d eps       ncg     rms          rms(c)
DAV:   7    -0.194184620831E+04   -0.18545E-03   -0.18928E-03  6984   0.917E-02    0.767E-02
DAV:   8    -0.194184612947E+04    0.78849E-04   -0.30158E-04  4520   0.553E-02
   1 F= -.19418461E+04 E0= -.19418461E+04  d E =-.839644E-12
the core state eigenenergies are
  67-  1s  -3551.1216  2s   -355.6588  2p   -282.6093

       N       E                     dE             d eps       ncg     rms          rms(c)
DAV:  21    -0.208251982288E+04    0.17293E-03   -0.15219E-04  4016   0.338E-02    0.283E-01
DAV:  22    -0.208251982091E+04    0.19781E-05   -0.61911E-05  3680   0.288E-02
   1 F= -.20825198E+04 E0= -.20825198E+04  d E =-.575659E-21
```

VASP's list of core levels for the supercell without the hole has it at -282.6093 eV. So the hole adds (-2082.520) − (-1941.846) + (-282.609) + 0.383 = -422.900 eV to the level's depth.

A hole in Ta1's 4f shell, on a 2×2×2 mesh. The settings with the hole are below, and then the last cycles without it and with it.

```
ENCUT = 450
LREAL = Auto
NBANDS = 389
ISMEAR = 0
SIGMA = 0.03
NELECT = 746.0
METAGGA = R2SCAN
ICORELEVEL = 2
CLNT = 3
CLN = 4
CLL = 3
CLZ = 1

       N       E                     dE             d eps       ncg     rms          rms(c)
DAV:   7    -0.194187884140E+04    0.11958E-03   -0.21169E-03  6376   0.934E-02    0.111E-01
DAV:   8    -0.194187878931E+04    0.52091E-04   -0.71332E-04  5488   0.537E-02
   1 F= -.19418788E+04 E0= -.19418788E+04  d E =-.989987E-17
the core state eigenenergies are
  79-  1s -67527.0978  2s -11635.6243  2p -10204.2128  3s  -2678.2802  3p  -2251.1421
       3d  -1754.0160  4s   -551.6686  4p   -410.6904  4d   -229.7533  4f    -28.6963

       N       E                     dE             d eps       ncg     rms          rms(c)
DAV:  37    -0.213643139777E+04    0.16268E-02   -0.15252E-02  5848   0.154E-01    0.185E+00
DAV:  38    -0.213643131607E+04    0.81698E-04   -0.17357E-04  4296   0.244E-02
   1 F= -.21364313E+04 E0= -.21364313E+04  d E =-.159645E-51
```

VASP's list of core levels for the supercell without the hole has it at -28.6963 eV. So the hole adds (-2136.431) − (-1941.879) + (-28.696) + 0.383 = -222.866 eV to the level's depth.

A hole in Ta2's 4f shell, on a 2×2×2 mesh. The settings with the hole are below, and then the last cycles without it and with it.

```
ENCUT = 450
LREAL = Auto
NBANDS = 389
ISMEAR = 0
SIGMA = 0.03
NELECT = 746.0
METAGGA = R2SCAN
ICORELEVEL = 2
CLNT = 3
CLN = 4
CLL = 3
CLZ = 1

       N       E                     dE             d eps       ncg     rms          rms(c)
DAV:   7    -0.194187504444E+04    0.22204E-03   -0.25323E-03  7168   0.105E-01    0.148E-01
DAV:   8    -0.194187503206E+04    0.12377E-04   -0.91883E-04  5840   0.593E-02
   1 F= -.19418750E+04 E0= -.19418750E+04  d E =-.107736E-56
the core state eigenenergies are
  79-  1s -67527.6244  2s -11636.1331  2p -10204.7232  3s  -2678.7653  3p  -2251.6270
       3d  -1754.5040  4s   -552.1018  4p   -411.1176  4d   -230.1734  4f    -29.0951

       N       E                     dE             d eps       ncg     rms          rms(c)
DAV:  95    -0.213605729757E+04   -0.11782E-03   -0.25383E-03  5456   0.834E-02    0.170E+00
DAV:  96    -0.213605735009E+04   -0.52514E-04   -0.10359E-04  3920   0.192E-02
   1 F= -.21360574E+04 E0= -.21360574E+04  d E =-.333997E-11
```

VASP's list of core levels for the supercell without the hole has it at -29.0951 eV. So the hole adds (-2136.057) − (-1941.875) + (-29.095) + 0.383 = -222.895 eV to the level's depth.

| Site | Depth (eV) | Hole taken from | What it adds (eV) | Sum (eV) |
| --- | --- | --- | --- | --- |
| O1 | 516.545 | O1 | -645.181 | -128.636 |
| O2 | 516.902 | O2 | -645.037 | -128.136 |
| O3 | 516.812 | O2 | -645.037 | -128.225 |
| K1 | 283.390 | K1 | -422.900 | -139.511 |
| Ta1 | 29.418 | Ta1 | -222.866 | -193.448 |
| Ta2 | 29.813 | Ta2 | -222.895 | -193.082 |

### RbTaO3, a competing phase

Within 0.02 Å its space group is C2/m, and its cell of 20 atoms has these vectors in Å, which fix x, y and z: a₁ = (4.7938, -4.2505, -0.0035); a₂ = (4.7938, 4.2505, -0.0035); a₃ = (-0.7626, 0.0000, 8.0768). Each atom's number in VASP's tables for this cell (a supercell has its own), its site and its fractional coordinates are:

(This output is printed above, under “NMR shieldings of KRbTa3AuO9, polymorph F1”.)

(This table is printed above, under “NMR shieldings of KRbTa3AuO9, polymorph F1”.)

The ground state in r²SCAN, on a 4×4×3 mesh, where the highest filled level is at 2.2763 and the lowest empty one at 6.3973 eV. Its core levels, by atom, are:

```
       N       E                     dE             d eps       ncg     rms          rms(c)
DAV:  15    -0.398376447167E+03    0.76898E-06   -0.32998E-06  2200   0.990E-03
   1 F= -.39837645E+03 E0= -.39837645E+03  d E =-.652829E-41

the core state eigenenergies are
   1-  1s   -514.1843
   2-  1s   -514.1843
   3-  1s   -514.4114
   4-  1s   -514.4114
   5-  1s   -514.4114
   6-  1s   -514.4114
   7-  1s   -514.1592
   8-  1s   -514.1592
   9-  1s   -514.2227
  10-  1s   -514.2227
  11-  1s   -514.2227
  12-  1s   -514.2227
  13-  1s -15104.5490  2s  -2026.6311  2p  -1800.3182  3s   -300.5271  3p   -226.6626
       3d   -104.0838
  14-  1s -15104.5490  2s  -2026.6311  2p  -1800.3182  3s   -300.5271  3p   -226.6626
       3d   -104.0838
  15-  1s -15105.1763  2s  -2027.2493  2p  -1800.9377  3s   -301.1276  3p   -227.2627
       3d   -104.6835
  16-  1s -15105.1763  2s  -2027.2493  2p  -1800.9377  3s   -301.1276  3p   -227.2627
       3d   -104.6835
  17-  1s -67525.5050  2s -11634.0276  2p -10202.6161  3s  -2676.6868  3p  -2249.5487
       3d  -1752.4219  4s   -550.0778  4p   -409.0994  4d   -228.1621  4f    -27.1086
  18-  1s -67525.5050  2s -11634.0276  2p -10202.6161  3s  -2676.6868  3p  -2249.5487
       3d  -1752.4219  4s   -550.0778  4p   -409.0994  4d   -228.1621  4f    -27.1086
  19-  1s -67525.2627  2s -11633.7739  2p -10202.3626  3s  -2676.4337  3p  -2249.2956
       3d  -1752.1680  4s   -549.8234  4p   -408.8444  4d   -227.9060  4f    -26.8544
  20-  1s -67525.2627  2s -11633.7739  2p -10202.3626  3s  -2676.4337  3p  -2249.2956
       3d  -1752.1680  4s   -549.8234  4p   -408.8444  4d   -227.9060  4f    -26.8544
```

The ground state in LAK, on a 4×4×3 mesh, where the highest filled level is at 2.3617 and the lowest empty one at 6.7096 eV. Its core levels, by atom, are:

```
       N       E                     dE             d eps       ncg     rms          rms(c)
DAV:  16     0.134382518069E+03    0.15575E-05   -0.32978E-06  2400   0.135E-02
   1 F= 0.13438252E+03 E0= 0.13438252E+03  d E =-.731505E-38

the core state eigenenergies are
   1-  1s   -514.7373
   2-  1s   -514.7373
   3-  1s   -514.9646
   4-  1s   -514.9646
   5-  1s   -514.9646
   6-  1s   -514.9646
   7-  1s   -514.7492
   8-  1s   -514.7492
   9-  1s   -514.7765
  10-  1s   -514.7765
  11-  1s   -514.7765
  12-  1s   -514.7765
  13-  1s -15120.3417  2s  -2034.8079  2p  -1809.3790  3s   -304.2992  3p   -230.1958
       3d   -107.0577
  14-  1s -15120.3417  2s  -2034.8079  2p  -1809.3790  3s   -304.2992  3p   -230.1958
       3d   -107.0577
  15-  1s -15120.9608  2s  -2035.4150  2p  -1809.9877  3s   -304.8836  3p   -230.7796
       3d   -107.6409
  16-  1s -15120.9608  2s  -2035.4150  2p  -1809.9877  3s   -304.8836  3p   -230.7796
       3d   -107.6409
  17-  1s -67557.9084  2s -11653.7777  2p -10224.1781  3s  -2685.2315  3p  -2258.5558
       3d  -1762.7061  4s   -554.1828  4p   -413.1772  4d   -232.1911  4f    -30.1409
  18-  1s -67557.9084  2s -11653.7777  2p -10224.1781  3s  -2685.2315  3p  -2258.5558
       3d  -1762.7061  4s   -554.1828  4p   -413.1772  4d   -232.1911  4f    -30.1409
  19-  1s -67557.6607  2s -11653.5164  2p -10223.9173  3s  -2684.9695  3p  -2258.2937
       3d  -1762.4435  4s   -553.9170  4p   -412.9107  4d   -231.9239  4f    -29.8794
  20-  1s -67557.6607  2s -11653.5164  2p -10223.9173  3s  -2684.9695  3p  -2258.2937
       3d  -1762.4435  4s   -553.9170  4p   -412.9107  4d   -231.9239  4f    -29.8794
```

A level's depth is the highest filled level less its own energy:

| Site | Shell | Depth in r²SCAN (eV) | Depth in LAK (eV) |
| --- | --- | --- | --- |
| O1 | 1s | 516.461 | 517.099 |
| O2 | 1s | 516.688 | 517.326 |
| O3 | 1s | 516.436 | 517.111 |
| O4 | 1s | 516.499 | 517.138 |
| Rb1 | 3d | 106.360 | 109.419 |
| Rb2 | 3d | 106.960 | 110.003 |
| Ta1 | 4f | 29.385 | 32.503 |
| Ta2 | 4f | 29.131 | 32.241 |

Its holes are made in a supercell of 40 atoms, in which a hole's images lie at least 8.5 Å away. The electron leaves the cell, whose charge a uniform background cancels.

The charge's images are screened by the electrons' permittivity, which r²SCAN gives, for independent particles and at zero frequency, as:

```
  frequency dependent      REAL DIELECTRIC FUNCTION (independent particle, no local field effects) density-density
     E(ev)        X           Y           Z          XY          YZ          ZX
  --------------------------------------------------------------------------------------------------------------
    0.000000    3.828747    3.860930    3.823503    0.000000    0.000000    0.008091
```

With it, Ewald's sum for a point charge in this supercell gives 0.619 eV, which the images have taken off the hole's energy and is added back.

A hole in O1's 1s shell, on a 3×2×2 mesh. The settings with the hole are below, and then the last cycles without it and with it.

```
ENCUT = 450
LREAL = Auto
NBANDS = 152
ISMEAR = 0
SIGMA = 0.03
METAGGA = R2SCAN
ICORELEVEL = 2
CLNT = 1
CLN = 1
CLL = 0
CLZ = 1
NELECT = 288.0

       N       E                     dE             d eps       ncg     rms          rms(c)
DAV:   8    -0.756861300382E+03    0.12216E-04   -0.41791E-04  2584   0.671E-02    0.533E-02
DAV:   9    -0.756861284558E+03    0.15824E-04   -0.51928E-05  1424   0.284E-02
   1 F= -.75686128E+03 E0= -.75686128E+03  d E =-.378653E-15
the core state eigenenergies are
   1-  1s   -517.6244

       N       E                     dE             d eps       ncg     rms          rms(c)
DAV:  13    -0.884844576143E+03   -0.15205E-04   -0.11395E-03  2728   0.104E-01    0.430E-02
DAV:  14    -0.884844583925E+03   -0.77826E-05   -0.14130E-04  2184   0.489E-02
   1 F= -.88484458E+03 E0= -.88484458E+03  d E =-.118382E-11
```

VASP's list of core levels for the supercell without the hole has it at -517.6244 eV. So the hole adds (-884.845) − (-756.861) + (-517.624) + 0.619 = -644.988 eV to the level's depth.

A hole in O2's 1s shell, on a 3×2×2 mesh. The settings with the hole are below, and then the last cycles without it and with it.

```
ENCUT = 450
LREAL = Auto
NBANDS = 152
ISMEAR = 0
SIGMA = 0.03
METAGGA = R2SCAN
ICORELEVEL = 2
CLNT = 1
CLN = 1
CLL = 0
CLZ = 1
NELECT = 288.0

       N       E                     dE             d eps       ncg     rms          rms(c)
DAV:   7    -0.756851804197E+03    0.39993E-04   -0.19393E-03  2944   0.129E-01    0.610E-02
DAV:   8    -0.756851782985E+03    0.21212E-04   -0.88787E-05  1616   0.433E-02
   1 F= -.75685178E+03 E0= -.75685178E+03  d E =-.402669E-15
the core state eigenenergies are
   1-  1s   -517.8680

       N       E                     dE             d eps       ncg     rms          rms(c)
DAV:  12    -0.884646851865E+03    0.18119E-03   -0.16369E-03  3032   0.176E-01    0.493E-02
DAV:  13    -0.884646860443E+03   -0.85780E-05   -0.32004E-04  2384   0.623E-02
   1 F= -.88464686E+03 E0= -.88464686E+03  d E =-.765931E-11
```

VASP's list of core levels for the supercell without the hole has it at -517.8680 eV. So the hole adds (-884.647) − (-756.852) + (-517.868) + 0.619 = -645.044 eV to the level's depth.

A hole in O3's 1s shell, on a 3×2×2 mesh. The settings with the hole are below, and then the last cycles without it and with it.

```
ENCUT = 450
LREAL = Auto
NBANDS = 152
ISMEAR = 0
SIGMA = 0.03
METAGGA = R2SCAN
ICORELEVEL = 2
CLNT = 1
CLN = 1
CLL = 0
CLZ = 1
NELECT = 288.0

       N       E                     dE             d eps       ncg     rms          rms(c)
DAV:   7    -0.756868402643E+03   -0.18729E-04   -0.89251E-04  2832   0.844E-02    0.593E-02
DAV:   8    -0.756868368048E+03    0.34596E-04   -0.67939E-05  1568   0.403E-02
   1 F= -.75686837E+03 E0= -.75686837E+03  d E =-.454112E-15
the core state eigenenergies are
   1-  1s   -517.5947

       N       E                     dE             d eps       ncg     rms          rms(c)
DAV:  13    -0.884983135801E+03    0.70289E-04   -0.10901E-03  2976   0.115E-01    0.414E-02
DAV:  14    -0.884983166139E+03   -0.30338E-04   -0.20182E-04  2216   0.451E-02
   1 F= -.88498317E+03 E0= -.88498317E+03  d E =-.127214E-26
```

VASP's list of core levels for the supercell without the hole has it at -517.5947 eV. So the hole adds (-884.983) − (-756.868) + (-517.595) + 0.619 = -645.090 eV to the level's depth.

A hole in O4's 1s shell, on a 3×2×2 mesh. The settings with the hole are below, and then the last cycles without it and with it.

```
ENCUT = 450
LREAL = Auto
NBANDS = 152
ISMEAR = 0
SIGMA = 0.03
METAGGA = R2SCAN
ICORELEVEL = 2
CLNT = 1
CLN = 1
CLL = 0
CLZ = 1
NELECT = 288.0

       N       E                     dE             d eps       ncg     rms          rms(c)
DAV:   7    -0.756860747576E+03    0.59913E-04   -0.21611E-03  2720   0.132E-01    0.637E-02
DAV:   8    -0.756860726711E+03    0.20865E-04   -0.12295E-04  1720   0.458E-02
   1 F= -.75686073E+03 E0= -.75686073E+03  d E =-.390098E-15
the core state eigenenergies are
   1-  1s   -517.6677

       N       E                     dE             d eps       ncg     rms          rms(c)
DAV:  13    -0.884808897876E+03   -0.25545E-04   -0.50091E-04  2624   0.780E-02    0.456E-02
DAV:  14    -0.884808883455E+03    0.14421E-04   -0.29364E-04  2136   0.653E-02
   1 F= -.88480888E+03 E0= -.88480888E+03  d E =-.274211E-28
```

VASP's list of core levels for the supercell without the hole has it at -517.6677 eV. So the hole adds (-884.809) − (-756.861) + (-517.668) + 0.619 = -644.997 eV to the level's depth.

A hole in Rb1's 3d shell, on a 3×2×2 mesh. The settings with the hole are below, and then the last cycles without it and with it.

```
ENCUT = 450
LREAL = Auto
NBANDS = 153
ISMEAR = 0
SIGMA = 0.03
NELECT = 290.0
METAGGA = R2SCAN
ICORELEVEL = 2
CLNT = 2
CLN = 3
CLL = 2
CLZ = 1

       N       E                     dE             d eps       ncg     rms          rms(c)
DAV:   7    -0.759217270386E+03    0.27901E-03   -0.24796E-03  2576   0.151E-01    0.172E-01
DAV:   8    -0.759217256289E+03    0.14096E-04   -0.17430E-04  2032   0.411E-02
   1 F= -.75921726E+03 E0= -.75921726E+03  d E =-.776811E-29
the core state eigenenergies are
  25-  1s -15107.6629  2s  -2029.7436  2p  -1803.4308  3s   -303.6371  3p   -229.7725
       3d   -107.1935

       N       E                     dE             d eps       ncg     rms          rms(c)
DAV:  15    -0.862628476191E+03    0.47364E-04   -0.14871E-04  1904   0.385E-02    0.106E+00
DAV:  16    -0.862628454350E+03    0.21841E-04   -0.58557E-05  1688   0.246E-02
   1 F= -.86262845E+03 E0= -.86262845E+03  d E =-.986002E-20
```

VASP's list of core levels for the supercell without the hole has it at -107.1935 eV. So the hole adds (-862.628) − (-759.217) + (-107.194) + 0.619 = -209.985 eV to the level's depth.

A hole in Rb2's 3d shell, on a 3×2×2 mesh. The settings with the hole are below, and then the last cycles without it and with it.

```
ENCUT = 450
LREAL = Auto
NBANDS = 153
ISMEAR = 0
SIGMA = 0.03
NELECT = 290.0
METAGGA = R2SCAN
ICORELEVEL = 2
CLNT = 2
CLN = 3
CLL = 2
CLZ = 1

       N       E                     dE             d eps       ncg     rms          rms(c)
DAV:   7    -0.759200919081E+03    0.17499E-03   -0.10009E-03  2632   0.996E-02    0.367E-01
DAV:   8    -0.759200883337E+03    0.35744E-04   -0.15116E-04  2168   0.382E-02
   1 F= -.75920088E+03 E0= -.75920088E+03  d E =-.585577E-19
the core state eigenenergies are
  25-  1s -15108.2945  2s  -2030.3659  2p  -1804.0545  3s   -304.2415  3p   -230.3765
       3d   -107.7971

       N       E                     dE             d eps       ncg     rms          rms(c)
DAV:  14    -0.861926687727E+03    0.58264E-04   -0.17286E-04  2180   0.500E-02    0.135E+00
DAV:  15    -0.861926667377E+03    0.20351E-04   -0.13460E-04  1808   0.352E-02
   1 F= -.86192667E+03 E0= -.86192667E+03  d E =-.614659E-12
```

VASP's list of core levels for the supercell without the hole has it at -107.7971 eV. So the hole adds (-861.927) − (-759.201) + (-107.797) + 0.619 = -209.904 eV to the level's depth.

A hole in Ta1's 4f shell, on a 3×2×2 mesh. The settings with the hole are below, and then the last cycles without it and with it.

```
ENCUT = 450
LREAL = Auto
NBANDS = 153
ISMEAR = 0
SIGMA = 0.03
NELECT = 290.0
METAGGA = R2SCAN
ICORELEVEL = 2
CLNT = 3
CLN = 4
CLL = 3
CLZ = 1

       N       E                     dE             d eps       ncg     rms          rms(c)
DAV:   8    -0.759480369141E+03    0.40400E-04   -0.15785E-04  2064   0.420E-02    0.287E-02
DAV:   9    -0.759480365756E+03    0.33850E-05   -0.10644E-04  1832   0.330E-02
   1 F= -.75948037E+03 E0= -.75948037E+03  d E =-.116241E-15
the core state eigenenergies are
  33-  1s -67528.7318  2s -11637.2493  2p -10205.8382  3s  -2679.9021  3p  -2252.7640
       3d  -1755.6379  4s   -553.2839  4p   -412.3046  4d   -231.3661  4f    -30.3077

       N       E                     dE             d eps       ncg     rms          rms(c)
DAV:  73    -0.952450246470E+03    0.50567E-03   -0.23190E-03  2236   0.114E-01    0.149E+00
DAV:  74    -0.952450238626E+03    0.78439E-05   -0.12160E-04  1778   0.240E-02
   1 F= -.95245024E+03 E0= -.95245024E+03  d E =-.510984E-28
```

VASP's list of core levels for the supercell without the hole has it at -30.3077 eV. So the hole adds (-952.450) − (-759.480) + (-30.308) + 0.619 = -222.658 eV to the level's depth.

A hole in Ta2's 4f shell, on a 3×2×2 mesh. The settings with the hole are below, and then the last cycles without it and with it.

```
ENCUT = 450
LREAL = Auto
NBANDS = 153
ISMEAR = 0
SIGMA = 0.03
NELECT = 290.0
METAGGA = R2SCAN
ICORELEVEL = 2
CLNT = 3
CLN = 4
CLL = 3
CLZ = 1

       N       E                     dE             d eps       ncg     rms          rms(c)
DAV:   8    -0.759468704983E+03    0.42009E-04   -0.17767E-04  2032   0.481E-02    0.494E-02
DAV:   9    -0.759468698819E+03    0.61646E-05   -0.10228E-04  1776   0.319E-02
   1 F= -.75946870E+03 E0= -.75946870E+03  d E =-.510717E-11
the core state eigenenergies are
  33-  1s -67528.4915  2s -11636.9974  2p -10205.5866  3s  -2679.6508  3p  -2252.5126
       3d  -1755.3858  4s   -553.0309  4p   -412.0510  4d   -231.1114  4f    -30.0550

       N       E                     dE             d eps       ncg     rms          rms(c)
DAV:  27    -0.952594863981E+03    0.35848E-03   -0.21390E-03  2376   0.130E-01    0.899E-01
DAV:  28    -0.952594869042E+03   -0.50610E-05   -0.39382E-05  1668   0.176E-02
   1 F= -.95259487E+03 E0= -.95259487E+03  d E =-.135310E-11
```

VASP's list of core levels for the supercell without the hole has it at -30.0550 eV. So the hole adds (-952.595) − (-759.469) + (-30.055) + 0.619 = -222.562 eV to the level's depth.

| Site | Depth (eV) | Hole taken from | What it adds (eV) | Sum (eV) |
| --- | --- | --- | --- | --- |
| O1 | 516.461 | O1 | -644.988 | -128.528 |
| O2 | 516.688 | O2 | -645.044 | -128.356 |
| O3 | 516.436 | O3 | -645.090 | -128.655 |
| O4 | 516.499 | O4 | -644.997 | -128.498 |
| Rb1 | 106.360 | Rb1 | -209.985 | -103.625 |
| Rb2 | 106.960 | Rb2 | -209.904 | -102.944 |
| Ta1 | 29.385 | Ta1 | -222.658 | -193.273 |
| Ta2 | 29.131 | Ta2 | -222.562 | -193.431 |

### Au2O3, a competing phase

Within 0.02 Å its space group is Fdd2, and its cell of 10 atoms has these vectors in Å, which fix x, y and z: a₁ = (0.0000, 0.0000, 3.8462); a₂ = (-5.2657, 0.0000, -1.9231); a₃ = (0.0000, -6.4245, -1.9231). Each atom's number in VASP's tables for this cell (a supercell has its own), its site and its fractional coordinates are:

(This output is printed above, under “NMR shieldings of KRbTa3AuO9, polymorph F1”.)

(This table is printed above, under “NMR shieldings of KRbTa3AuO9, polymorph F1”.)

The ground state in r²SCAN, on a 7×5×4 mesh, where the highest filled level is at 4.4610 and the lowest empty one at 5.7870 eV. Its core levels, by atom, are:

```
       N       E                     dE             d eps       ncg     rms          rms(c)
DAV:   9    -0.236975839676E+03    0.12755E-05   -0.41710E-06  6652   0.241E-02
   1 F= -.23697584E+03 E0= -.23697584E+03  d E =-.317048E-91

the core state eigenenergies are
   1-  1s   -514.0157
   2-  1s   -514.0157
   3-  1s   -514.7724
   4-  1s   -514.7724
   5-  1s   -514.7724
   6-  1s   -514.7724
   7-  1s -80956.0224  2s -14322.1151  2p -12388.9305  3s  -3396.0115  3p  -2833.7135
       3d  -2234.9656  4s   -744.4597  4p   -559.0312  4d   -336.1421  4f    -88.3817
   8-  1s -80956.0224  2s -14322.1151  2p -12388.9305  3s  -3396.0115  3p  -2833.7135
       3d  -2234.9656  4s   -744.4597  4p   -559.0312  4d   -336.1421  4f    -88.3817
   9-  1s -80956.0224  2s -14322.1151  2p -12388.9305  3s  -3396.0115  3p  -2833.7135
       3d  -2234.9656  4s   -744.4597  4p   -559.0312  4d   -336.1421  4f    -88.3817
  10-  1s -80956.0224  2s -14322.1151  2p -12388.9305  3s  -3396.0115  3p  -2833.7135
       3d  -2234.9656  4s   -744.4597  4p   -559.0312  4d   -336.1421  4f    -88.3817
```

The ground state in LAK, on a 7×5×4 mesh, where the highest filled level is at 4.6085 and the lowest empty one at 6.0811 eV. Its core levels, by atom, are:

```
       N       E                     dE             d eps       ncg     rms          rms(c)
DAV:  17     0.195247915479E+03    0.10256E-05   -0.19718E-06  6905   0.265E-02
   1 F= 0.19524792E+03 E0= 0.19524792E+03  d E =-.343958E-19

the core state eigenenergies are
   1-  1s   -514.4307
   2-  1s   -514.4318
   3-  1s   -515.1257
   4-  1s   -515.1255
   5-  1s   -515.1278
   6-  1s   -515.1260
   7-  1s -80989.9787  2s -14343.5318  2p -12412.4296  3s  -3405.5361  3p  -2843.7852
       3d  -2246.3604  4s   -748.9347  4p   -563.4490  4d   -340.6054  4f    -92.2090
   8-  1s -80989.9787  2s -14343.5318  2p -12412.4296  3s  -3405.5361  3p  -2843.7852
       3d  -2246.3604  4s   -748.9347  4p   -563.4490  4d   -340.6054  4f    -92.2090
   9-  1s -80989.9787  2s -14343.5318  2p -12412.4295  3s  -3405.5361  3p  -2843.7852
       3d  -2246.3604  4s   -748.9347  4p   -563.4490  4d   -340.6054  4f    -92.2090
  10-  1s -80989.9786  2s -14343.5317  2p -12412.4295  3s  -3405.5361  3p  -2843.7851
       3d  -2246.3603  4s   -748.9347  4p   -563.4489  4d   -340.6053  4f    -92.2090
```

A level's depth is the highest filled level less its own energy:

| Site | Shell | Depth in r²SCAN (eV) | Depth in LAK (eV) |
| --- | --- | --- | --- |
| O1 | 1s | 518.477 | 519.040 |
| O2 | 1s | 519.233 | 519.735 |
| Au1 | 4f | 92.843 | 96.818 |

Its holes are made in a supercell of 50 atoms, in which a hole's images lie at least 8.6 Å away. The electron leaves the cell, whose charge a uniform background cancels.

The charge's images are screened by the electrons' permittivity, which r²SCAN gives, for independent particles and at zero frequency, as:

```
  frequency dependent      REAL DIELECTRIC FUNCTION (independent particle, no local field effects) density-density
     E(ev)        X           Y           Z
  ------------------------------------------------
    0.000000   10.248699    8.975969    7.247971
```

Only the diagonal is shown and used.

With it, Ewald's sum for a point charge in this supercell gives 0.272 eV, which the images have taken off the hole's energy and is added back.

A hole in O1's 1s shell, on a 3×3×3 mesh. The settings with the hole are below, and then the last cycles without it and with it.

```
ENCUT = 450
LREAL = Auto
NBANDS = 208
ISMEAR = 0
SIGMA = 0.03
METAGGA = R2SCAN
ICORELEVEL = 2
CLNT = 1
CLN = 1
CLL = 0
CLZ = 1
NELECT = 400.0

       N       E                     dE             d eps       ncg     rms          rms(c)
DAV:   7    -0.119835372938E+04    0.83638E-04   -0.41665E-04  6880   0.910E-02    0.419E-02
DAV:   8    -0.119835371810E+04    0.11282E-04   -0.15658E-04  4136   0.382E-02
   1 F= -.11983537E+04 E0= -.11983537E+04  d E =-.759421E-16
the core state eigenenergies are
   1-  1s   -514.3155

       N       E                     dE             d eps       ncg     rms          rms(c)
DAV:  13    -0.133058719008E+04   -0.11226E-04   -0.12019E-03  7152   0.124E-01    0.539E-02
DAV:  14    -0.133058719273E+04   -0.26533E-05   -0.26535E-04  5280   0.550E-02
   1 F= -.13305872E+04 E0= -.13305872E+04  d E =-.735763E-13
```

VASP's list of core levels for the supercell without the hole has it at -514.3155 eV. So the hole adds (-1330.587) − (-1198.354) + (-514.316) + 0.272 = -646.277 eV to the level's depth.

A hole in O2's 1s shell, on a 3×3×3 mesh. The settings with the hole are below, and then the last cycles without it and with it.

```
ENCUT = 450
LREAL = Auto
NBANDS = 208
ISMEAR = 0
SIGMA = 0.03
METAGGA = R2SCAN
ICORELEVEL = 2
CLNT = 1
CLN = 1
CLL = 0
CLZ = 1
NELECT = 400.0

       N       E                     dE             d eps       ncg     rms          rms(c)
DAV:   6    -0.119834178083E+04    0.75199E-04   -0.17343E-03  9440   0.147E-01    0.756E-02
DAV:   7    -0.119834174961E+04    0.31214E-04   -0.37454E-04  5672   0.610E-02
   1 F= -.11983417E+04 E0= -.11983417E+04  d E =-.770582E-15
the core state eigenenergies are
   1-  1s   -515.0775

       N       E                     dE             d eps       ncg     rms          rms(c)
DAV:  13    -0.132979676295E+04    0.28035E-04   -0.11213E-03  8064   0.952E-02    0.546E-02
DAV:  14    -0.132979675503E+04    0.79201E-05   -0.15304E-04  3960   0.476E-02
   1 F= -.13297968E+04 E0= -.13297968E+04  d E =-.333927E-12
```

VASP's list of core levels for the supercell without the hole has it at -515.0775 eV. So the hole adds (-1329.797) − (-1198.342) + (-515.077) + 0.272 = -646.260 eV to the level's depth.

A hole in Au1's 4f shell, on a 3×3×3 mesh. The settings with the hole are below, and then the last cycles without it and with it.

```
ENCUT = 450
LREAL = Auto
NBANDS = 212
ISMEAR = 0
SIGMA = 0.03
NELECT = 408.0
METAGGA = R2SCAN
ICORELEVEL = 2
CLNT = 2
CLN = 4
CLL = 3
CLZ = 1

       N       E                     dE             d eps       ncg     rms          rms(c)
DAV:   8    -0.119765117558E+04    0.23802E-04   -0.34101E-03 10964   0.210E-01    0.702E-02
DAV:   9    -0.119765114916E+04    0.26427E-04   -0.19059E-04  4184   0.108E-01
   1 F= -.11976511E+04 E0= -.11976511E+04  d E =-.129658E-24
the core state eigenenergies are
  31-  1s -80956.2462  2s -14322.3399  2p -12389.1553  3s  -3396.2338  3p  -2833.9358
       3d  -2235.1884  4s   -744.6780  4p   -559.2491  4d   -336.3596  4f    -88.5982

       N       E                     dE             d eps       ncg     rms          rms(c)
DAV:  22    -0.156677679482E+04    0.13599E-03   -0.81713E-04  8056   0.114E-01    0.334E-01
DAV:  23    -0.156677681406E+04   -0.19238E-04   -0.21023E-04  5168   0.704E-02
   1 F= -.15667768E+04 E0= -.15667768E+04  d E =-.286083E-14
```

VASP's list of core levels for the supercell without the hole has it at -88.5982 eV. So the hole adds (-1566.777) − (-1197.651) + (-88.598) + 0.272 = -457.452 eV to the level's depth.

| Site | Depth (eV) | Hole taken from | What it adds (eV) | Sum (eV) |
| --- | --- | --- | --- | --- |
| O1 | 518.477 | O1 | -646.277 | -127.800 |
| O2 | 519.233 | O2 | -646.260 | -127.027 |
| Au1 | 92.843 | Au1 | -457.452 | -364.609 |

### Au, a competing phase

Within 0.02 Å its space group is Fm-3m, and its cell of 1 atom has these vectors in Å, which fix x, y and z: a₁ = (0.0000, 2.0514, 2.0514); a₂ = (2.0514, 0.0000, 2.0514); a₃ = (2.0514, 2.0514, 0.0000). Each atom's number in VASP's tables for this cell (a supercell has its own), its site and its fractional coordinates are:

```
  1 Au1   0.00000 0.00000 0.00000
```

| Site | Atoms in the cell | Neighbours (within 1.2 times either atom's nearest, as they are or scaled by covalent radii, with no atom but hydrogen between; a cation among anions lists only those) |
| --- | --- | --- |
| Au1 | 1 | 12 Au at 2.90 Å |

The ground state in r²SCAN, on a 14×14×14 mesh, where the Fermi level is at 8.3817 eV. Its core levels, by atom, are:

```
       N       E                     dE             d eps       ncg     rms          rms(c)
DAV:   7    -0.498839659577E+02   -0.66982E-07   -0.11227E-08  2381   0.259E-03
   1 F= -.49883966E+02 E0= -.49883359E+02  d E =-.121470E-02

the core state eigenenergies are
   1-  1s -80951.9610  2s -14318.0118  2p -12384.8276  3s  -3391.9137  3p  -2829.6157
       3d  -2230.8646  4s   -740.3646  4p   -554.9352  4d   -332.0445  4f    -84.2882
```

The ground state in LAK, on a 14×14×14 mesh, where the Fermi level is at 8.8516 eV. Its core levels, by atom, are:

```
       N       E                     dE             d eps       ncg     rms          rms(c)
DAV:   7     0.565352377715E+02    0.11544E-06   -0.29683E-07  4276   0.189E-02
   1 F= 0.56535238E+02 E0= 0.56536059E+02  d E =-.164322E-02

the core state eigenenergies are
   1-  1s -80985.6348  2s -14339.1474  2p -12408.0455  3s  -3401.1644  3p  -2839.4137
       3d  -2241.9850  4s   -744.5748  4p   -559.0876  4d   -336.2407  4f    -87.8443
```

A level's depth is the Fermi level less its own energy:

| Site | Shell | Depth in r²SCAN (eV) | Depth in LAK (eV) |
| --- | --- | --- | --- |
| Au1 | 4f | 92.670 | 96.696 |

Its holes are made in a supercell of 27 atoms, in which a hole's images lie at least 8.7 Å away. It has no gap, so the electron stays in the cell, at the Fermi level.

A hole in Au1's 4f shell, on a 5×5×5 mesh. The settings with the hole are below, and then the last cycles without it and with it.

```
ENCUT = 450
LREAL = Auto
NBANDS = 165
ISMEAR = 0
SIGMA = 0.1
NELECT = 306.0
METAGGA = R2SCAN
ICORELEVEL = 2
CLNT = 1
CLN = 4
CLL = 3
CLZ = 1

       N       E                     dE             d eps       ncg     rms          rms(c)
DAV:   8    -0.136531378367E+04    0.32066E-04   -0.32675E-04  7665   0.185E-01    0.283E-02
DAV:   9    -0.136531380817E+04   -0.24503E-04   -0.23123E-04  6007   0.398E-02
   1 F= -.13653138E+04 E0= -.13652997E+04  d E =-.281264E-01
the core state eigenenergies are
   1-  1s -80951.3501  2s -14317.4018  2p -12384.2178  3s  -3391.3008  3p  -2829.0028
       3d  -2230.2523  4s   -739.7470  4p   -554.3171  4d   -331.4259  4f    -83.6685

       N       E                     dE             d eps       ncg     rms          rms(c)
DAV:   9    -0.173013749393E+04   -0.49475E-04   -0.13483E-03 10762   0.208E-01    0.510E-01
DAV:  10    -0.173013749863E+04   -0.47039E-05   -0.13297E-04  5232   0.896E-02
   1 F= -.17301375E+04 E0= -.17301057E+04  d E =-.635655E-01
```

VASP's list of core levels for the supercell without the hole has it at -83.6685 eV, and that run has its Fermi level at 9.2103 eV. So the hole adds (-1730.106) − (-1365.300) + (-83.668) − (9.210) = -457.685 eV to the level's depth.

| Site | Depth (eV) | Hole taken from | What it adds (eV) | Sum (eV) |
| --- | --- | --- | --- | --- |
| Au1 | 92.670 | Au1 | -457.685 | -365.015 |

### Shifts

The mean of O's sums in K2Ta4O11, weighted by atoms, is -128.433 eV. So O1's line lies at -127.304 − (-128.433) = +1.13 eV from it. The column without the hole is the same difference of the depths alone, and the error bar is how much that changes in LAK.

| Element | Reference | Mean of its sums (eV) |
| --- | --- | --- |
| O | K2Ta4O11 | -128.433 |
| K | K2Ta4O11 | -139.511 |
| Rb | RbTaO3 | -103.285 |
| Ta | K2Ta4O11 | -193.174 |
| Au | Au2O3 | -364.609 |

| Line | Phase | Site | Atoms | Reference | Shift (eV) | That shell's level, without the hole (eV) | Own hole |
| --- | --- | --- | --- | --- | --- | --- | --- |
| O 1s | F1-1 | O1 | 2 | K2Ta4O11 | +1.13 ± 0.09 | +1.12 | no |
| O 1s | F1-1 | O2 | 2 | K2Ta4O11 | +1.06 ± 0.13 | +1.12 | yes |
| O 1s | F1-1 | O3 | 2 | K2Ta4O11 | +1.60 ± 0.09 | +1.59 | no |
| O 1s | F1-1 | O4 | 2 | K2Ta4O11 | +1.41 ± 0.09 | +1.39 | no |
| O 1s | F1-1 | O5 | 2 | K2Ta4O11 | +1.85 ± 0.04 | +1.92 | no |
| O 1s | F1-1 | O6 | 2 | K2Ta4O11 | +1.37 ± 0.09 | +1.36 | no |
| O 1s | F1-1 | O7 | 2 | K2Ta4O11 | +1.10 ± 0.08 | +1.03 | yes |
| O 1s | F1-1 | O8 | 2 | K2Ta4O11 | +1.67 ± 0.03 | +1.84 | yes |
| O 1s | F1-1 | O9 | 2 | K2Ta4O11 | +1.50 ± 0.08 | +1.49 | no |
| O 1s | F1-1 | O10 | 2 | K2Ta4O11 | +1.45 ± 0.09 | +1.44 | yes |
| O 1s | F1-1 | O11 | 2 | K2Ta4O11 | +0.84 ± 0.13 | +0.87 | yes |
| O 1s | F1-1 | O12 | 2 | K2Ta4O11 | +1.64 ± 0.07 | +1.63 | yes |
| O 1s | F1-1 | O13 | 2 | K2Ta4O11 | +1.91 ± 0.03 | +1.98 | yes |
| O 1s | F1-1 | O14 | 2 | K2Ta4O11 | +1.87 ± 0.05 | +2.02 | yes |
| O 1s | F1-1 | O15 | 2 | K2Ta4O11 | +1.65 ± 0.10 | +1.63 | no |
| O 1s | F1-1 | O16 | 2 | K2Ta4O11 | +1.91 ± 0.10 | +1.90 | no |
| O 1s | F1-1 | O17 | 2 | K2Ta4O11 | +1.47 ± 0.09 | +1.46 | no |
| O 1s | F1-1 | O18 | 2 | K2Ta4O11 | +1.16 ± 0.09 | +1.22 | no |
| O 1s | F1-8 | O1 | 1 | K2Ta4O11 | +1.08 ± 0.09 | +1.09 | yes |
| O 1s | F1-8 | O2 | 1 | K2Ta4O11 | +1.10 ± 0.13 | +1.13 | no |
| O 1s | F1-8 | O3 | 1 | K2Ta4O11 | +1.58 ± 0.10 | +1.57 | no |
| O 1s | F1-8 | O4 | 1 | K2Ta4O11 | +1.39 ± 0.09 | +1.39 | no |
| O 1s | F1-8 | O5 | 1 | K2Ta4O11 | +1.89 ± 0.05 | +1.94 | no |
| O 1s | F1-8 | O6 | 1 | K2Ta4O11 | +1.33 ± 0.09 | +1.33 | no |
| O 1s | F1-8 | O7 | 1 | K2Ta4O11 | +1.09 ± 0.08 | +1.02 | yes |
| O 1s | F1-8 | O8 | 1 | K2Ta4O11 | +1.66 ± 0.03 | +1.83 | yes |
| O 1s | F1-8 | O9 | 1 | K2Ta4O11 | +1.47 ± 0.08 | +1.46 | no |
| O 1s | F1-8 | O10 | 1 | K2Ta4O11 | +1.45 ± 0.09 | +1.45 | yes |
| O 1s | F1-8 | O11 | 1 | K2Ta4O11 | +0.84 ± 0.13 | +0.87 | yes |
| O 1s | F1-8 | O12 | 1 | K2Ta4O11 | +1.65 ± 0.08 | +1.63 | yes |
| O 1s | F1-8 | O13 | 1 | K2Ta4O11 | +1.61 ± 0.08 | +1.63 | no |
| O 1s | F1-8 | O14 | 1 | K2Ta4O11 | +0.88 ± 0.13 | +0.91 | no |
| O 1s | F1-8 | O15 | 1 | K2Ta4O11 | +1.49 ± 0.08 | +1.49 | no |
| O 1s | F1-8 | O16 | 1 | K2Ta4O11 | +1.43 ± 0.09 | +1.43 | no |
| O 1s | F1-8 | O17 | 1 | K2Ta4O11 | +1.11 ± 0.08 | +1.03 | no |
| O 1s | F1-8 | O18 | 1 | K2Ta4O11 | +1.69 ± 0.04 | +1.86 | no |
| O 1s | F1-8 | O19 | 1 | K2Ta4O11 | +1.72 ± 0.04 | +1.89 | no |
| O 1s | F1-8 | O20 | 1 | K2Ta4O11 | +1.34 ± 0.09 | +1.33 | no |
| O 1s | F1-8 | O21 | 1 | K2Ta4O11 | +1.58 ± 0.10 | +1.57 | no |
| O 1s | F1-8 | O22 | 1 | K2Ta4O11 | +1.39 ± 0.09 | +1.38 | no |
| O 1s | F1-8 | O23 | 1 | K2Ta4O11 | +1.02 ± 0.12 | +1.05 | no |
| O 1s | F1-8 | O24 | 1 | K2Ta4O11 | +1.12 ± 0.09 | +1.10 | no |
| O 1s | F1-8 | O25 | 1 | K2Ta4O11 | +1.89 ± 0.03 | +1.94 | no |
| O 1s | F1-8 | O26 | 1 | K2Ta4O11 | +1.85 ± 0.05 | +2.00 | no |
| O 1s | F1-8 | O27 | 1 | K2Ta4O11 | +1.60 ± 0.09 | +1.60 | no |
| O 1s | F1-8 | O28 | 1 | K2Ta4O11 | +1.90 ± 0.10 | +1.89 | no |
| O 1s | F1-8 | O29 | 1 | K2Ta4O11 | +1.46 ± 0.10 | +1.46 | no |
| O 1s | F1-8 | O30 | 1 | K2Ta4O11 | +1.19 ± 0.10 | +1.20 | no |
| O 1s | F1-8 | O31 | 1 | K2Ta4O11 | +1.45 ± 0.10 | +1.44 | no |
| O 1s | F1-8 | O32 | 1 | K2Ta4O11 | +1.19 ± 0.10 | +1.20 | no |
| O 1s | F1-8 | O33 | 1 | K2Ta4O11 | +1.64 ± 0.10 | +1.63 | no |
| O 1s | F1-8 | O34 | 1 | K2Ta4O11 | +1.90 ± 0.10 | +1.89 | no |
| O 1s | F1-8 | O35 | 1 | K2Ta4O11 | +1.88 ± 0.04 | +2.03 | yes |
| O 1s | F1-8 | O36 | 1 | K2Ta4O11 | +1.92 ± 0.03 | +1.98 | yes |
| O 1s | K2Ta4O11 | O1 | 12 | K2Ta4O11 | -0.20 ± 0.01 | -0.14 | yes |
| O 1s | K2Ta4O11 | O2 | 4 | K2Ta4O11 | +0.30 ± <0.01 | +0.22 | yes |
| O 1s | K2Ta4O11 | O3 | 6 | K2Ta4O11 | +0.21 ± 0.02 | +0.13 | no |
| O 1s | RbTaO3 | O1 | 2 | K2Ta4O11 | -0.09 ± 0.05 | -0.22 | yes |
| O 1s | RbTaO3 | O2 | 4 | K2Ta4O11 | +0.08 ± 0.05 | +0.01 | yes |
| O 1s | RbTaO3 | O3 | 2 | K2Ta4O11 | -0.22 ± 0.09 | -0.25 | yes |
| O 1s | RbTaO3 | O4 | 4 | K2Ta4O11 | -0.06 ± 0.05 | -0.18 | yes |
| O 1s | Au2O3 | O1 | 2 | K2Ta4O11 | +0.63 ± 0.03 | +1.79 | yes |
| O 1s | Au2O3 | O2 | 4 | K2Ta4O11 | +1.41 ± 0.09 | +2.55 | yes |
| K 2p | F1-1 | K1 | 2 | K2Ta4O11 | +2.14 ± 0.04 | +1.96 | yes |
| K 2p | F1-1 | K2 | 2 | K2Ta4O11 | +2.09 ± 0.02 | +1.93 | yes |
| K 2p | F1-8 | K1 | 1 | K2Ta4O11 | +2.22 ± 0.05 | +2.02 | yes |
| K 2p | F1-8 | K2 | 1 | K2Ta4O11 | +2.26 ± 0.04 | +2.02 | yes |
| K 2p | F1-8 | K3 | 1 | K2Ta4O11 | +2.09 ± 0.02 | +1.93 | no |
| K 2p | F1-8 | K4 | 1 | K2Ta4O11 | +2.10 ± 0.02 | +1.94 | yes |
| Rb 3d | F1-1 | Rb1 | 2 | RbTaO3 | +1.14 ± 0.04 | +1.16 | yes |
| Rb 3d | F1-1 | Rb2 | 2 | RbTaO3 | +0.76 ± 0.05 | +0.82 | yes |
| Rb 3d | F1-8 | Rb1 | 1 | RbTaO3 | +1.18 ± 0.04 | +1.18 | yes |
| Rb 3d | F1-8 | Rb2 | 1 | RbTaO3 | +0.74 ± 0.05 | +0.80 | yes |
| Rb 3d | F1-8 | Rb3 | 1 | RbTaO3 | +1.16 ± 0.04 | +1.16 | yes |
| Rb 3d | F1-8 | Rb4 | 1 | RbTaO3 | +0.60 ± 0.05 | +0.70 | yes |
| Rb 3d | RbTaO3 | Rb1 | 2 | RbTaO3 | -0.34 ± 0.01 | -0.30 | yes |
| Rb 3d | RbTaO3 | Rb2 | 2 | RbTaO3 | +0.34 ± 0.01 | +0.30 | yes |
| Ta 4f | F1-1 | Ta1 | 2 | K2Ta4O11 | +0.89 ± 0.04 | +0.78 | no |
| Ta 4f | F1-1 | Ta2 | 2 | K2Ta4O11 | +1.20 ± 0.05 | +1.09 | yes |
| Ta 4f | F1-1 | Ta3 | 2 | K2Ta4O11 | +0.63 ± 0.04 | +0.52 | no |
| Ta 4f | F1-1 | Ta4 | 2 | K2Ta4O11 | +1.20 ± 0.05 | +1.09 | no |
| Ta 4f | F1-1 | Ta5 | 2 | K2Ta4O11 | +1.38 ± 0.06 | +1.34 | no |
| Ta 4f | F1-1 | Ta6 | 2 | K2Ta4O11 | +1.44 ± 0.05 | +1.40 | yes |
| Ta 4f | F1-8 | Ta1 | 1 | K2Ta4O11 | +1.05 ± 0.05 | +0.78 | no |
| Ta 4f | F1-8 | Ta2 | 1 | K2Ta4O11 | +1.21 ± 0.05 | +1.09 | no |
| Ta 4f | F1-8 | Ta3 | 1 | K2Ta4O11 | +1.18 ± 0.05 | +1.06 | no |
| Ta 4f | F1-8 | Ta4 | 1 | K2Ta4O11 | +0.81 ± 0.05 | +0.54 | yes |
| Ta 4f | F1-8 | Ta5 | 1 | K2Ta4O11 | +0.82 ± 0.05 | +0.55 | no |
| Ta 4f | F1-8 | Ta6 | 1 | K2Ta4O11 | +1.17 ± 0.05 | +1.05 | yes |
| Ta 4f | F1-8 | Ta7 | 1 | K2Ta4O11 | +1.45 ± 0.06 | +1.33 | no |
| Ta 4f | F1-8 | Ta8 | 1 | K2Ta4O11 | +0.99 ± 0.04 | +0.72 | no |
| Ta 4f | F1-8 | Ta9 | 1 | K2Ta4O11 | +1.50 ± 0.05 | +1.38 | no |
| Ta 4f | F1-8 | Ta10 | 1 | K2Ta4O11 | +1.46 ± 0.06 | +1.34 | no |
| Ta 4f | F1-8 | Ta11 | 1 | K2Ta4O11 | +1.21 ± 0.05 | +1.09 | no |
| Ta 4f | F1-8 | Ta12 | 1 | K2Ta4O11 | +1.53 ± 0.06 | +1.41 | no |
| Ta 4f | K2Ta4O11 | Ta1 | 2 | K2Ta4O11 | -0.27 ± 0.01 | -0.30 | yes |
| Ta 4f | K2Ta4O11 | Ta2 | 6 | K2Ta4O11 | +0.09 ± <0.01 | +0.10 | yes |
| Ta 4f | RbTaO3 | Ta1 | 2 | K2Ta4O11 | -0.10 ± 0.02 | -0.33 | yes |
| Ta 4f | RbTaO3 | Ta2 | 2 | K2Ta4O11 | -0.26 ± 0.01 | -0.58 | yes |
| Au 4f | F1-1 | Au1 | 2 | Au2O3 | -0.99 ± 0.03 | -1.78 | yes |
| Au 4f | F1-1 | Au2 | 2 | Au2O3 | -0.88 ± 0.03 | -1.73 | yes |
| Au 4f | F1-8 | Au1 | 1 | Au2O3 | -0.98 ± 0.03 | -1.77 | no |
| Au 4f | F1-8 | Au2 | 1 | Au2O3 | -0.98 ± 0.03 | -1.77 | yes |
| Au 4f | F1-8 | Au3 | 1 | Au2O3 | -0.87 ± 0.03 | -1.72 | yes |
| Au 4f | F1-8 | Au4 | 1 | Au2O3 | -0.87 ± 0.02 | -1.72 | no |
| Au 4f | Au | Au1 | 1 | Au2O3 | -0.41 ± 0.05 | -0.17 | yes |

The spacing of two elements' lines needs no valence top, and no correction for images while both holes stay compact, so its change from a competing phase is the surer mark. Its error bar is how much the same change, taken from the depths alone, differs in LAK.

| Lines | Phase | Competing phase | Difference of the mean sums (eV) | The same in the competing phase (eV) | Change (eV) |
| --- | --- | --- | --- | --- | --- |
| K 2p − O 1s | F1-1 | K2Ta4O11 | -10.442 | -11.078 | +0.64 ± 0.05 |
| K 2p − O 1s | F1-8 | K2Ta4O11 | -10.376 | -11.078 | +0.70 ± 0.05 |
| Rb 3d − O 1s | F1-1 | RbTaO3 | 24.625 | 25.197 | -0.57 ± 0.02 |
| Rb 3d − O 1s | F1-8 | RbTaO3 | 24.600 | 25.197 | -0.60 ± 0.02 |
| Ta 4f − O 1s | F1-1 | K2Ta4O11 | -65.095 | -64.741 | -0.35 ± 0.03 |
| Ta 4f − O 1s | F1-1 | RbTaO3 | -65.095 | -64.871 | -0.22 ± 0.01 |
| Ta 4f − O 1s | F1-8 | K2Ta4O11 | -65.008 | -64.741 | -0.27 ± 0.03 |
| Ta 4f − O 1s | F1-8 | RbTaO3 | -65.008 | -64.871 | -0.14 ± 0.01 |
| Au 4f − O 1s | F1-1 | Au2O3 | -238.587 | -237.324 | -1.26 ± 0.12 |
| Au 4f − O 1s | F1-8 | Au2O3 | -238.569 | -237.324 | -1.24 ± 0.12 |
| Ta 4f − K 2p | F1-1 | K2Ta4O11 | -54.653 | -53.663 | -0.99 ± 0.02 |
| Ta 4f − K 2p | F1-8 | K2Ta4O11 | -54.633 | -53.663 | -0.97 ± 0.02 |
| Ta 4f − Rb 3d | F1-1 | RbTaO3 | -89.720 | -90.068 | +0.35 ± 0.01 |
| Ta 4f − Rb 3d | F1-8 | RbTaO3 | -89.609 | -90.068 | +0.46 ± 0.01 |

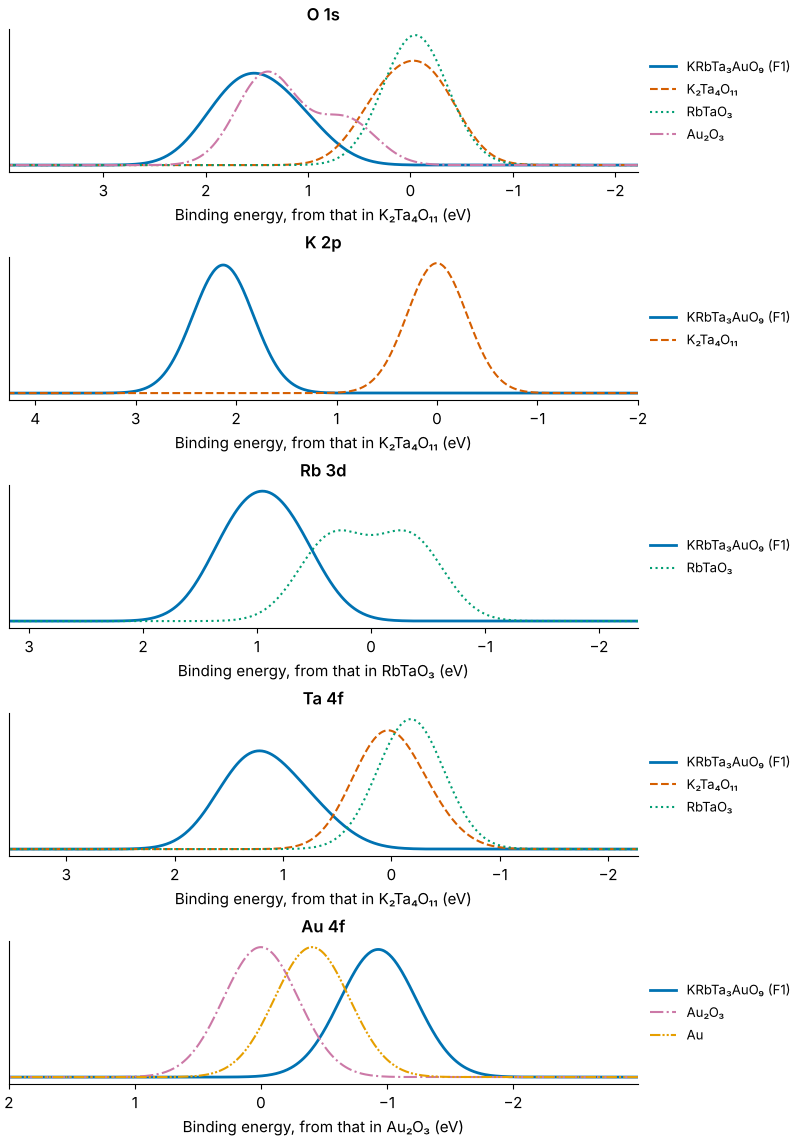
The core-level photoemission lines of KRbTa3AuO9 (F1) and of its competing phases, with a core hole, in r²SCAN. Each crystal's energies are counted from its own valence top, or Fermi level if it has no gap, so unless both are metals, an offset between two crystals' lines includes the difference between those zeros. Each panel's zero is the mean line of the phase that its axis names. Lines are drawn 0.7 eV wide, without spin–orbit partners or satellites.

### Wall times

Each is the whole time from the start to the converged result. Like runs can differ several times over from one machine to another.

```
VASP, r²SCAN, core levels, KRbTa3AuO9 (F1-1), 60 atoms, 500 eV, 3×3×2 k-points: 22.2 min on 16 virtual CPU cores (Intel(R) Xeon(R) Processor)
VASP, LAK, core levels, KRbTa3AuO9 (F1-1), 60 atoms, 500 eV, 3×3×2 k-points: 25.0 min on 16 virtual CPU cores (AMD EPYC)
VASP, r²SCAN, permittivity, KRbTa3AuO9 (F1-1), 60 atoms, 450 eV, 4×3×3 k-points: 15.3 min on 60 virtual CPU cores (AMD EPYC)
VASP, r²SCAN, ground state, a hole in O2's 1s and its K edge, KRbTa3AuO9 (F1-1), 60 atoms, 450 eV, 2×2×2 k-points, then 752 bands on 3×3×3: 23.3 min on 16 virtual CPU cores (AMD EPYC)
VASP, r²SCAN, ground state, a hole in O7's 1s and its K edge, KRbTa3AuO9 (F1-1), 60 atoms, 450 eV, 2×2×2 k-points, then 752 bands on 3×3×3: 17.0 min on 16 virtual CPU cores (AMD EPYC)
VASP, r²SCAN, ground state, a hole in O8's 1s and its K edge, KRbTa3AuO9 (F1-1), 60 atoms, 450 eV, 2×2×2 k-points, then 752 bands on 3×3×3: 19.6 min on 16 virtual CPU cores (AMD EPYC)
VASP, r²SCAN, ground state, a hole in O10's 1s and its K edge, KRbTa3AuO9 (F1-1), 60 atoms, 450 eV, 2×2×2 k-points, then 752 bands on 3×3×3: 13.3 min on 16 virtual CPU cores (AMD EPYC)
VASP, r²SCAN, ground state, a hole in O11's 1s and its K edge, KRbTa3AuO9 (F1-1), 60 atoms, 450 eV, 2×2×2 k-points, then 752 bands on 3×3×3: 23.2 min on 16 virtual CPU cores (AMD EPYC)
VASP, r²SCAN, ground state, a hole in O12's 1s and its K edge, KRbTa3AuO9 (F1-1), 60 atoms, 450 eV, 2×2×2 k-points, then 752 bands on 3×3×3: 16.3 min on 16 virtual CPU cores (Intel(R) Xeon(R) Processor)
VASP, r²SCAN, ground state, a hole in O13's 1s and its K edge, KRbTa3AuO9 (F1-1), 60 atoms, 450 eV, 2×2×2 k-points, then 752 bands on 3×3×3: 14.9 min on 16 virtual CPU cores (AMD EPYC)
VASP, r²SCAN, ground state, a hole in O14's 1s and its K edge, KRbTa3AuO9 (F1-1), 60 atoms, 450 eV, 2×2×2 k-points, then 752 bands on 3×3×3: 18.7 min on 16 virtual CPU cores (Intel(R) Xeon(R) Processor)
VASP, r²SCAN, ground state and a hole in K1's 2p, KRbTa3AuO9 (F1-1), 60 atoms, 450 eV, 2×2×2 k-points: 10.0 min on 16 virtual CPU cores (AMD EPYC)
VASP, r²SCAN, ground state and a hole in K2's 2p, KRbTa3AuO9 (F1-1), 60 atoms, 450 eV, 2×2×2 k-points: 9.2 min on 16 virtual CPU cores (AMD EPYC)
VASP, r²SCAN, ground state and a hole in Rb1's 3d, KRbTa3AuO9 (F1-1), 60 atoms, 450 eV, 2×2×2 k-points: 6.1 min on 16 virtual CPU cores (AMD EPYC)
VASP, r²SCAN, ground state and a hole in Rb2's 3d, KRbTa3AuO9 (F1-1), 60 atoms, 450 eV, 2×2×2 k-points: 6.9 min on 16 virtual CPU cores (AMD EPYC)
VASP, r²SCAN, ground state and a hole in Ta2's 4f, KRbTa3AuO9 (F1-1), 60 atoms, 450 eV, 2×2×2 k-points: 14.4 min on 16 virtual CPU cores (AMD EPYC)
VASP, r²SCAN, ground state and a hole in Ta6's 4f, KRbTa3AuO9 (F1-1), 60 atoms, 450 eV, 2×2×2 k-points: 14.9 min on 16 virtual CPU cores (Intel(R) Xeon(R) Processor)
VASP, r²SCAN, ground state and a hole in Au1's 4f, KRbTa3AuO9 (F1-1), 60 atoms, 450 eV, 2×2×2 k-points: 10.3 min on 16 virtual CPU cores (AMD EPYC)
VASP, r²SCAN, ground state and a hole in Au2's 4f, KRbTa3AuO9 (F1-1), 60 atoms, 450 eV, 2×2×2 k-points: 8.8 min on 16 virtual CPU cores (AMD EPYC)
VASP, r²SCAN, core levels, KRbTa3AuO9 (F1-8), 60 atoms, 500 eV, 3×3×2 k-points: 44.3 min on 16 virtual CPU cores (Intel(R) Xeon(R) Processor @ 2.80GHz)
VASP, LAK, core levels, KRbTa3AuO9 (F1-8), 60 atoms, 500 eV, 3×3×2 k-points: 82.3 min on 16 virtual CPU cores (AMD EPYC)
VASP, r²SCAN, permittivity, KRbTa3AuO9 (F1-8), 60 atoms, 450 eV, 4×3×3 k-points: 15.6 min on 60 virtual CPU cores (AMD EPYC)
VASP, r²SCAN, ground state, a hole in O1's 1s and its K edge, KRbTa3AuO9 (F1-8), 60 atoms, 450 eV, 2×2×2 k-points, then 752 bands on 3×3×3: 24.2 min on 16 virtual CPU cores (AMD EPYC)
VASP, r²SCAN, ground state, a hole in O7's 1s and its K edge, KRbTa3AuO9 (F1-8), 60 atoms, 450 eV, 2×2×2 k-points, then 752 bands on 3×3×3: 22.8 min on 16 virtual CPU cores (AMD EPYC)
VASP, r²SCAN, ground state, a hole in O8's 1s and its K edge, KRbTa3AuO9 (F1-8), 60 atoms, 450 eV, 2×2×2 k-points, then 752 bands on 3×3×3: 23.0 min on 16 virtual CPU cores (AMD EPYC)
VASP, r²SCAN, ground state, a hole in O10's 1s and its K edge, KRbTa3AuO9 (F1-8), 60 atoms, 450 eV, 2×2×2 k-points, then 752 bands on 3×3×3: 24.4 min on 16 virtual CPU cores (Intel(R) Xeon(R) Processor)
VASP, r²SCAN, ground state, a hole in O11's 1s and its K edge, KRbTa3AuO9 (F1-8), 60 atoms, 450 eV, 2×2×2 k-points, then 752 bands on 3×3×3: 25.9 min on 16 virtual CPU cores (AMD EPYC)
VASP, r²SCAN, ground state, a hole in O12's 1s and its K edge, KRbTa3AuO9 (F1-8), 60 atoms, 450 eV, 2×2×2 k-points, then 752 bands on 3×3×3: 24.5 min on 16 virtual CPU cores (Intel(R) Xeon(R) Processor @ 2.80GHz)
VASP, r²SCAN, ground state, a hole in O35's 1s and its K edge, KRbTa3AuO9 (F1-8), 60 atoms, 450 eV, 2×2×2 k-points, then 752 bands on 3×3×3: 15.0 min on 16 virtual CPU cores (Intel(R) Xeon(R) Processor)
VASP, r²SCAN, ground state, a hole in O36's 1s and its K edge, KRbTa3AuO9 (F1-8), 60 atoms, 450 eV, 2×2×2 k-points, then 752 bands on 3×3×3: 14.9 min on 16 virtual CPU cores (Intel(R) Xeon(R) Processor)
VASP, r²SCAN, ground state and a hole in K1's 2p, KRbTa3AuO9 (F1-8), 60 atoms, 450 eV, 2×2×2 k-points: 12.3 min on 16 virtual CPU cores (Intel(R) Xeon(R) Processor @ 2.80GHz)
VASP, r²SCAN, ground state and a hole in K2's 2p, KRbTa3AuO9 (F1-8), 60 atoms, 450 eV, 2×2×2 k-points: 11.5 min on 16 virtual CPU cores (AMD EPYC)
VASP, r²SCAN, ground state and a hole in K4's 2p, KRbTa3AuO9 (F1-8), 60 atoms, 450 eV, 2×2×2 k-points: 9.8 min on 16 virtual CPU cores (AMD EPYC)
VASP, r²SCAN, ground state and a hole in Rb1's 3d, KRbTa3AuO9 (F1-8), 60 atoms, 450 eV, 2×2×2 k-points: 10.0 min on 16 virtual CPU cores (AMD EPYC)
VASP, r²SCAN, ground state and a hole in Rb2's 3d, KRbTa3AuO9 (F1-8), 60 atoms, 450 eV, 2×2×2 k-points: 9.6 min on 16 virtual CPU cores (AMD EPYC)
VASP, r²SCAN, ground state and a hole in Rb3's 3d, KRbTa3AuO9 (F1-8), 60 atoms, 450 eV, 2×2×2 k-points: 10.2 min on 16 virtual CPU cores (AMD EPYC)
VASP, r²SCAN, ground state and a hole in Rb4's 3d, KRbTa3AuO9 (F1-8), 60 atoms, 450 eV, 2×2×2 k-points: 11.6 min on 16 virtual CPU cores (AMD EPYC)
VASP, r²SCAN, ground state and a hole in Ta4's 4f, KRbTa3AuO9 (F1-8), 60 atoms, 450 eV, 2×2×2 k-points: 15.2 min on 16 virtual CPU cores (AMD EPYC)
VASP, r²SCAN, ground state and a hole in Ta6's 4f, KRbTa3AuO9 (F1-8), 60 atoms, 450 eV, 2×2×2 k-points: 26.0 min on 16 virtual CPU cores (AMD EPYC)
VASP, r²SCAN, ground state and a hole in Au2's 4f, KRbTa3AuO9 (F1-8), 60 atoms, 450 eV, 2×2×2 k-points: 9.3 min on 16 virtual CPU cores (AMD EPYC)
VASP, r²SCAN, ground state and a hole in Au3's 4f, KRbTa3AuO9 (F1-8), 60 atoms, 450 eV, 2×2×2 k-points: 9.2 min on 16 virtual CPU cores (AMD EPYC)
VASP, r²SCAN, core levels, K2Ta4O11, 34 atoms, 500 eV, 5×4×2 k-points: 7.2 min on 16 virtual CPU cores (AMD EPYC)
VASP, LAK, core levels, K2Ta4O11, 34 atoms, 500 eV, 5×4×2 k-points: 6.6 min on 16 virtual CPU cores (AMD EPYC)
VASP, r²SCAN, permittivity, K2Ta4O11, 34 atoms, 450 eV, 4×4×2 k-points: 6.5 min on 16 virtual CPU cores (AMD EPYC)
VASP, r²SCAN, ground state, a hole in O1's 1s and its K edge, K2Ta4O11, 102 atoms, 450 eV, 2×2×2 k-points, then 1088 bands on 3×3×2: 46.6 min on 16 virtual CPU cores (AMD EPYC)
VASP, r²SCAN, ground state, a hole in O2's 1s and its K edge, K2Ta4O11, 102 atoms, 450 eV, 2×2×2 k-points, then 1088 bands on 3×3×2: 55.2 min on 16 virtual CPU cores (AMD EPYC)
VASP, r²SCAN, ground state and a hole in K1's 2p, K2Ta4O11, 102 atoms, 450 eV, 2×2×2 k-points: 27.2 min on 16 virtual CPU cores (AMD EPYC)
VASP, r²SCAN, ground state and a hole in Ta1's 4f, K2Ta4O11, 102 atoms, 450 eV, 2×2×2 k-points: 95.4 min on 16 virtual CPU cores (AMD EPYC)
VASP, r²SCAN, ground state and a hole in Ta2's 4f, K2Ta4O11, 102 atoms, 450 eV, 2×2×2 k-points: 139.5 min on 16 virtual CPU cores (AMD EPYC)
VASP, r²SCAN, core levels, RbTaO3, 20 atoms, 500 eV, 4×4×3 k-points: 2.2 min on 16 virtual CPU cores (AMD EPYC)
VASP, LAK, core levels, RbTaO3, 20 atoms, 500 eV, 4×4×3 k-points: 2.7 min on 16 virtual CPU cores (AMD EPYC)
VASP, r²SCAN, permittivity, RbTaO3, 20 atoms, 450 eV, 4×4×3 k-points: 3.9 min on 16 virtual CPU cores (AMD EPYC)
VASP, r²SCAN, ground state, a hole in O1's 1s and its K edge, RbTaO3, 40 atoms, 450 eV, 3×2×2 k-points, then 528 bands on 4×3×3: 12.3 min on 16 virtual CPU cores (AMD EPYC)
VASP, r²SCAN, ground state, a hole in O2's 1s and its K edge, RbTaO3, 40 atoms, 450 eV, 3×2×2 k-points, then 528 bands on 4×3×3: 11.6 min on 16 virtual CPU cores (AMD EPYC)
VASP, r²SCAN, ground state, a hole in O3's 1s and its K edge, RbTaO3, 40 atoms, 450 eV, 3×2×2 k-points, then 528 bands on 4×3×3: 12.7 min on 16 virtual CPU cores (AMD EPYC)
VASP, r²SCAN, ground state, a hole in O4's 1s and its K edge, RbTaO3, 40 atoms, 450 eV, 3×2×2 k-points, then 528 bands on 4×3×3: 9.1 min on 16 virtual CPU cores (AMD EPYC)
VASP, r²SCAN, ground state and a hole in Rb1's 3d, RbTaO3, 40 atoms, 450 eV, 3×2×2 k-points: 5.1 min on 16 virtual CPU cores (AMD EPYC)
VASP, r²SCAN, ground state and a hole in Rb2's 3d, RbTaO3, 40 atoms, 450 eV, 3×2×2 k-points: 2.8 min on 16 virtual CPU cores (AMD EPYC)
VASP, r²SCAN, ground state and a hole in Ta1's 4f, RbTaO3, 40 atoms, 450 eV, 3×2×2 k-points: 11.9 min on 16 virtual CPU cores (AMD EPYC)
VASP, r²SCAN, ground state and a hole in Ta2's 4f, RbTaO3, 40 atoms, 450 eV, 3×2×2 k-points: 4.4 min on 16 virtual CPU cores (AMD EPYC)
VASP, r²SCAN, core levels, Au2O3, 10 atoms, 500 eV, 7×5×4 k-points: 1.4 min on 16 virtual CPU cores (AMD EPYC)
VASP, LAK, core levels, Au2O3, 10 atoms, 500 eV, 7×5×4 k-points: 3.9 min on 16 virtual CPU cores (AMD EPYC)
VASP, r²SCAN, permittivity, Au2O3, 10 atoms, 450 eV, 8×5×4 k-points: 1.3 min on 16 virtual CPU cores (AMD EPYC)
VASP, r²SCAN, ground state, a hole in O1's 1s and its K edge, Au2O3, 50 atoms, 450 eV, 3×3×3 k-points, then 576 bands on 3×3×3: 11.0 min on 16 virtual CPU cores (AMD EPYC)
VASP, r²SCAN, ground state, a hole in O2's 1s and its K edge, Au2O3, 50 atoms, 450 eV, 3×3×3 k-points, then 576 bands on 3×3×3: 17.2 min on 16 virtual CPU cores (AMD EPYC)
VASP, r²SCAN, ground state and a hole in Au1's 4f, Au2O3, 50 atoms, 450 eV, 3×3×3 k-points: 12.3 min on 16 virtual CPU cores (AMD EPYC)
VASP, r²SCAN, core levels, Au, 1 atoms, 500 eV, 14×14×14 k-points: 0.22 min on 16 virtual CPU cores (AMD EPYC)
VASP, LAK, core levels, Au, 1 atoms, 500 eV, 14×14×14 k-points: 0.17 min on 16 virtual CPU cores (Intel(R) Xeon(R) Processor)
VASP, r²SCAN, ground state and a hole in Au1's 4f, Au, 27 atoms, 450 eV, 5×5×5 k-points: 8.8 min on 16 virtual CPU cores (AMD EPYC)
```

## Valence photoemission of KRbTa3AuO9, polymorph F1

An X-ray ejects a valence electron from close to a nucleus, where its orbital is much as in the free atom. So the spectrum is the density of filled states, with each element's s, p, d and f parts weighted by that atomic shell's cross-section: I(E) = Σ (σ/s) × D(E), with s the share that is explained below. The weights fall at different rates as the photons harden, so two photon energies tell the orbitals apart.

The states are from r²SCAN, at a cutoff of 500 eV, on the structure that r²SCAN+rVV10 relaxed, and are repeated in LAK, a meta-GGA of another design, for an error bar. Their energies are Kohn–Sham levels, which put localised bands at too small a binding energy. Spin–orbit splitting, satellites, lifetimes and the angle of emission are left out. Spectra are broadened to 0.6 eV at half height.

A cross-section is for a whole electron, while D(E) counts only the part of each state that lies inside the atoms' spheres. So each cross-section is divided by the share of the free atom's orbital that lies inside the same sphere. That is rough where the share is small, as for a cation's empty outer shells.

Nothing bound by more than 34 eV is shown. The line of Ta 4f is missing too, since that shell is frozen, though it would lie among these bands and could be the tallest.

Orderings of polymorph F1: F1-1, P-1, 60 atoms, standing for orderings with 68% of the polymorph's weight at 300 K; F1-8, P1, 60 atoms, standing for orderings with 28% of the polymorph's weight at 300 K. Taken as metals: Au.

For reference, K2Ta4O11, RbTaO3, Au2O3 and Au are relaxed in the same way and put through the same calculation. They made up the lowest mixture of competing phases at 0 K in the learned potential of the structure search. DFT may favour another mixture, so a sample that split could hold other phases, with other spectra.

The cross-sections are calculated for free atoms in their ground configurations, in the Hartree–Fock–Slater model, without relativity. For each electron of a shell l they are σ = (4π²αω/3)[l R(l − 1)² + (l + 1) R(l + 1)²]/(2l + 1), with R the radial dipole integral to the continuum. Each orbital is given the cross-section of the element's outermost shell of that kind. Where the filled s or p shell beneath is in the valence too, states within 6 eV of that deep band's peak are given the deep shell's cross-section instead. A d or f part with no such shell in the valence is mostly the neighbours' tails, and gets no weight.

| Shell | Level in the free atom (eV) | Barns per electron at 1.5 keV | Barns per electron at 6 keV | Radius set for the sphere (Å) | Share inside it |
| --- | --- | --- | --- | --- | --- |
| O 2s | -29.2 | 934 | 18.3 | 0.85 | 0.85 |
| O 2p | -14.2 | 63.5 | 0.31 | 0.85 | 0.778 |
| K 4s | -4.2 | 92.7 | 3.65 | 1.45 | 0.0918 |
| K 3s | -40.2 | 1890 | 75.2 | 1.45 | 0.992 |
| K 4p | -2.7 | 19.1 | 0.226 | 1.45 | 0.0236 |
| K 3p | -23.6 | 799 | 9.34 | 1.45 | 0.975 |
| Rb 5s | -4.0 | 94.8 | 5.84 | 1.45 | 0.0643 |
| Rb 4s | -35.6 | 1690 | 105 | 1.45 | 0.981 |
| Rb 5p | -2.5 | 39.7 | 1.16 | 1.45 | 0.0171 |
| Rb 4p | -20.1 | 1380 | 40.5 | 1.45 | 0.94 |
| Ta 6s | -6.4 | 252 | 19.2 | 1.45 | 0.276 |
| Ta 6p | -3.3 | 106 | 7.02 | 1.45 | 0.0776 |
| Ta 5d | -8.0 | 1380 | 42.3 | 1.45 | 0.845 |
| Au 6s | -6.5 | 273 | 21.2 | 1.36 | 0.304 |
| Au 5d | -12.6 | 2590 | 94.9 | 1.36 | 0.938 |
| Au 6p | -3.3 | 84.4 | 5.98 | 1.36 | 0.0732 |

### KRbTa3AuO9, polymorph F1, ordering F1-1

In r²SCAN, on a 4×3×3 mesh, the highest filled level is at 3.8870 eV. The settings and the last cycles are below, and then, as a sample of VASP's projections, those of the highest filled band at the first k-point. The atoms are 36 O, 4 K, 4 Rb, 12 Ta, 4 Au, in that order.

```
ENCUT = 500
ISMEAR = 0
SIGMA = 0.03
METAGGA = R2SCAN
LORBIT = 1
RWIGS = 0.85 1.45 1.45 1.45 1.36

       N       E                     dE             d eps       ncg     rms          rms(c)
DAV:  10    -0.128571828295E+04    0.66014E-04   -0.55980E-04 15336   0.131E-01    0.218E-01
DAV:  11    -0.128571826631E+04    0.16645E-04   -0.13968E-04 10352   0.862E-02
   1 F= -.12857183E+04 E0= -.12857183E+04  d E =-.241218E-50

band   260 # energy    3.88571653 # occ.  2.00000000
ion      s     py     pz     px    dxy    dyz    dz2    dxz  x2-y2  fy3x2   fxyz   fyz2    fz3   fxz2   fzx2    fx3    tot
    1  0.000  0.000  0.000  0.000  0.000  0.000  0.000  0.000  0.000  0.000  0.000  0.000  0.000  0.000  0.000  0.000  0.000
    2  0.000  0.000  0.001  0.000  0.000  0.000  0.000  0.000  0.000  0.000  0.000  0.000  0.000  0.000  0.000  0.000  0.001
    3  0.000  0.001  0.000  0.000  0.000  0.000  0.000  0.000  0.000  0.000  0.000  0.000  0.000  0.000  0.000  0.000  0.001
    4  0.000  0.000  0.002  0.000  0.000  0.000  0.000  0.000  0.000  0.000  0.000  0.000  0.000  0.000  0.000  0.000  0.002
    5  0.000  0.004  0.002  0.002  0.000  0.000  0.000  0.000  0.000  0.000  0.000  0.000  0.000  0.000  0.000  0.000  0.009
    6  0.000  0.000  0.000  0.000  0.000  0.000  0.000  0.000  0.000  0.000  0.000  0.000  0.000  0.000  0.000  0.000  0.000
    7  0.000  0.000  0.000  0.000  0.000  0.000  0.000  0.000  0.000  0.000  0.000  0.000  0.000  0.000  0.000  0.000  0.001
    8  0.000  0.004  0.001  0.003  0.000  0.000  0.000  0.000  0.000  0.000  0.000  0.000  0.000  0.000  0.000  0.000  0.009
    9  0.000  0.000  0.000  0.000  0.000  0.000  0.000  0.000  0.000  0.000  0.000  0.000  0.000  0.000  0.000  0.000  0.000
   10  0.000  0.001  0.000  0.001  0.000  0.000  0.000  0.000  0.000  0.000  0.000  0.000  0.000  0.000  0.000  0.000  0.002
   11  0.000  0.000  0.000  0.000  0.000  0.000  0.000  0.000  0.000  0.000  0.000  0.000  0.000  0.000  0.000  0.000  0.000
   12  0.000  0.000  0.000  0.000  0.000  0.000  0.000  0.000  0.000  0.000  0.000  0.000  0.000  0.000  0.000  0.000  0.000
   13  0.000  0.000  0.000  0.000  0.000  0.000  0.000  0.000  0.000  0.000  0.000  0.000  0.000  0.000  0.000  0.000  0.000
   14  0.000  0.000  0.000  0.000  0.000  0.000  0.000  0.000  0.000  0.000  0.000  0.000  0.000  0.000  0.000  0.000  0.000
   15  0.000  0.000  0.000  0.000  0.000  0.000  0.000  0.000  0.000  0.000  0.000  0.000  0.000  0.000  0.000  0.000  0.000
   16  0.000  0.001  0.000  0.001  0.000  0.000  0.000  0.000  0.000  0.000  0.000  0.000  0.000  0.000  0.000  0.000  0.002
   17  0.000  0.000  0.000  0.000  0.000  0.000  0.000  0.000  0.000  0.000  0.000  0.000  0.000  0.000  0.000  0.000  0.001
   18  0.000  0.004  0.001  0.003  0.000  0.000  0.000  0.000  0.000  0.000  0.000  0.000  0.000  0.000  0.000  0.000  0.009
   19  0.000  0.004  0.002  0.002  0.000  0.000  0.000  0.000  0.000  0.000  0.000  0.000  0.000  0.000  0.000  0.000  0.009
   20  0.000  0.000  0.000  0.000  0.000  0.000  0.000  0.000  0.000  0.000  0.000  0.000  0.000  0.000  0.000  0.000  0.000
   21  0.000  0.001  0.000  0.000  0.000  0.000  0.000  0.000  0.000  0.000  0.000  0.000  0.000  0.000  0.000  0.000  0.001
   22  0.000  0.000  0.002  0.000  0.000  0.000  0.000  0.000  0.000  0.000  0.000  0.000  0.000  0.000  0.000  0.000  0.002
   23  0.000  0.000  0.001  0.000  0.000  0.000  0.000  0.000  0.000  0.000  0.000  0.000  0.000  0.000  0.000  0.000  0.001
   24  0.000  0.000  0.000  0.000  0.000  0.000  0.000  0.000  0.000  0.000  0.000  0.000  0.000  0.000  0.000  0.000  0.000
   25  0.000  0.010  0.002  0.000  0.000  0.000  0.000  0.000  0.000  0.000  0.000  0.000  0.000  0.000  0.000  0.000  0.013
   26  0.000  0.005  0.001  0.009  0.000  0.000  0.000  0.000  0.000  0.000  0.000  0.000  0.000  0.000  0.000  0.000  0.015
   27  0.000  0.000  0.000  0.001  0.000  0.000  0.000  0.000  0.000  0.000  0.000  0.000  0.000  0.000  0.000  0.000  0.001
   28  0.000  0.000  0.000  0.001  0.000  0.000  0.000  0.000  0.000  0.000  0.000  0.000  0.000  0.000  0.000  0.000  0.001
   29  0.000  0.003  0.002  0.000  0.000  0.000  0.000  0.000  0.000  0.000  0.000  0.000  0.000  0.000  0.000  0.000  0.005
   30  0.000  0.000  0.001  0.000  0.000  0.000  0.000  0.000  0.000  0.000  0.000  0.000  0.000  0.000  0.000  0.000  0.001
   31  0.000  0.003  0.002  0.000  0.000  0.000  0.000  0.000  0.000  0.000  0.000  0.000  0.000  0.000  0.000  0.000  0.005
   32  0.000  0.000  0.001  0.000  0.000  0.000  0.000  0.000  0.000  0.000  0.000  0.000  0.000  0.000  0.000  0.000  0.001
   33  0.000  0.000  0.000  0.001  0.000  0.000  0.000  0.000  0.000  0.000  0.000  0.000  0.000  0.000  0.000  0.000  0.001
   34  0.000  0.000  0.000  0.001  0.000  0.000  0.000  0.000  0.000  0.000  0.000  0.000  0.000  0.000  0.000  0.000  0.001
   35  0.000  0.005  0.001  0.009  0.000  0.000  0.000  0.000  0.000  0.000  0.000  0.000  0.000  0.000  0.000  0.000  0.015
   36  0.000  0.010  0.002  0.000  0.000  0.000  0.000  0.000  0.000  0.000  0.000  0.000  0.000  0.000  0.000  0.000  0.013
   37  0.000  0.000  0.000  0.000  0.000  0.000  0.000  0.000  0.000  0.000  0.000  0.000  0.000  0.000  0.000  0.000  0.000
   38  0.000  0.000  0.000  0.000  0.000  0.000  0.000  0.000  0.000  0.000  0.000  0.000  0.000  0.000  0.000  0.000  0.000
   39  0.000  0.000  0.000  0.000  0.000  0.000  0.000  0.000  0.000  0.000  0.000  0.000  0.000  0.000  0.000  0.000  0.001
   40  0.000  0.000  0.000  0.000  0.000  0.000  0.000  0.000  0.000  0.000  0.000  0.000  0.000  0.000  0.000  0.000  0.001
   41  0.000  0.000  0.000  0.000  0.000  0.000  0.000  0.000  0.000  0.000  0.000  0.000  0.000  0.000  0.000  0.000  0.000
   42  0.000  0.000  0.000  0.000  0.000  0.000  0.000  0.000  0.000  0.000  0.000  0.000  0.000  0.000  0.000  0.000  0.000
   43  0.000  0.000  0.000  0.000  0.000  0.000  0.000  0.000  0.000  0.000  0.000  0.000  0.000  0.000  0.000  0.000  0.000
   44  0.000  0.000  0.000  0.000  0.000  0.000  0.000  0.000  0.000  0.000  0.000  0.000  0.000  0.000  0.000  0.000  0.000
   45  0.000  0.000  0.000  0.000  0.000  0.000  0.000  0.000  0.000  0.000  0.000  0.000  0.000  0.000  0.000  0.000  0.001
   46  0.000  0.000  0.000  0.000  0.000  0.001  0.000  0.000  0.001  0.000  0.000  0.000  0.000  0.000  0.000  0.000  0.002
   47  0.000  0.000  0.000  0.000  0.000  0.001  0.000  0.000  0.001  0.000  0.000  0.000  0.000  0.000  0.000  0.000  0.002
   48  0.000  0.000  0.000  0.000  0.000  0.000  0.000  0.000  0.000  0.000  0.000  0.000  0.000  0.000  0.000  0.000  0.001
   49  0.000  0.000  0.000  0.000  0.000  0.000  0.000  0.000  0.000  0.000  0.000  0.000  0.000  0.000  0.000  0.000  0.001
   50  0.000  0.000  0.000  0.000  0.000  0.000  0.000  0.000  0.000  0.000  0.000  0.000  0.000  0.000  0.000  0.000  0.000
   51  0.000  0.000  0.000  0.000  0.000  0.000  0.000  0.000  0.000  0.000  0.000  0.000  0.000  0.000  0.000  0.000  0.002
   52  0.000  0.000  0.000  0.000  0.000  0.000  0.000  0.000  0.000  0.000  0.000  0.000  0.000  0.000  0.000  0.000  0.001
   53  0.000  0.000  0.000  0.001  0.000  0.001  0.001  0.000  0.000  0.000  0.000  0.000  0.000  0.000  0.000  0.000  0.004
   54  0.000  0.000  0.000  0.000  0.000  0.000  0.000  0.000  0.000  0.000  0.000  0.000  0.000  0.000  0.000  0.000  0.002
   55  0.000  0.000  0.000  0.000  0.000  0.000  0.000  0.000  0.000  0.000  0.000  0.000  0.000  0.000  0.000  0.000  0.000
   56  0.000  0.000  0.000  0.001  0.000  0.001  0.001  0.000  0.000  0.000  0.000  0.000  0.000  0.000  0.000  0.000  0.004
   57  0.020  0.000  0.000  0.000  0.064  0.007  0.001  0.022  0.030  0.000  0.000  0.000  0.000  0.000  0.000  0.000  0.144
   58  0.020  0.000  0.000  0.000  0.064  0.007  0.001  0.022  0.030  0.000  0.000  0.000  0.000  0.000  0.000  0.000  0.144
   59  0.039  0.000  0.000  0.002  0.062  0.035  0.005  0.020  0.021  0.000  0.000  0.000  0.000  0.000  0.000  0.000  0.185
   60  0.039  0.000  0.000  0.002  0.062  0.035  0.005  0.020  0.021  0.000  0.000  0.000  0.000  0.000  0.000  0.000  0.185
tot    0.122  0.060  0.028  0.042  0.256  0.090  0.013  0.086  0.105  0.001  0.000  0.000  0.000  0.001  0.001  0.001  0.807
```

In LAK, on a 4×3×3 mesh, the highest filled level is at 4.0341 eV. The settings and the last cycles are below, and then, as a sample of VASP's projections, those of the highest filled band at the first k-point. The atoms are 36 O, 4 K, 4 Rb, 12 Ta, 4 Au, in that order.

```
ENCUT = 500
ISMEAR = 0
SIGMA = 0.03
METAGGA = LAK
LORBIT = 1
RWIGS = 0.85 1.45 1.45 1.45 1.36

       N       E                     dE             d eps       ncg     rms          rms(c)
DAV:  12     0.500526668795E+03    0.23473E-04   -0.14455E-03 10320   0.107E-01    0.172E-01
DAV:  13     0.500526619734E+03   -0.49062E-04   -0.24341E-04  9328   0.698E-02
   1 F= 0.50052662E+03 E0= 0.50052662E+03  d E =-.554615E-49

band   260 # energy    4.03281690 # occ.  2.00000000
ion      s     py     pz     px    dxy    dyz    dz2    dxz  x2-y2  fy3x2   fxyz   fyz2    fz3   fxz2   fzx2    fx3    tot
    1  0.000  0.000  0.000  0.000  0.000  0.000  0.000  0.000  0.000  0.000  0.000  0.000  0.000  0.000  0.000  0.000  0.000
    2  0.000  0.000  0.001  0.000  0.000  0.000  0.000  0.000  0.000  0.000  0.000  0.000  0.000  0.000  0.000  0.000  0.001
    3  0.000  0.001  0.000  0.000  0.000  0.000  0.000  0.000  0.000  0.000  0.000  0.000  0.000  0.000  0.000  0.000  0.001
    4  0.000  0.000  0.002  0.000  0.000  0.000  0.000  0.000  0.000  0.000  0.000  0.000  0.000  0.000  0.000  0.000  0.002
    5  0.000  0.004  0.002  0.002  0.000  0.000  0.000  0.000  0.000  0.000  0.000  0.000  0.000  0.000  0.000  0.000  0.009
    6  0.000  0.000  0.000  0.000  0.000  0.000  0.000  0.000  0.000  0.000  0.000  0.000  0.000  0.000  0.000  0.000  0.000
    7  0.000  0.000  0.000  0.000  0.000  0.000  0.000  0.000  0.000  0.000  0.000  0.000  0.000  0.000  0.000  0.000  0.001
    8  0.000  0.004  0.001  0.003  0.000  0.000  0.000  0.000  0.000  0.000  0.000  0.000  0.000  0.000  0.000  0.000  0.009
    9  0.000  0.000  0.000  0.000  0.000  0.000  0.000  0.000  0.000  0.000  0.000  0.000  0.000  0.000  0.000  0.000  0.000
   10  0.000  0.001  0.000  0.001  0.000  0.000  0.000  0.000  0.000  0.000  0.000  0.000  0.000  0.000  0.000  0.000  0.002
   11  0.000  0.000  0.000  0.000  0.000  0.000  0.000  0.000  0.000  0.000  0.000  0.000  0.000  0.000  0.000  0.000  0.000
   12  0.000  0.000  0.000  0.000  0.000  0.000  0.000  0.000  0.000  0.000  0.000  0.000  0.000  0.000  0.000  0.000  0.000
   13  0.000  0.000  0.000  0.000  0.000  0.000  0.000  0.000  0.000  0.000  0.000  0.000  0.000  0.000  0.000  0.000  0.000
   14  0.000  0.000  0.000  0.000  0.000  0.000  0.000  0.000  0.000  0.000  0.000  0.000  0.000  0.000  0.000  0.000  0.000
   15  0.000  0.000  0.000  0.000  0.000  0.000  0.000  0.000  0.000  0.000  0.000  0.000  0.000  0.000  0.000  0.000  0.000
   16  0.000  0.001  0.000  0.001  0.000  0.000  0.000  0.000  0.000  0.000  0.000  0.000  0.000  0.000  0.000  0.000  0.002
   17  0.000  0.000  0.000  0.000  0.000  0.000  0.000  0.000  0.000  0.000  0.000  0.000  0.000  0.000  0.000  0.000  0.001
   18  0.000  0.004  0.001  0.003  0.000  0.000  0.000  0.000  0.000  0.000  0.000  0.000  0.000  0.000  0.000  0.000  0.009
   19  0.000  0.004  0.002  0.002  0.000  0.000  0.000  0.000  0.000  0.000  0.000  0.000  0.000  0.000  0.000  0.000  0.009
   20  0.000  0.000  0.000  0.000  0.000  0.000  0.000  0.000  0.000  0.000  0.000  0.000  0.000  0.000  0.000  0.000  0.000
   21  0.000  0.001  0.000  0.000  0.000  0.000  0.000  0.000  0.000  0.000  0.000  0.000  0.000  0.000  0.000  0.000  0.001
   22  0.000  0.000  0.002  0.000  0.000  0.000  0.000  0.000  0.000  0.000  0.000  0.000  0.000  0.000  0.000  0.000  0.002
   23  0.000  0.000  0.001  0.000  0.000  0.000  0.000  0.000  0.000  0.000  0.000  0.000  0.000  0.000  0.000  0.000  0.001
   24  0.000  0.000  0.000  0.000  0.000  0.000  0.000  0.000  0.000  0.000  0.000  0.000  0.000  0.000  0.000  0.000  0.000
   25  0.000  0.009  0.002  0.000  0.000  0.000  0.000  0.000  0.000  0.000  0.000  0.000  0.000  0.000  0.000  0.000  0.012
   26  0.000  0.005  0.001  0.009  0.000  0.000  0.000  0.000  0.000  0.000  0.000  0.000  0.000  0.000  0.000  0.000  0.015
   27  0.000  0.000  0.000  0.001  0.000  0.000  0.000  0.000  0.000  0.000  0.000  0.000  0.000  0.000  0.000  0.000  0.001
   28  0.000  0.000  0.000  0.001  0.000  0.000  0.000  0.000  0.000  0.000  0.000  0.000  0.000  0.000  0.000  0.000  0.001
   29  0.000  0.003  0.002  0.000  0.000  0.000  0.000  0.000  0.000  0.000  0.000  0.000  0.000  0.000  0.000  0.000  0.005
   30  0.000  0.000  0.001  0.000  0.000  0.000  0.000  0.000  0.000  0.000  0.000  0.000  0.000  0.000  0.000  0.000  0.001
   31  0.000  0.003  0.002  0.000  0.000  0.000  0.000  0.000  0.000  0.000  0.000  0.000  0.000  0.000  0.000  0.000  0.005
   32  0.000  0.000  0.001  0.000  0.000  0.000  0.000  0.000  0.000  0.000  0.000  0.000  0.000  0.000  0.000  0.000  0.001
   33  0.000  0.000  0.000  0.001  0.000  0.000  0.000  0.000  0.000  0.000  0.000  0.000  0.000  0.000  0.000  0.000  0.001
   34  0.000  0.000  0.000  0.001  0.000  0.000  0.000  0.000  0.000  0.000  0.000  0.000  0.000  0.000  0.000  0.000  0.001
   35  0.000  0.005  0.001  0.009  0.000  0.000  0.000  0.000  0.000  0.000  0.000  0.000  0.000  0.000  0.000  0.000  0.015
   36  0.000  0.009  0.002  0.000  0.000  0.000  0.000  0.000  0.000  0.000  0.000  0.000  0.000  0.000  0.000  0.000  0.012
   37  0.000  0.000  0.000  0.000  0.000  0.000  0.000  0.000  0.000  0.000  0.000  0.000  0.000  0.000  0.000  0.000  0.000
   38  0.000  0.000  0.000  0.000  0.000  0.000  0.000  0.000  0.000  0.000  0.000  0.000  0.000  0.000  0.000  0.000  0.000
   39  0.000  0.000  0.000  0.000  0.000  0.000  0.000  0.000  0.000  0.000  0.000  0.000  0.000  0.000  0.000  0.000  0.001
   40  0.000  0.000  0.000  0.000  0.000  0.000  0.000  0.000  0.000  0.000  0.000  0.000  0.000  0.000  0.000  0.000  0.001
   41  0.000  0.000  0.000  0.000  0.000  0.000  0.000  0.000  0.000  0.000  0.000  0.000  0.000  0.000  0.000  0.000  0.000
   42  0.000  0.000  0.000  0.000  0.000  0.000  0.000  0.000  0.000  0.000  0.000  0.000  0.000  0.000  0.000  0.000  0.000
   43  0.000  0.000  0.000  0.000  0.000  0.000  0.000  0.000  0.000  0.000  0.000  0.000  0.000  0.000  0.000  0.000  0.000
   44  0.000  0.000  0.000  0.000  0.000  0.000  0.000  0.000  0.000  0.000  0.000  0.000  0.000  0.000  0.000  0.000  0.000
   45  0.000  0.000  0.000  0.000  0.000  0.000  0.000  0.000  0.000  0.000  0.000  0.000  0.000  0.000  0.000  0.000  0.001
   46  0.000  0.000  0.000  0.000  0.000  0.001  0.000  0.000  0.000  0.000  0.000  0.000  0.000  0.000  0.000  0.000  0.002
   47  0.000  0.000  0.000  0.000  0.000  0.001  0.000  0.000  0.000  0.000  0.000  0.000  0.000  0.000  0.000  0.000  0.002
   48  0.000  0.000  0.000  0.000  0.000  0.000  0.000  0.000  0.000  0.000  0.000  0.000  0.000  0.000  0.000  0.000  0.001
   49  0.000  0.000  0.000  0.000  0.000  0.000  0.000  0.000  0.000  0.000  0.000  0.000  0.000  0.000  0.000  0.000  0.001
   50  0.000  0.000  0.000  0.000  0.000  0.000  0.000  0.000  0.000  0.000  0.000  0.000  0.000  0.000  0.000  0.000  0.000
   51  0.000  0.000  0.000  0.000  0.000  0.000  0.000  0.000  0.000  0.000  0.000  0.000  0.000  0.000  0.000  0.000  0.001
   52  0.000  0.000  0.000  0.000  0.000  0.000  0.000  0.000  0.000  0.000  0.000  0.000  0.000  0.000  0.000  0.000  0.001
   53  0.000  0.000  0.000  0.001  0.000  0.001  0.000  0.000  0.000  0.000  0.000  0.000  0.000  0.000  0.000  0.000  0.004
   54  0.000  0.000  0.000  0.000  0.000  0.000  0.000  0.000  0.000  0.000  0.000  0.000  0.000  0.000  0.000  0.000  0.001
   55  0.000  0.000  0.000  0.000  0.000  0.000  0.000  0.000  0.000  0.000  0.000  0.000  0.000  0.000  0.000  0.000  0.000
   56  0.000  0.000  0.000  0.001  0.000  0.001  0.000  0.000  0.000  0.000  0.000  0.000  0.000  0.000  0.000  0.000  0.004
   57  0.020  0.000  0.000  0.000  0.064  0.007  0.001  0.022  0.029  0.000  0.000  0.000  0.000  0.000  0.000  0.000  0.145
   58  0.020  0.000  0.000  0.000  0.064  0.007  0.001  0.022  0.029  0.000  0.000  0.000  0.000  0.000  0.000  0.000  0.145
   59  0.040  0.000  0.000  0.002  0.062  0.035  0.005  0.019  0.022  0.000  0.000  0.000  0.000  0.000  0.000  0.000  0.185
   60  0.040  0.000  0.000  0.002  0.062  0.035  0.005  0.019  0.022  0.000  0.000  0.000  0.000  0.000  0.000  0.000  0.185
tot    0.125  0.058  0.028  0.041  0.254  0.091  0.014  0.085  0.105  0.001  0.000  0.000  0.000  0.001  0.001  0.001  0.804
```

The filled states of r²SCAN, per eV and atom, summed from VASP's projections with a Gaussian of standard deviation 0.15 eV, and the two spectra in barns per eV and atom, are below. Rows with next to no filled states are left out.

| Binding energy (eV) | O s | O p | K s | K p | Rb s | Rb p | Ta s | Ta p | Ta d | Ta f | Au s | Au d | At 1.5 keV | At 6 keV |
| --- | --- | --- | --- | --- | --- | --- | --- | --- | --- | --- | --- | --- | --- | --- |
| -0.4 | 0.000 | 0.000 | 0.000 | 0.000 | 0.000 | 0.000 | 0.000 | 0.000 | 0.000 | 0.000 | 0.000 | 0.001 | 20 | 0.782 |
| -0.2 | 0.000 | 0.003 | 0.000 | 0.000 | 0.000 | 0.000 | 0.000 | 0.000 | 0.000 | 0.000 | 0.003 | 0.013 | 62.4 | 2.44 |
| 0.0 | 0.000 | 0.010 | 0.000 | 0.000 | 0.000 | 0.000 | 0.000 | 0.000 | 0.002 | 0.000 | 0.010 | 0.048 | 117 | 4.58 |
| 0.2 | 0.000 | 0.012 | 0.000 | 0.000 | 0.000 | 0.000 | 0.000 | 0.000 | 0.002 | 0.000 | 0.012 | 0.056 | 145 | 5.66 |
| 0.4 | 0.000 | 0.010 | 0.000 | 0.000 | 0.000 | 0.000 | 0.000 | 0.000 | 0.001 | 0.000 | 0.010 | 0.048 | 137 | 5.35 |
| 0.6 | 0.000 | 0.006 | 0.000 | 0.000 | 0.000 | 0.000 | 0.000 | 0.000 | 0.000 | 0.000 | 0.004 | 0.022 | 154 | 5.88 |
| 0.8 | 0.000 | 0.029 | 0.000 | 0.000 | 0.000 | 0.000 | 0.000 | 0.001 | 0.002 | 0.001 | 0.009 | 0.068 | 272 | 10.1 |
| 1.0 | 0.000 | 0.099 | 0.000 | 0.000 | 0.000 | 0.000 | 0.000 | 0.003 | 0.006 | 0.004 | 0.007 | 0.169 | 475 | 17.4 |
| 1.2 | 0.000 | 0.157 | 0.000 | 0.000 | 0.000 | 0.000 | 0.001 | 0.005 | 0.011 | 0.005 | 0.002 | 0.252 | 653 | 23.7 |
| 1.4 | 0.000 | 0.243 | 0.000 | 0.000 | 0.000 | 0.001 | 0.001 | 0.007 | 0.011 | 0.007 | 0.001 | 0.270 | 709 | 25.6 |
| 1.6 | 0.000 | 0.350 | 0.000 | 0.000 | 0.000 | 0.002 | 0.002 | 0.008 | 0.011 | 0.012 | 0.001 | 0.217 | 639 | 22.8 |
| 1.8 | 0.001 | 0.447 | 0.000 | 0.001 | 0.000 | 0.002 | 0.001 | 0.009 | 0.015 | 0.017 | 0.003 | 0.141 | 523 | 18.4 |
| 2.0 | 0.001 | 0.528 | 0.000 | 0.001 | 0.000 | 0.003 | 0.001 | 0.012 | 0.023 | 0.022 | 0.004 | 0.117 | 436 | 15.1 |
| 2.2 | 0.002 | 0.522 | 0.000 | 0.001 | 0.000 | 0.003 | 0.002 | 0.015 | 0.026 | 0.022 | 0.003 | 0.082 | 400 | 13.8 |
| 2.4 | 0.002 | 0.543 | 0.000 | 0.001 | 0.000 | 0.003 | 0.003 | 0.019 | 0.033 | 0.024 | 0.003 | 0.091 | 426 | 14.8 |
| 2.6 | 0.003 | 0.542 | 0.000 | 0.001 | 0.000 | 0.003 | 0.005 | 0.023 | 0.043 | 0.023 | 0.004 | 0.125 | 489 | 17.3 |
| 2.8 | 0.003 | 0.532 | 0.000 | 0.002 | 0.000 | 0.003 | 0.007 | 0.026 | 0.051 | 0.022 | 0.005 | 0.136 | 534 | 19.1 |
| 3.0 | 0.004 | 0.483 | 0.000 | 0.002 | 0.000 | 0.003 | 0.008 | 0.026 | 0.056 | 0.019 | 0.005 | 0.129 | 537 | 19.3 |
| 3.2 | 0.004 | 0.440 | 0.000 | 0.001 | 0.000 | 0.003 | 0.008 | 0.024 | 0.061 | 0.015 | 0.005 | 0.114 | 515 | 18.5 |
| 3.4 | 0.004 | 0.413 | 0.000 | 0.001 | 0.000 | 0.002 | 0.007 | 0.023 | 0.064 | 0.013 | 0.005 | 0.106 | 487 | 17.5 |
| 3.6 | 0.004 | 0.399 | 0.000 | 0.001 | 0.000 | 0.003 | 0.006 | 0.023 | 0.070 | 0.012 | 0.005 | 0.095 | 453 | 16.2 |
| 3.8 | 0.004 | 0.378 | 0.000 | 0.002 | 0.000 | 0.003 | 0.006 | 0.022 | 0.074 | 0.011 | 0.005 | 0.074 | 407 | 14.4 |
| 4.0 | 0.003 | 0.343 | 0.000 | 0.002 | 0.000 | 0.003 | 0.006 | 0.020 | 0.074 | 0.009 | 0.004 | 0.054 | 356 | 12.5 |
| 4.2 | 0.003 | 0.298 | 0.000 | 0.002 | 0.000 | 0.002 | 0.007 | 0.018 | 0.069 | 0.007 | 0.003 | 0.041 | 319 | 11.2 |
| 4.4 | 0.004 | 0.287 | 0.000 | 0.002 | 0.000 | 0.002 | 0.008 | 0.017 | 0.074 | 0.006 | 0.003 | 0.037 | 312 | 11 |
| 4.6 | 0.005 | 0.334 | 0.001 | 0.002 | 0.000 | 0.003 | 0.010 | 0.020 | 0.094 | 0.007 | 0.003 | 0.040 | 323 | 11.3 |
| 4.8 | 0.004 | 0.331 | 0.001 | 0.002 | 0.000 | 0.003 | 0.011 | 0.020 | 0.099 | 0.006 | 0.002 | 0.034 | 320 | 11.1 |
| 5.0 | 0.004 | 0.286 | 0.000 | 0.002 | 0.000 | 0.003 | 0.010 | 0.017 | 0.092 | 0.005 | 0.001 | 0.025 | 298 | 10.3 |
| 5.2 | 0.004 | 0.263 | 0.000 | 0.001 | 0.000 | 0.002 | 0.011 | 0.015 | 0.093 | 0.004 | 0.000 | 0.020 | 275 | 9.48 |
| 5.4 | 0.003 | 0.249 | 0.000 | 0.001 | 0.000 | 0.002 | 0.012 | 0.013 | 0.094 | 0.003 | 0.000 | 0.016 | 261 | 8.99 |
| 5.6 | 0.004 | 0.233 | 0.000 | 0.001 | 0.000 | 0.002 | 0.016 | 0.011 | 0.089 | 0.003 | 0.001 | 0.013 | 259 | 8.95 |
| 5.8 | 0.004 | 0.237 | 0.000 | 0.001 | 0.000 | 0.002 | 0.019 | 0.009 | 0.097 | 0.003 | 0.001 | 0.013 | 280 | 9.67 |
| 6.0 | 0.003 | 0.286 | 0.000 | 0.001 | 0.000 | 0.002 | 0.025 | 0.009 | 0.134 | 0.004 | 0.001 | 0.016 | 315 | 10.8 |
| 6.2 | 0.003 | 0.324 | 0.000 | 0.000 | 0.000 | 0.002 | 0.034 | 0.008 | 0.158 | 0.003 | 0.001 | 0.015 | 319 | 11 |
| 6.4 | 0.001 | 0.230 | 0.000 | 0.000 | 0.000 | 0.001 | 0.027 | 0.005 | 0.112 | 0.002 | 0.001 | 0.012 | 268 | 9.32 |
| 6.6 | 0.001 | 0.123 | 0.000 | 0.000 | 0.000 | 0.000 | 0.011 | 0.003 | 0.052 | 0.001 | 0.004 | 0.020 | 203 | 7.2 |
| 6.8 | 0.001 | 0.100 | 0.000 | 0.000 | 0.000 | 0.000 | 0.006 | 0.002 | 0.033 | 0.001 | 0.008 | 0.030 | 161 | 5.83 |
| 7.0 | 0.001 | 0.083 | 0.000 | 0.000 | 0.000 | 0.000 | 0.006 | 0.001 | 0.023 | 0.001 | 0.008 | 0.028 | 125 | 4.6 |
| 7.2 | 0.000 | 0.046 | 0.000 | 0.000 | 0.000 | 0.000 | 0.003 | 0.001 | 0.013 | 0.000 | 0.005 | 0.016 | 77.9 | 2.9 |
| 7.4 | 0.000 | 0.007 | 0.000 | 0.000 | 0.000 | 0.000 | 0.000 | 0.000 | 0.002 | 0.000 | 0.001 | 0.003 | 33.2 | 1.23 |
| 9.4 | 0.000 | 0.000 | 0.000 | 0.000 | 0.000 | 0.007 | 0.000 | 0.000 | 0.000 | 0.000 | 0.000 | 0.000 | 86.9 | 2.56 |
| 9.6 | 0.000 | 0.002 | 0.000 | 0.000 | 0.000 | 0.119 | 0.000 | 0.000 | 0.000 | 0.000 | 0.000 | 0.000 | 266 | 7.83 |
| 9.8 | 0.001 | 0.005 | 0.000 | 0.000 | 0.000 | 0.415 | 0.000 | 0.000 | 0.001 | 0.000 | 0.000 | 0.000 | 501 | 14.7 |
| 10.0 | 0.002 | 0.005 | 0.000 | 0.001 | 0.000 | 0.502 | 0.000 | 0.000 | 0.001 | 0.000 | 0.000 | 0.000 | 626 | 18.4 |
| 10.2 | 0.002 | 0.004 | 0.000 | 0.002 | 0.000 | 0.463 | 0.000 | 0.000 | 0.001 | 0.000 | 0.000 | 0.000 | 544 | 16 |
| 10.4 | 0.001 | 0.001 | 0.000 | 0.001 | 0.000 | 0.174 | 0.000 | 0.000 | 0.000 | 0.000 | 0.000 | 0.000 | 317 | 9.32 |
| 10.6 | 0.000 | 0.000 | 0.000 | 0.000 | 0.000 | 0.015 | 0.000 | 0.000 | 0.000 | 0.000 | 0.000 | 0.000 | 115 | 3.38 |
| 12.2 | 0.000 | 0.000 | 0.000 | 0.006 | 0.000 | 0.000 | 0.000 | 0.000 | 0.000 | 0.000 | 0.000 | 0.000 | 69.3 | 0.821 |
| 12.4 | 0.001 | 0.001 | 0.000 | 0.144 | 0.000 | 0.000 | 0.000 | 0.000 | 0.000 | 0.000 | 0.000 | 0.000 | 229 | 2.71 |
| 12.6 | 0.004 | 0.003 | 0.000 | 0.714 | 0.000 | 0.001 | 0.000 | 0.000 | 0.001 | 0.000 | 0.000 | 0.000 | 423 | 5.01 |
| 12.8 | 0.004 | 0.003 | 0.000 | 0.778 | 0.000 | 0.001 | 0.000 | 0.000 | 0.001 | 0.000 | 0.000 | 0.000 | 436 | 5.16 |
| 13.0 | 0.001 | 0.001 | 0.000 | 0.180 | 0.000 | 0.000 | 0.000 | 0.000 | 0.000 | 0.000 | 0.000 | 0.000 | 250 | 2.97 |
| 13.2 | 0.000 | 0.000 | 0.000 | 0.008 | 0.000 | 0.000 | 0.000 | 0.000 | 0.000 | 0.000 | 0.000 | 0.000 | 79.9 | 0.946 |
| 17.2 | 0.008 | 0.000 | 0.000 | 0.000 | 0.000 | 0.000 | 0.000 | 0.001 | 0.001 | 0.000 | 0.000 | 0.000 | 42.7 | 1.05 |
| 17.4 | 0.076 | 0.000 | 0.000 | 0.000 | 0.000 | 0.000 | 0.002 | 0.005 | 0.006 | 0.002 | 0.000 | 0.000 | 109 | 2.68 |
| 17.6 | 0.158 | 0.001 | 0.000 | 0.000 | 0.000 | 0.001 | 0.003 | 0.010 | 0.012 | 0.004 | 0.000 | 0.000 | 187 | 4.57 |
| 17.8 | 0.182 | 0.001 | 0.000 | 0.001 | 0.000 | 0.000 | 0.003 | 0.012 | 0.013 | 0.004 | 0.000 | 0.000 | 257 | 6.27 |
| 18.0 | 0.245 | 0.001 | 0.000 | 0.001 | 0.000 | 0.000 | 0.002 | 0.019 | 0.011 | 0.006 | 0.000 | 0.000 | 342 | 8.31 |
| 18.2 | 0.355 | 0.001 | 0.000 | 0.001 | 0.000 | 0.000 | 0.002 | 0.028 | 0.013 | 0.009 | 0.000 | 0.000 | 448 | 10.9 |
| 18.4 | 0.449 | 0.001 | 0.000 | 0.001 | 0.000 | 0.000 | 0.003 | 0.033 | 0.020 | 0.011 | 0.000 | 0.000 | 548 | 13.2 |
| 18.6 | 0.476 | 0.001 | 0.000 | 0.001 | 0.000 | 0.000 | 0.004 | 0.029 | 0.028 | 0.010 | 0.000 | 0.001 | 623 | 14.9 |
| 18.8 | 0.543 | 0.001 | 0.000 | 0.001 | 0.000 | 0.000 | 0.008 | 0.026 | 0.038 | 0.009 | 0.001 | 0.001 | 662 | 15.7 |
| 19.0 | 0.524 | 0.001 | 0.000 | 0.001 | 0.000 | 0.000 | 0.013 | 0.019 | 0.040 | 0.007 | 0.001 | 0.002 | 638 | 15.1 |
| 19.2 | 0.418 | 0.001 | 0.000 | 0.001 | 0.000 | 0.000 | 0.013 | 0.010 | 0.033 | 0.004 | 0.001 | 0.002 | 549 | 12.9 |
| 19.4 | 0.341 | 0.001 | 0.000 | 0.000 | 0.000 | 0.000 | 0.013 | 0.005 | 0.025 | 0.002 | 0.001 | 0.003 | 428 | 10 |
| 19.6 | 0.222 | 0.001 | 0.000 | 0.000 | 0.000 | 0.000 | 0.011 | 0.003 | 0.013 | 0.001 | 0.001 | 0.002 | 298 | 7.03 |
| 19.8 | 0.109 | 0.000 | 0.000 | 0.000 | 0.000 | 0.000 | 0.007 | 0.001 | 0.004 | 0.000 | 0.001 | 0.001 | 192 | 4.61 |
| 20.0 | 0.112 | 0.001 | 0.000 | 0.000 | 0.000 | 0.000 | 0.011 | 0.001 | 0.001 | 0.000 | 0.001 | 0.001 | 127 | 3.14 |
| 20.2 | 0.063 | 0.000 | 0.000 | 0.000 | 0.000 | 0.000 | 0.006 | 0.001 | 0.001 | 0.000 | 0.000 | 0.001 | 77.2 | 1.93 |
| 20.4 | 0.009 | 0.000 | 0.000 | 0.000 | 0.000 | 0.000 | 0.001 | 0.000 | 0.000 | 0.000 | 0.000 | 0.000 | 32.5 | 0.814 |
| 25.8 | 0.000 | 0.000 | 0.000 | 0.000 | 0.002 | 0.000 | 0.000 | 0.000 | 0.000 | 0.000 | 0.000 | 0.000 | 38.3 | 2.38 |
| 26.0 | 0.000 | 0.000 | 0.000 | 0.000 | 0.044 | 0.000 | 0.000 | 0.000 | 0.000 | 0.000 | 0.000 | 0.000 | 120 | 7.45 |
| 26.2 | 0.000 | 0.000 | 0.000 | 0.000 | 0.166 | 0.000 | 0.000 | 0.000 | 0.000 | 0.000 | 0.000 | 0.000 | 225 | 14 |
| 26.4 | 0.000 | 0.000 | 0.000 | 0.000 | 0.189 | 0.000 | 0.000 | 0.000 | 0.000 | 0.000 | 0.000 | 0.000 | 275 | 17.1 |
| 26.6 | 0.000 | 0.000 | 0.000 | 0.000 | 0.169 | 0.000 | 0.000 | 0.000 | 0.000 | 0.000 | 0.000 | 0.000 | 227 | 14.1 |
| 26.8 | 0.000 | 0.000 | 0.000 | 0.000 | 0.046 | 0.000 | 0.000 | 0.000 | 0.000 | 0.000 | 0.000 | 0.000 | 122 | 7.6 |
| 27.0 | 0.000 | 0.000 | 0.000 | 0.000 | 0.002 | 0.000 | 0.000 | 0.000 | 0.000 | 0.000 | 0.000 | 0.000 | 39.6 | 2.46 |
| 29.6 | 0.000 | 0.000 | 0.020 | 0.000 | 0.000 | 0.000 | 0.000 | 0.000 | 0.000 | 0.000 | 0.000 | 0.000 | 142 | 5.66 |
| 29.8 | 0.000 | 0.000 | 0.196 | 0.000 | 0.000 | 0.000 | 0.000 | 0.000 | 0.000 | 0.000 | 0.000 | 0.000 | 312 | 12.4 |
| 30.0 | 0.000 | 0.000 | 0.320 | 0.000 | 0.000 | 0.000 | 0.000 | 0.000 | 0.000 | 0.000 | 0.000 | 0.000 | 370 | 14.7 |
| 30.2 | 0.000 | 0.000 | 0.088 | 0.000 | 0.000 | 0.000 | 0.000 | 0.000 | 0.000 | 0.000 | 0.000 | 0.000 | 237 | 9.41 |
| 30.4 | 0.000 | 0.000 | 0.004 | 0.000 | 0.000 | 0.000 | 0.000 | 0.000 | 0.000 | 0.000 | 0.000 | 0.000 | 81.8 | 3.25 |

The peaks at 1.5 keV are below. A peak's place in LAK is the energy that has the same share of the electrons above it.

| Phase | Binding energy (eV) | In LAK (eV) | Height (b/eV per atom) | Made of |
| --- | --- | --- | --- | --- |
| F1-1 | 1.4 ± <0.1 | 1.4 | 709 | Au d 92% |
| F1-1 | 2.9 ± <0.1 | 2.9 | 540 | Au d 65%, Ta d 16% |
| F1-1 | 6.1 ± <0.1 | 6.1 | 324 | Ta d 67%, Au d 13% |
| F1-1 | 10.0 ± 0.1 | 10.1 | 626 | Rb p 99% |
| F1-1 | 12.7 ± 0.2 | 12.9 | 462 | K p 99% |
| F1-1 | 18.8 ± 0.6 | 19.4 | 662 | O s 84% |
| F1-1 | 26.4 ± 0.1 | 26.5 | 275 | Rb s 100% |
| F1-1 | 30.0 ± 0.5 | 30.5 | 370 | K s 100% |

### KRbTa3AuO9, polymorph F1, ordering F1-8

In r²SCAN, on a 4×3×3 mesh, the highest filled level is at 3.8589 eV. The settings and the last cycles are below, and then, as a sample of VASP's projections, those of the highest filled band at the first k-point. The atoms are 36 O, 4 K, 4 Rb, 12 Ta, 4 Au, in that order.

```
ENCUT = 500
ISMEAR = 0
SIGMA = 0.03
METAGGA = R2SCAN
LORBIT = 1
RWIGS = 0.85 1.45 1.45 1.45 1.36

       N       E                     dE             d eps       ncg     rms          rms(c)
DAV:   4    -0.128567214644E+04   -0.13409E-05   -0.15306E-05  8960   0.307E-02    0.105E-01
DAV:   5    -0.128567214689E+04   -0.45342E-06   -0.12179E-05  8624   0.236E-02
   1 F= -.12856721E+04 E0= -.12856721E+04  d E =-.339406E-13

band   260 # energy    3.85733832 # occ.  2.00000000
ion      s     py     pz     px    dxy    dyz    dz2    dxz  x2-y2  fy3x2   fxyz   fyz2    fz3   fxz2   fzx2    fx3    tot
    1  0.000  0.000  0.000  0.000  0.000  0.000  0.000  0.000  0.000  0.000  0.000  0.000  0.000  0.000  0.000  0.000  0.000
    2  0.000  0.000  0.001  0.000  0.000  0.000  0.000  0.000  0.000  0.000  0.000  0.000  0.000  0.000  0.000  0.000  0.001
    3  0.000  0.001  0.000  0.000  0.000  0.000  0.000  0.000  0.000  0.000  0.000  0.000  0.000  0.000  0.000  0.000  0.001
    4  0.000  0.000  0.002  0.000  0.000  0.000  0.000  0.000  0.000  0.000  0.000  0.000  0.000  0.000  0.000  0.000  0.002
    5  0.000  0.004  0.002  0.002  0.000  0.000  0.000  0.000  0.000  0.000  0.000  0.000  0.000  0.000  0.000  0.000  0.009
    6  0.000  0.000  0.000  0.000  0.000  0.000  0.000  0.000  0.000  0.000  0.000  0.000  0.000  0.000  0.000  0.000  0.000
    7  0.000  0.000  0.000  0.000  0.000  0.000  0.000  0.000  0.000  0.000  0.000  0.000  0.000  0.000  0.000  0.000  0.001
    8  0.000  0.005  0.001  0.003  0.000  0.000  0.000  0.000  0.000  0.000  0.000  0.000  0.000  0.000  0.000  0.000  0.010
    9  0.000  0.000  0.000  0.000  0.000  0.000  0.000  0.000  0.000  0.000  0.000  0.000  0.000  0.000  0.000  0.000  0.000
   10  0.000  0.000  0.000  0.001  0.000  0.000  0.000  0.000  0.000  0.000  0.000  0.000  0.000  0.000  0.000  0.000  0.002
   11  0.000  0.000  0.000  0.000  0.000  0.000  0.000  0.000  0.000  0.000  0.000  0.000  0.000  0.000  0.000  0.000  0.000
   12  0.000  0.000  0.000  0.000  0.000  0.000  0.000  0.000  0.000  0.000  0.000  0.000  0.000  0.000  0.000  0.000  0.000
   13  0.000  0.000  0.000  0.000  0.000  0.000  0.000  0.000  0.000  0.000  0.000  0.000  0.000  0.000  0.000  0.000  0.000
   14  0.000  0.000  0.000  0.000  0.000  0.000  0.000  0.000  0.000  0.000  0.000  0.000  0.000  0.000  0.000  0.000  0.000
   15  0.000  0.000  0.000  0.000  0.000  0.000  0.000  0.000  0.000  0.000  0.000  0.000  0.000  0.000  0.000  0.000  0.000
   16  0.000  0.001  0.000  0.001  0.000  0.000  0.000  0.000  0.000  0.000  0.000  0.000  0.000  0.000  0.000  0.000  0.002
   17  0.000  0.000  0.000  0.000  0.000  0.000  0.000  0.000  0.000  0.000  0.000  0.000  0.000  0.000  0.000  0.000  0.001
   18  0.000  0.005  0.001  0.003  0.000  0.000  0.000  0.000  0.000  0.000  0.000  0.000  0.000  0.000  0.000  0.000  0.009
   19  0.000  0.004  0.002  0.002  0.000  0.000  0.000  0.000  0.000  0.000  0.000  0.000  0.000  0.000  0.000  0.000  0.009
   20  0.000  0.000  0.000  0.000  0.000  0.000  0.000  0.000  0.000  0.000  0.000  0.000  0.000  0.000  0.000  0.000  0.000
   21  0.000  0.001  0.000  0.000  0.000  0.000  0.000  0.000  0.000  0.000  0.000  0.000  0.000  0.000  0.000  0.000  0.001
   22  0.000  0.000  0.002  0.000  0.000  0.000  0.000  0.000  0.000  0.000  0.000  0.000  0.000  0.000  0.000  0.000  0.003
   23  0.000  0.000  0.001  0.000  0.000  0.000  0.000  0.000  0.000  0.000  0.000  0.000  0.000  0.000  0.000  0.000  0.001
   24  0.000  0.000  0.000  0.000  0.000  0.000  0.000  0.000  0.000  0.000  0.000  0.000  0.000  0.000  0.000  0.000  0.000
   25  0.000  0.010  0.002  0.000  0.000  0.000  0.000  0.000  0.000  0.000  0.000  0.000  0.000  0.000  0.000  0.000  0.013
   26  0.000  0.005  0.001  0.009  0.000  0.000  0.000  0.000  0.000  0.000  0.000  0.000  0.000  0.000  0.000  0.000  0.015
   27  0.000  0.000  0.000  0.001  0.000  0.000  0.000  0.000  0.000  0.000  0.000  0.000  0.000  0.000  0.000  0.000  0.001
   28  0.000  0.000  0.000  0.001  0.000  0.000  0.000  0.000  0.000  0.000  0.000  0.000  0.000  0.000  0.000  0.000  0.001
   29  0.000  0.003  0.002  0.000  0.000  0.000  0.000  0.000  0.000  0.000  0.000  0.000  0.000  0.000  0.000  0.000  0.005
   30  0.000  0.000  0.001  0.000  0.000  0.000  0.000  0.000  0.000  0.000  0.000  0.000  0.000  0.000  0.000  0.000  0.001
   31  0.000  0.003  0.002  0.000  0.000  0.000  0.000  0.000  0.000  0.000  0.000  0.000  0.000  0.000  0.000  0.000  0.005
   32  0.000  0.000  0.001  0.000  0.000  0.000  0.000  0.000  0.000  0.000  0.000  0.000  0.000  0.000  0.000  0.000  0.001
   33  0.000  0.000  0.000  0.001  0.000  0.000  0.000  0.000  0.000  0.000  0.000  0.000  0.000  0.000  0.000  0.000  0.001
   34  0.000  0.000  0.000  0.001  0.000  0.000  0.000  0.000  0.000  0.000  0.000  0.000  0.000  0.000  0.000  0.000  0.001
   35  0.000  0.005  0.001  0.009  0.000  0.000  0.000  0.000  0.000  0.000  0.000  0.000  0.000  0.000  0.000  0.000  0.016
   36  0.000  0.010  0.002  0.000  0.000  0.000  0.000  0.000  0.000  0.000  0.000  0.000  0.000  0.000  0.000  0.000  0.013
   37  0.000  0.000  0.000  0.000  0.000  0.000  0.000  0.000  0.000  0.000  0.000  0.000  0.000  0.000  0.000  0.000  0.000
   38  0.000  0.000  0.000  0.000  0.000  0.000  0.000  0.000  0.000  0.000  0.000  0.000  0.000  0.000  0.000  0.000  0.000
   39  0.000  0.000  0.000  0.000  0.000  0.000  0.000  0.000  0.000  0.000  0.000  0.000  0.000  0.000  0.000  0.000  0.001
   40  0.000  0.000  0.000  0.000  0.000  0.000  0.000  0.000  0.000  0.000  0.000  0.000  0.000  0.000  0.000  0.000  0.001
   41  0.000  0.000  0.000  0.000  0.000  0.000  0.000  0.000  0.000  0.000  0.000  0.000  0.000  0.000  0.000  0.000  0.000
   42  0.000  0.000  0.000  0.000  0.000  0.000  0.000  0.000  0.000  0.000  0.000  0.000  0.000  0.000  0.000  0.000  0.000
   43  0.000  0.000  0.000  0.000  0.000  0.000  0.000  0.000  0.000  0.000  0.000  0.000  0.000  0.000  0.000  0.000  0.000
   44  0.000  0.000  0.000  0.000  0.000  0.000  0.000  0.000  0.000  0.000  0.000  0.000  0.000  0.000  0.000  0.000  0.000
   45  0.000  0.000  0.000  0.000  0.000  0.000  0.000  0.000  0.000  0.000  0.000  0.000  0.000  0.000  0.000  0.000  0.001
   46  0.000  0.000  0.000  0.000  0.000  0.001  0.000  0.000  0.001  0.000  0.000  0.000  0.000  0.000  0.000  0.000  0.002
   47  0.000  0.000  0.000  0.000  0.000  0.001  0.000  0.000  0.001  0.000  0.000  0.000  0.000  0.000  0.000  0.000  0.002
   48  0.000  0.000  0.000  0.000  0.000  0.000  0.000  0.000  0.001  0.000  0.000  0.000  0.000  0.000  0.000  0.000  0.001
   49  0.000  0.000  0.000  0.000  0.000  0.000  0.000  0.000  0.001  0.000  0.000  0.000  0.000  0.000  0.000  0.000  0.001
   50  0.000  0.000  0.000  0.000  0.000  0.000  0.000  0.000  0.000  0.000  0.000  0.000  0.000  0.000  0.000  0.000  0.001
   51  0.000  0.000  0.000  0.000  0.000  0.000  0.000  0.000  0.000  0.000  0.000  0.000  0.000  0.000  0.000  0.000  0.001
   52  0.000  0.000  0.000  0.000  0.000  0.000  0.000  0.000  0.000  0.000  0.000  0.000  0.000  0.000  0.000  0.000  0.001
   53  0.000  0.000  0.000  0.001  0.000  0.001  0.000  0.000  0.000  0.000  0.000  0.000  0.000  0.000  0.000  0.000  0.004
   54  0.000  0.000  0.000  0.000  0.000  0.000  0.000  0.000  0.000  0.000  0.000  0.000  0.000  0.000  0.000  0.000  0.002
   55  0.000  0.000  0.000  0.000  0.000  0.000  0.000  0.000  0.000  0.000  0.000  0.000  0.000  0.000  0.000  0.000  0.000
   56  0.000  0.000  0.000  0.001  0.001  0.001  0.001  0.000  0.000  0.000  0.000  0.000  0.000  0.000  0.000  0.000  0.004
   57  0.019  0.000  0.000  0.000  0.063  0.007  0.001  0.023  0.033  0.000  0.000  0.000  0.000  0.000  0.000  0.000  0.146
   58  0.020  0.000  0.000  0.000  0.062  0.007  0.001  0.021  0.031  0.000  0.000  0.000  0.000  0.000  0.000  0.000  0.142
   59  0.039  0.000  0.000  0.002  0.060  0.033  0.005  0.019  0.022  0.000  0.000  0.000  0.000  0.000  0.000  0.000  0.181
   60  0.039  0.000  0.000  0.002  0.062  0.034  0.005  0.021  0.022  0.000  0.000  0.000  0.000  0.000  0.000  0.000  0.188
tot    0.122  0.061  0.027  0.043  0.250  0.088  0.014  0.086  0.112  0.001  0.000  0.000  0.000  0.001  0.001  0.001  0.807
```

In LAK, on a 4×3×3 mesh, the highest filled level is at 4.0019 eV. The settings and the last cycles are below, and then, as a sample of VASP's projections, those of the highest filled band at the first k-point. The atoms are 36 O, 4 K, 4 Rb, 12 Ta, 4 Au, in that order.

```
ENCUT = 500
ISMEAR = 0
SIGMA = 0.03
METAGGA = LAK
LORBIT = 1
RWIGS = 0.85 1.45 1.45 1.45 1.36

       N       E                     dE             d eps       ncg     rms          rms(c)
DAV:  16     0.500573645904E+03    0.54311E-03   -0.17776E-03 13512   0.972E-02    0.208E-01
DAV:  17     0.500573600883E+03   -0.45020E-04   -0.59183E-04 10200   0.633E-02
   1 F= 0.50057360E+03 E0= 0.50057360E+03  d E =-.555779E-87

band   260 # energy    4.00038768 # occ.  2.00000000
ion      s     py     pz     px    dxy    dyz    dz2    dxz  x2-y2  fy3x2   fxyz   fyz2    fz3   fxz2   fzx2    fx3    tot
    1  0.000  0.000  0.000  0.000  0.000  0.000  0.000  0.000  0.000  0.000  0.000  0.000  0.000  0.000  0.000  0.000  0.000
    2  0.000  0.000  0.001  0.000  0.000  0.000  0.000  0.000  0.000  0.000  0.000  0.000  0.000  0.000  0.000  0.000  0.001
    3  0.000  0.001  0.000  0.000  0.000  0.000  0.000  0.000  0.000  0.000  0.000  0.000  0.000  0.000  0.000  0.000  0.001
    4  0.000  0.000  0.002  0.000  0.000  0.000  0.000  0.000  0.000  0.000  0.000  0.000  0.000  0.000  0.000  0.000  0.002
    5  0.000  0.004  0.002  0.002  0.000  0.000  0.000  0.000  0.000  0.000  0.000  0.000  0.000  0.000  0.000  0.000  0.009
    6  0.000  0.000  0.000  0.000  0.000  0.000  0.000  0.000  0.000  0.000  0.000  0.000  0.000  0.000  0.000  0.000  0.000
    7  0.000  0.000  0.000  0.000  0.000  0.000  0.000  0.000  0.000  0.000  0.000  0.000  0.000  0.000  0.000  0.000  0.001
    8  0.000  0.005  0.001  0.003  0.000  0.000  0.000  0.000  0.000  0.000  0.000  0.000  0.000  0.000  0.000  0.000  0.009
    9  0.000  0.000  0.000  0.000  0.000  0.000  0.000  0.000  0.000  0.000  0.000  0.000  0.000  0.000  0.000  0.000  0.000
   10  0.000  0.000  0.000  0.001  0.000  0.000  0.000  0.000  0.000  0.000  0.000  0.000  0.000  0.000  0.000  0.000  0.002
   11  0.000  0.000  0.000  0.000  0.000  0.000  0.000  0.000  0.000  0.000  0.000  0.000  0.000  0.000  0.000  0.000  0.000
   12  0.000  0.000  0.000  0.000  0.000  0.000  0.000  0.000  0.000  0.000  0.000  0.000  0.000  0.000  0.000  0.000  0.000
   13  0.000  0.000  0.000  0.000  0.000  0.000  0.000  0.000  0.000  0.000  0.000  0.000  0.000  0.000  0.000  0.000  0.000
   14  0.000  0.000  0.000  0.000  0.000  0.000  0.000  0.000  0.000  0.000  0.000  0.000  0.000  0.000  0.000  0.000  0.000
   15  0.000  0.000  0.000  0.000  0.000  0.000  0.000  0.000  0.000  0.000  0.000  0.000  0.000  0.000  0.000  0.000  0.000
   16  0.000  0.000  0.000  0.001  0.000  0.000  0.000  0.000  0.000  0.000  0.000  0.000  0.000  0.000  0.000  0.000  0.002
   17  0.000  0.000  0.000  0.000  0.000  0.000  0.000  0.000  0.000  0.000  0.000  0.000  0.000  0.000  0.000  0.000  0.001
   18  0.000  0.005  0.001  0.003  0.000  0.000  0.000  0.000  0.000  0.000  0.000  0.000  0.000  0.000  0.000  0.000  0.009
   19  0.000  0.004  0.002  0.002  0.000  0.000  0.000  0.000  0.000  0.000  0.000  0.000  0.000  0.000  0.000  0.000  0.009
   20  0.000  0.000  0.000  0.000  0.000  0.000  0.000  0.000  0.000  0.000  0.000  0.000  0.000  0.000  0.000  0.000  0.000
   21  0.000  0.001  0.000  0.000  0.000  0.000  0.000  0.000  0.000  0.000  0.000  0.000  0.000  0.000  0.000  0.000  0.001
   22  0.000  0.000  0.002  0.000  0.000  0.000  0.000  0.000  0.000  0.000  0.000  0.000  0.000  0.000  0.000  0.000  0.003
   23  0.000  0.000  0.001  0.000  0.000  0.000  0.000  0.000  0.000  0.000  0.000  0.000  0.000  0.000  0.000  0.000  0.001
   24  0.000  0.000  0.000  0.000  0.000  0.000  0.000  0.000  0.000  0.000  0.000  0.000  0.000  0.000  0.000  0.000  0.000
   25  0.000  0.010  0.002  0.000  0.000  0.000  0.000  0.000  0.000  0.000  0.000  0.000  0.000  0.000  0.000  0.000  0.012
   26  0.000  0.005  0.001  0.009  0.000  0.000  0.000  0.000  0.000  0.000  0.000  0.000  0.000  0.000  0.000  0.000  0.015
   27  0.000  0.000  0.000  0.001  0.000  0.000  0.000  0.000  0.000  0.000  0.000  0.000  0.000  0.000  0.000  0.000  0.001
   28  0.000  0.000  0.000  0.001  0.000  0.000  0.000  0.000  0.000  0.000  0.000  0.000  0.000  0.000  0.000  0.000  0.001
   29  0.000  0.003  0.002  0.000  0.000  0.000  0.000  0.000  0.000  0.000  0.000  0.000  0.000  0.000  0.000  0.000  0.005
   30  0.000  0.000  0.001  0.000  0.000  0.000  0.000  0.000  0.000  0.000  0.000  0.000  0.000  0.000  0.000  0.000  0.002
   31  0.000  0.003  0.002  0.000  0.000  0.000  0.000  0.000  0.000  0.000  0.000  0.000  0.000  0.000  0.000  0.000  0.005
   32  0.000  0.000  0.001  0.000  0.000  0.000  0.000  0.000  0.000  0.000  0.000  0.000  0.000  0.000  0.000  0.000  0.001
   33  0.000  0.000  0.000  0.001  0.000  0.000  0.000  0.000  0.000  0.000  0.000  0.000  0.000  0.000  0.000  0.000  0.001
   34  0.000  0.000  0.000  0.001  0.000  0.000  0.000  0.000  0.000  0.000  0.000  0.000  0.000  0.000  0.000  0.000  0.001
   35  0.000  0.005  0.001  0.009  0.000  0.000  0.000  0.000  0.000  0.000  0.000  0.000  0.000  0.000  0.000  0.000  0.015
   36  0.000  0.010  0.002  0.000  0.000  0.000  0.000  0.000  0.000  0.000  0.000  0.000  0.000  0.000  0.000  0.000  0.012
   37  0.000  0.000  0.000  0.000  0.000  0.000  0.000  0.000  0.000  0.000  0.000  0.000  0.000  0.000  0.000  0.000  0.000
   38  0.000  0.000  0.000  0.000  0.000  0.000  0.000  0.000  0.000  0.000  0.000  0.000  0.000  0.000  0.000  0.000  0.000
   39  0.000  0.000  0.000  0.000  0.000  0.000  0.000  0.000  0.000  0.000  0.000  0.000  0.000  0.000  0.000  0.000  0.001
   40  0.000  0.000  0.000  0.000  0.000  0.000  0.000  0.000  0.000  0.000  0.000  0.000  0.000  0.000  0.000  0.000  0.001
   41  0.000  0.000  0.000  0.000  0.000  0.000  0.000  0.000  0.000  0.000  0.000  0.000  0.000  0.000  0.000  0.000  0.000
   42  0.000  0.000  0.000  0.000  0.000  0.000  0.000  0.000  0.000  0.000  0.000  0.000  0.000  0.000  0.000  0.000  0.000
   43  0.000  0.000  0.000  0.000  0.000  0.000  0.000  0.000  0.000  0.000  0.000  0.000  0.000  0.000  0.000  0.000  0.000
   44  0.000  0.000  0.000  0.000  0.000  0.000  0.000  0.000  0.000  0.000  0.000  0.000  0.000  0.000  0.000  0.000  0.000
   45  0.000  0.000  0.000  0.000  0.000  0.000  0.000  0.000  0.000  0.000  0.000  0.000  0.000  0.000  0.000  0.000  0.001
   46  0.000  0.000  0.000  0.000  0.000  0.001  0.000  0.000  0.000  0.000  0.000  0.000  0.000  0.000  0.000  0.000  0.002
   47  0.000  0.000  0.000  0.000  0.000  0.001  0.000  0.000  0.000  0.000  0.000  0.000  0.000  0.000  0.000  0.000  0.002
   48  0.000  0.000  0.000  0.000  0.000  0.000  0.000  0.000  0.001  0.000  0.000  0.000  0.000  0.000  0.000  0.000  0.001
   49  0.000  0.000  0.000  0.000  0.000  0.000  0.000  0.000  0.001  0.000  0.000  0.000  0.000  0.000  0.000  0.000  0.001
   50  0.000  0.000  0.000  0.000  0.000  0.000  0.000  0.000  0.000  0.000  0.000  0.000  0.000  0.000  0.000  0.000  0.001
   51  0.000  0.000  0.000  0.000  0.000  0.000  0.000  0.000  0.000  0.000  0.000  0.000  0.000  0.000  0.000  0.000  0.001
   52  0.000  0.000  0.000  0.000  0.000  0.000  0.000  0.000  0.000  0.000  0.000  0.000  0.000  0.000  0.000  0.000  0.001
   53  0.000  0.000  0.000  0.001  0.000  0.001  0.000  0.000  0.000  0.000  0.000  0.000  0.000  0.000  0.000  0.000  0.004
   54  0.000  0.000  0.000  0.000  0.000  0.000  0.000  0.000  0.000  0.000  0.000  0.000  0.000  0.000  0.000  0.000  0.002
   55  0.000  0.000  0.000  0.000  0.000  0.000  0.000  0.000  0.000  0.000  0.000  0.000  0.000  0.000  0.000  0.000  0.000
   56  0.000  0.000  0.000  0.001  0.000  0.001  0.001  0.000  0.000  0.000  0.000  0.000  0.000  0.000  0.000  0.000  0.004
   57  0.020  0.000  0.000  0.000  0.062  0.007  0.001  0.023  0.033  0.000  0.000  0.000  0.000  0.000  0.000  0.000  0.146
   58  0.020  0.000  0.000  0.000  0.062  0.007  0.001  0.021  0.031  0.000  0.000  0.000  0.000  0.000  0.000  0.000  0.142
   59  0.040  0.000  0.000  0.002  0.059  0.034  0.005  0.019  0.023  0.000  0.000  0.000  0.000  0.000  0.000  0.000  0.182
   60  0.041  0.000  0.000  0.002  0.062  0.035  0.005  0.021  0.023  0.000  0.000  0.000  0.000  0.000  0.000  0.000  0.189
tot    0.125  0.058  0.027  0.042  0.248  0.089  0.014  0.085  0.112  0.001  0.000  0.000  0.000  0.001  0.001  0.001  0.804
```

The filled states of r²SCAN, per eV and atom, summed from VASP's projections with a Gaussian of standard deviation 0.15 eV, and the two spectra in barns per eV and atom, are below. Rows with next to no filled states are left out.

| Binding energy (eV) | O s | O p | K s | K p | Rb s | Rb p | Ta s | Ta p | Ta d | Ta f | Au s | Au d | At 1.5 keV | At 6 keV |
| --- | --- | --- | --- | --- | --- | --- | --- | --- | --- | --- | --- | --- | --- | --- |
| -0.4 | 0.000 | 0.000 | 0.000 | 0.000 | 0.000 | 0.000 | 0.000 | 0.000 | 0.000 | 0.000 | 0.000 | 0.001 | 20 | 0.78 |
| -0.2 | 0.000 | 0.003 | 0.000 | 0.000 | 0.000 | 0.000 | 0.000 | 0.000 | 0.000 | 0.000 | 0.003 | 0.013 | 61.6 | 2.41 |
| 0.0 | 0.000 | 0.010 | 0.000 | 0.000 | 0.000 | 0.000 | 0.000 | 0.000 | 0.002 | 0.000 | 0.010 | 0.048 | 115 | 4.48 |
| 0.2 | 0.000 | 0.011 | 0.000 | 0.000 | 0.000 | 0.000 | 0.000 | 0.000 | 0.001 | 0.000 | 0.011 | 0.053 | 142 | 5.56 |
| 0.4 | 0.000 | 0.011 | 0.000 | 0.000 | 0.000 | 0.000 | 0.000 | 0.000 | 0.001 | 0.000 | 0.010 | 0.049 | 138 | 5.38 |
| 0.6 | 0.000 | 0.006 | 0.000 | 0.000 | 0.000 | 0.000 | 0.000 | 0.000 | 0.000 | 0.000 | 0.005 | 0.024 | 157 | 5.98 |
| 0.8 | 0.000 | 0.029 | 0.000 | 0.000 | 0.000 | 0.000 | 0.000 | 0.001 | 0.002 | 0.001 | 0.009 | 0.067 | 272 | 10.1 |
| 1.0 | 0.000 | 0.100 | 0.000 | 0.000 | 0.000 | 0.000 | 0.000 | 0.003 | 0.006 | 0.004 | 0.007 | 0.168 | 473 | 17.4 |
| 1.2 | 0.000 | 0.162 | 0.000 | 0.000 | 0.000 | 0.000 | 0.001 | 0.005 | 0.011 | 0.005 | 0.002 | 0.252 | 650 | 23.6 |
| 1.4 | 0.000 | 0.246 | 0.000 | 0.000 | 0.000 | 0.001 | 0.001 | 0.007 | 0.010 | 0.007 | 0.001 | 0.267 | 706 | 25.5 |
| 1.6 | 0.000 | 0.353 | 0.000 | 0.001 | 0.000 | 0.002 | 0.002 | 0.008 | 0.011 | 0.012 | 0.001 | 0.218 | 638 | 22.8 |
| 1.8 | 0.001 | 0.449 | 0.000 | 0.001 | 0.000 | 0.002 | 0.001 | 0.009 | 0.015 | 0.017 | 0.003 | 0.142 | 526 | 18.5 |
| 2.0 | 0.001 | 0.531 | 0.000 | 0.001 | 0.000 | 0.003 | 0.001 | 0.012 | 0.022 | 0.022 | 0.004 | 0.119 | 441 | 15.3 |
| 2.2 | 0.002 | 0.525 | 0.000 | 0.001 | 0.000 | 0.003 | 0.002 | 0.015 | 0.026 | 0.023 | 0.003 | 0.083 | 404 | 13.9 |
| 2.4 | 0.002 | 0.541 | 0.000 | 0.001 | 0.000 | 0.003 | 0.003 | 0.019 | 0.033 | 0.024 | 0.003 | 0.091 | 428 | 14.9 |
| 2.6 | 0.003 | 0.545 | 0.000 | 0.001 | 0.000 | 0.003 | 0.005 | 0.023 | 0.043 | 0.023 | 0.004 | 0.126 | 493 | 17.4 |
| 2.8 | 0.004 | 0.532 | 0.000 | 0.001 | 0.000 | 0.003 | 0.007 | 0.026 | 0.052 | 0.022 | 0.005 | 0.137 | 538 | 19.2 |
| 3.0 | 0.004 | 0.481 | 0.000 | 0.001 | 0.000 | 0.003 | 0.008 | 0.026 | 0.056 | 0.019 | 0.005 | 0.128 | 538 | 19.3 |
| 3.2 | 0.004 | 0.436 | 0.000 | 0.001 | 0.000 | 0.003 | 0.008 | 0.024 | 0.061 | 0.015 | 0.005 | 0.113 | 513 | 18.4 |
| 3.4 | 0.004 | 0.411 | 0.000 | 0.001 | 0.000 | 0.003 | 0.007 | 0.023 | 0.064 | 0.013 | 0.005 | 0.104 | 484 | 17.3 |
| 3.6 | 0.004 | 0.399 | 0.000 | 0.001 | 0.000 | 0.003 | 0.006 | 0.023 | 0.070 | 0.012 | 0.005 | 0.094 | 451 | 16.1 |
| 3.8 | 0.004 | 0.378 | 0.000 | 0.001 | 0.000 | 0.003 | 0.006 | 0.021 | 0.074 | 0.011 | 0.005 | 0.074 | 406 | 14.4 |
| 4.0 | 0.003 | 0.342 | 0.000 | 0.002 | 0.000 | 0.003 | 0.006 | 0.020 | 0.074 | 0.009 | 0.004 | 0.054 | 355 | 12.5 |
| 4.2 | 0.003 | 0.298 | 0.000 | 0.002 | 0.000 | 0.002 | 0.007 | 0.018 | 0.069 | 0.007 | 0.003 | 0.042 | 320 | 11.2 |
| 4.4 | 0.004 | 0.290 | 0.000 | 0.002 | 0.000 | 0.003 | 0.008 | 0.017 | 0.075 | 0.007 | 0.003 | 0.038 | 315 | 11.1 |
| 4.6 | 0.004 | 0.336 | 0.000 | 0.002 | 0.000 | 0.003 | 0.010 | 0.020 | 0.095 | 0.007 | 0.003 | 0.041 | 326 | 11.4 |
| 4.8 | 0.004 | 0.327 | 0.000 | 0.002 | 0.000 | 0.003 | 0.011 | 0.020 | 0.098 | 0.006 | 0.002 | 0.034 | 320 | 11.1 |
| 5.0 | 0.004 | 0.284 | 0.000 | 0.001 | 0.000 | 0.003 | 0.010 | 0.017 | 0.092 | 0.005 | 0.001 | 0.025 | 297 | 10.3 |
| 5.2 | 0.004 | 0.263 | 0.000 | 0.001 | 0.000 | 0.002 | 0.011 | 0.015 | 0.094 | 0.004 | 0.000 | 0.020 | 275 | 9.47 |
| 5.4 | 0.003 | 0.248 | 0.000 | 0.001 | 0.000 | 0.002 | 0.012 | 0.013 | 0.093 | 0.003 | 0.000 | 0.016 | 261 | 8.99 |
| 5.6 | 0.004 | 0.232 | 0.000 | 0.001 | 0.000 | 0.002 | 0.016 | 0.011 | 0.088 | 0.003 | 0.001 | 0.013 | 259 | 8.97 |
| 5.8 | 0.004 | 0.239 | 0.000 | 0.001 | 0.000 | 0.002 | 0.020 | 0.009 | 0.099 | 0.003 | 0.001 | 0.014 | 281 | 9.72 |
| 6.0 | 0.003 | 0.291 | 0.000 | 0.001 | 0.000 | 0.002 | 0.026 | 0.009 | 0.137 | 0.004 | 0.001 | 0.016 | 316 | 10.9 |
| 6.2 | 0.003 | 0.322 | 0.000 | 0.001 | 0.000 | 0.001 | 0.033 | 0.008 | 0.157 | 0.003 | 0.001 | 0.015 | 318 | 11 |
| 6.4 | 0.001 | 0.223 | 0.000 | 0.000 | 0.000 | 0.001 | 0.026 | 0.004 | 0.108 | 0.002 | 0.001 | 0.012 | 265 | 9.23 |
| 6.6 | 0.001 | 0.123 | 0.000 | 0.000 | 0.000 | 0.000 | 0.011 | 0.003 | 0.052 | 0.001 | 0.004 | 0.021 | 201 | 7.14 |
| 6.8 | 0.001 | 0.099 | 0.000 | 0.000 | 0.000 | 0.000 | 0.006 | 0.002 | 0.032 | 0.001 | 0.008 | 0.030 | 159 | 5.77 |
| 7.0 | 0.001 | 0.081 | 0.000 | 0.000 | 0.000 | 0.000 | 0.006 | 0.001 | 0.023 | 0.001 | 0.008 | 0.028 | 123 | 4.54 |
| 7.2 | 0.000 | 0.045 | 0.000 | 0.000 | 0.000 | 0.000 | 0.003 | 0.001 | 0.013 | 0.001 | 0.004 | 0.016 | 76.7 | 2.85 |
| 7.4 | 0.000 | 0.007 | 0.000 | 0.000 | 0.000 | 0.000 | 0.000 | 0.000 | 0.002 | 0.000 | 0.001 | 0.003 | 32.6 | 1.21 |
| 9.2 | 0.000 | 0.000 | 0.000 | 0.000 | 0.000 | 0.001 | 0.000 | 0.000 | 0.000 | 0.000 | 0.000 | 0.000 | 28.1 | 0.826 |
| 9.4 | 0.000 | 0.000 | 0.000 | 0.000 | 0.000 | 0.022 | 0.000 | 0.000 | 0.000 | 0.000 | 0.000 | 0.000 | 120 | 3.53 |
| 9.6 | 0.001 | 0.003 | 0.000 | 0.000 | 0.000 | 0.190 | 0.000 | 0.000 | 0.001 | 0.000 | 0.000 | 0.000 | 302 | 8.88 |
| 9.8 | 0.001 | 0.005 | 0.000 | 0.000 | 0.000 | 0.418 | 0.000 | 0.000 | 0.001 | 0.000 | 0.000 | 0.000 | 481 | 14.2 |
| 10.0 | 0.001 | 0.004 | 0.000 | 0.000 | 0.000 | 0.378 | 0.000 | 0.000 | 0.001 | 0.000 | 0.000 | 0.000 | 550 | 16.2 |
| 10.2 | 0.001 | 0.004 | 0.000 | 0.001 | 0.000 | 0.414 | 0.000 | 0.000 | 0.001 | 0.000 | 0.000 | 0.000 | 495 | 14.5 |
| 10.4 | 0.001 | 0.002 | 0.000 | 0.001 | 0.000 | 0.230 | 0.000 | 0.000 | 0.001 | 0.000 | 0.000 | 0.000 | 330 | 9.7 |
| 10.6 | 0.000 | 0.000 | 0.000 | 0.000 | 0.000 | 0.040 | 0.000 | 0.000 | 0.000 | 0.000 | 0.000 | 0.000 | 145 | 4.25 |
| 10.8 | 0.000 | 0.000 | 0.000 | 0.000 | 0.000 | 0.002 | 0.000 | 0.000 | 0.000 | 0.000 | 0.000 | 0.000 | 38.7 | 1.14 |
| 12.2 | 0.000 | 0.000 | 0.000 | 0.004 | 0.000 | 0.000 | 0.000 | 0.000 | 0.000 | 0.000 | 0.000 | 0.000 | 59.2 | 0.701 |
| 12.4 | 0.001 | 0.000 | 0.000 | 0.113 | 0.000 | 0.000 | 0.000 | 0.000 | 0.000 | 0.000 | 0.000 | 0.000 | 208 | 2.46 |
| 12.6 | 0.003 | 0.003 | 0.000 | 0.648 | 0.000 | 0.000 | 0.000 | 0.000 | 0.001 | 0.000 | 0.000 | 0.000 | 407 | 4.81 |
| 12.8 | 0.003 | 0.003 | 0.000 | 0.823 | 0.000 | 0.001 | 0.000 | 0.000 | 0.001 | 0.000 | 0.000 | 0.000 | 446 | 5.27 |
| 13.0 | 0.001 | 0.001 | 0.000 | 0.232 | 0.000 | 0.000 | 0.000 | 0.000 | 0.000 | 0.000 | 0.000 | 0.000 | 273 | 3.23 |
| 13.2 | 0.000 | 0.000 | 0.000 | 0.014 | 0.000 | 0.000 | 0.000 | 0.000 | 0.000 | 0.000 | 0.000 | 0.000 | 93.7 | 1.11 |
| 17.2 | 0.008 | 0.000 | 0.000 | 0.000 | 0.000 | 0.000 | 0.000 | 0.001 | 0.001 | 0.000 | 0.000 | 0.000 | 43.5 | 1.06 |
| 17.4 | 0.076 | 0.000 | 0.000 | 0.000 | 0.000 | 0.000 | 0.002 | 0.005 | 0.006 | 0.002 | 0.000 | 0.000 | 113 | 2.78 |
| 17.6 | 0.169 | 0.001 | 0.000 | 0.000 | 0.000 | 0.000 | 0.003 | 0.011 | 0.012 | 0.004 | 0.000 | 0.000 | 194 | 4.75 |
| 17.8 | 0.189 | 0.001 | 0.000 | 0.000 | 0.000 | 0.001 | 0.003 | 0.012 | 0.013 | 0.004 | 0.000 | 0.000 | 262 | 6.39 |
| 18.0 | 0.237 | 0.001 | 0.000 | 0.001 | 0.000 | 0.000 | 0.002 | 0.018 | 0.010 | 0.006 | 0.000 | 0.000 | 341 | 8.3 |
| 18.2 | 0.354 | 0.001 | 0.000 | 0.001 | 0.000 | 0.000 | 0.002 | 0.028 | 0.013 | 0.009 | 0.000 | 0.000 | 448 | 10.9 |
| 18.4 | 0.454 | 0.001 | 0.000 | 0.001 | 0.000 | 0.000 | 0.003 | 0.034 | 0.021 | 0.011 | 0.000 | 0.000 | 552 | 13.3 |
| 18.6 | 0.480 | 0.001 | 0.000 | 0.001 | 0.000 | 0.000 | 0.004 | 0.029 | 0.028 | 0.010 | 0.000 | 0.001 | 626 | 15 |
| 18.8 | 0.543 | 0.001 | 0.000 | 0.001 | 0.000 | 0.000 | 0.008 | 0.025 | 0.039 | 0.009 | 0.001 | 0.001 | 662 | 15.7 |
| 19.0 | 0.519 | 0.001 | 0.000 | 0.001 | 0.000 | 0.000 | 0.013 | 0.019 | 0.040 | 0.007 | 0.001 | 0.002 | 634 | 15 |
| 19.2 | 0.415 | 0.001 | 0.000 | 0.001 | 0.000 | 0.000 | 0.012 | 0.010 | 0.033 | 0.004 | 0.001 | 0.002 | 545 | 12.8 |
| 19.4 | 0.339 | 0.001 | 0.000 | 0.000 | 0.000 | 0.000 | 0.013 | 0.005 | 0.025 | 0.002 | 0.001 | 0.003 | 424 | 9.95 |
| 19.6 | 0.218 | 0.001 | 0.000 | 0.000 | 0.000 | 0.000 | 0.011 | 0.003 | 0.013 | 0.001 | 0.001 | 0.002 | 295 | 6.97 |
| 19.8 | 0.109 | 0.000 | 0.000 | 0.000 | 0.000 | 0.000 | 0.008 | 0.001 | 0.004 | 0.000 | 0.001 | 0.001 | 190 | 4.57 |
| 20.0 | 0.111 | 0.001 | 0.000 | 0.000 | 0.000 | 0.000 | 0.011 | 0.001 | 0.001 | 0.000 | 0.001 | 0.001 | 126 | 3.1 |
| 20.2 | 0.060 | 0.000 | 0.000 | 0.000 | 0.000 | 0.000 | 0.006 | 0.001 | 0.000 | 0.000 | 0.000 | 0.001 | 75.3 | 1.88 |
| 20.4 | 0.008 | 0.000 | 0.000 | 0.000 | 0.000 | 0.000 | 0.001 | 0.000 | 0.000 | 0.000 | 0.000 | 0.000 | 31.2 | 0.781 |
| 25.8 | 0.000 | 0.000 | 0.000 | 0.000 | 0.006 | 0.000 | 0.000 | 0.000 | 0.000 | 0.000 | 0.000 | 0.000 | 51.6 | 3.2 |
| 26.0 | 0.000 | 0.000 | 0.000 | 0.000 | 0.071 | 0.000 | 0.000 | 0.000 | 0.000 | 0.000 | 0.000 | 0.000 | 135 | 8.4 |
| 26.2 | 0.000 | 0.000 | 0.000 | 0.000 | 0.166 | 0.000 | 0.000 | 0.000 | 0.000 | 0.000 | 0.000 | 0.000 | 219 | 13.6 |
| 26.4 | 0.000 | 0.000 | 0.000 | 0.000 | 0.147 | 0.000 | 0.000 | 0.000 | 0.000 | 0.000 | 0.000 | 0.000 | 250 | 15.5 |
| 26.6 | 0.000 | 0.000 | 0.000 | 0.000 | 0.168 | 0.000 | 0.000 | 0.000 | 0.000 | 0.000 | 0.000 | 0.000 | 215 | 13.3 |
| 26.8 | 0.000 | 0.000 | 0.000 | 0.000 | 0.057 | 0.000 | 0.000 | 0.000 | 0.000 | 0.000 | 0.000 | 0.000 | 126 | 7.81 |
| 27.0 | 0.000 | 0.000 | 0.000 | 0.000 | 0.003 | 0.000 | 0.000 | 0.000 | 0.000 | 0.000 | 0.000 | 0.000 | 44.5 | 2.76 |
| 29.6 | 0.000 | 0.000 | 0.014 | 0.000 | 0.000 | 0.000 | 0.000 | 0.000 | 0.000 | 0.000 | 0.000 | 0.000 | 123 | 4.88 |
| 29.8 | 0.000 | 0.000 | 0.161 | 0.000 | 0.000 | 0.000 | 0.000 | 0.000 | 0.000 | 0.000 | 0.000 | 0.000 | 290 | 11.5 |
| 30.0 | 0.000 | 0.000 | 0.327 | 0.000 | 0.000 | 0.000 | 0.000 | 0.000 | 0.000 | 0.000 | 0.000 | 0.000 | 373 | 14.8 |
| 30.2 | 0.000 | 0.000 | 0.119 | 0.000 | 0.000 | 0.000 | 0.000 | 0.000 | 0.000 | 0.000 | 0.000 | 0.000 | 261 | 10.4 |
| 30.4 | 0.000 | 0.000 | 0.008 | 0.000 | 0.000 | 0.000 | 0.000 | 0.000 | 0.000 | 0.000 | 0.000 | 0.000 | 99 | 3.94 |

The peaks at 1.5 keV are below. A peak's place in LAK is the energy that has the same share of the electrons above it.

| Phase | Binding energy (eV) | In LAK (eV) | Height (b/eV per atom) | Made of |
| --- | --- | --- | --- | --- |
| F1-8 | 1.4 ± <0.1 | 1.4 | 706 | Au d 92% |
| F1-8 | 2.9 ± <0.1 | 2.9 | 543 | Au d 65%, Ta d 16% |
| F1-8 | 6.1 ± <0.1 | 6.1 | 324 | Ta d 67%, Au d 13% |
| F1-8 | 10.0 ± 0.1 | 10.1 | 550 | Rb p 99% |
| F1-8 | 12.7 ± 0.2 | 12.9 | 458 | K p 99% |
| F1-8 | 18.8 ± 0.6 | 19.4 | 662 | O s 84% |
| F1-8 | 26.4 ± 0.1 | 26.5 | 250 | Rb s 100% |
| F1-8 | 30.0 ± 0.5 | 30.5 | 373 | K s 100% |

### K2Ta4O11, a competing phase

In r²SCAN, on a 5×5×3 mesh, the highest filled level is at 4.5099 eV. The settings and the last cycles are below, and then, as a sample of VASP's projections, those of the highest filled band at the first k-point. The atoms are 22 O, 4 K, 8 Ta, in that order.

```
ENCUT = 500
ISMEAR = 0
SIGMA = 0.03
METAGGA = R2SCAN
LORBIT = 1
RWIGS = 0.85 1.45 1.45

       N       E                     dE             d eps       ncg     rms          rms(c)
DAV:   5    -0.677914313050E+03   -0.10628E-03   -0.16230E-03 11832   0.160E-01    0.221E-01
DAV:   6    -0.677914279712E+03    0.33338E-04   -0.11839E-04  7672   0.751E-02
   1 F= -.67791428E+03 E0= -.67791428E+03  d E =-.362282E-36

band   136 # energy    4.50991322 # occ.  2.00000000
ion      s     py     pz     px    dxy    dyz    dz2    dxz  x2-y2  fy3x2   fxyz   fyz2    fz3   fxz2   fzx2    fx3    tot
    1  0.000  0.009  0.001  0.000  0.000  0.000  0.000  0.000  0.000  0.000  0.000  0.000  0.000  0.000  0.000  0.000  0.010
    2  0.000  0.004  0.000  0.005  0.000  0.000  0.000  0.000  0.000  0.000  0.000  0.000  0.000  0.000  0.000  0.000  0.009
    3  0.000  0.016  0.001  0.005  0.000  0.000  0.000  0.000  0.000  0.000  0.000  0.000  0.000  0.000  0.000  0.000  0.022
    4  0.000  0.004  0.001  0.001  0.000  0.000  0.000  0.000  0.000  0.000  0.000  0.000  0.000  0.000  0.000  0.000  0.007
    5  0.000  0.016  0.001  0.003  0.000  0.000  0.000  0.000  0.000  0.000  0.000  0.000  0.000  0.000  0.000  0.000  0.021
    6  0.000  0.013  0.000  0.000  0.000  0.000  0.000  0.000  0.000  0.000  0.000  0.000  0.000  0.000  0.000  0.000  0.014
    7  0.000  0.009  0.001  0.000  0.000  0.000  0.000  0.000  0.000  0.000  0.000  0.000  0.000  0.000  0.000  0.000  0.010
    8  0.000  0.004  0.000  0.005  0.000  0.000  0.000  0.000  0.000  0.000  0.000  0.000  0.000  0.000  0.000  0.000  0.009
    9  0.000  0.016  0.001  0.005  0.000  0.000  0.000  0.000  0.000  0.000  0.000  0.000  0.000  0.000  0.000  0.000  0.022
   10  0.000  0.004  0.001  0.001  0.000  0.000  0.000  0.000  0.000  0.000  0.000  0.000  0.000  0.000  0.000  0.000  0.007
   11  0.000  0.016  0.001  0.003  0.000  0.000  0.000  0.000  0.000  0.000  0.000  0.000  0.000  0.000  0.000  0.000  0.021
   12  0.000  0.013  0.000  0.000  0.000  0.000  0.000  0.000  0.000  0.000  0.000  0.000  0.000  0.000  0.000  0.000  0.014
   13  0.000  0.047  0.000  0.002  0.000  0.000  0.000  0.000  0.000  0.000  0.000  0.000  0.000  0.000  0.000  0.000  0.049
   14  0.000  0.035  0.000  0.014  0.000  0.000  0.000  0.000  0.000  0.000  0.000  0.000  0.000  0.000  0.000  0.000  0.049
   15  0.000  0.047  0.000  0.002  0.000  0.000  0.000  0.000  0.000  0.000  0.000  0.000  0.000  0.000  0.000  0.000  0.049
   16  0.000  0.035  0.000  0.014  0.000  0.000  0.000  0.000  0.000  0.000  0.000  0.000  0.000  0.000  0.000  0.000  0.049
   17  0.000  0.057  0.000  0.003  0.000  0.000  0.000  0.000  0.000  0.000  0.000  0.000  0.000  0.000  0.000  0.000  0.060
   18  0.000  0.039  0.000  0.011  0.000  0.000  0.000  0.000  0.000  0.000  0.000  0.000  0.000  0.000  0.000  0.000  0.050
   19  0.000  0.069  0.000  0.013  0.000  0.000  0.000  0.000  0.000  0.000  0.000  0.000  0.000  0.000  0.000  0.000  0.083
   20  0.000  0.039  0.000  0.011  0.000  0.000  0.000  0.000  0.000  0.000  0.000  0.000  0.000  0.000  0.000  0.000  0.050
   21  0.000  0.069  0.000  0.013  0.000  0.000  0.000  0.000  0.000  0.000  0.000  0.000  0.000  0.000  0.000  0.000  0.083
   22  0.000  0.057  0.000  0.003  0.000  0.000  0.000  0.000  0.000  0.000  0.000  0.000  0.000  0.000  0.000  0.000  0.060
   23  0.000  0.000  0.000  0.000  0.000  0.000  0.000  0.000  0.000  0.000  0.000  0.000  0.000  0.000  0.000  0.000  0.001
   24  0.000  0.000  0.000  0.000  0.000  0.000  0.000  0.000  0.000  0.000  0.000  0.000  0.000  0.000  0.000  0.000  0.001
   25  0.000  0.000  0.000  0.000  0.000  0.000  0.000  0.000  0.000  0.000  0.000  0.000  0.000  0.000  0.000  0.000  0.001
   26  0.000  0.000  0.000  0.000  0.000  0.000  0.000  0.000  0.000  0.000  0.000  0.000  0.000  0.000  0.000  0.000  0.001
   27  0.000  0.000  0.000  0.001  0.000  0.000  0.000  0.000  0.000  0.000  0.001  0.000  0.000  0.000  0.002  0.000  0.006
   28  0.000  0.001  0.000  0.000  0.000  0.000  0.000  0.000  0.000  0.000  0.004  0.000  0.000  0.000  0.000  0.000  0.006
   29  0.000  0.007  0.000  0.000  0.000  0.000  0.000  0.000  0.000  0.002  0.000  0.002  0.001  0.000  0.000  0.000  0.014
   30  0.000  0.002  0.000  0.000  0.001  0.000  0.000  0.000  0.000  0.000  0.000  0.002  0.000  0.000  0.000  0.001  0.007
   31  0.000  0.004  0.000  0.002  0.000  0.000  0.000  0.000  0.001  0.001  0.000  0.002  0.001  0.000  0.000  0.000  0.012
   32  0.000  0.004  0.000  0.002  0.000  0.000  0.000  0.000  0.001  0.001  0.000  0.002  0.001  0.000  0.000  0.000  0.012
   33  0.000  0.007  0.000  0.000  0.000  0.000  0.000  0.000  0.000  0.002  0.000  0.002  0.001  0.000  0.000  0.000  0.014
   34  0.000  0.002  0.000  0.000  0.001  0.000  0.000  0.000  0.000  0.000  0.000  0.002  0.000  0.000  0.000  0.001  0.007
tot    0.000  0.652  0.010  0.120  0.003  0.001  0.001  0.001  0.003  0.005  0.006  0.010  0.005  0.002  0.003  0.003  0.826
```

In LAK, on a 5×5×3 mesh, the highest filled level is at 4.6377 eV. The settings and the last cycles are below, and then, as a sample of VASP's projections, those of the highest filled band at the first k-point. The atoms are 22 O, 4 K, 8 Ta, in that order.

```
ENCUT = 500
ISMEAR = 0
SIGMA = 0.03
METAGGA = LAK
LORBIT = 1
RWIGS = 0.85 1.45 1.45

       N       E                     dE             d eps       ncg     rms          rms(c)
DAV:   7     0.149376929911E+03   -0.80393E-04   -0.51585E-04 10712   0.950E-02    0.172E-01
DAV:   8     0.149376939144E+03    0.92329E-05   -0.15960E-04  8200   0.594E-02
   1 F= 0.14937694E+03 E0= 0.14937694E+03  d E =-.334044E-22

band   136 # energy    4.63774434 # occ.  2.00000000
ion      s     py     pz     px    dxy    dyz    dz2    dxz  x2-y2  fy3x2   fxyz   fyz2    fz3   fxz2   fzx2    fx3    tot
    1  0.000  0.013  0.001  0.000  0.000  0.000  0.000  0.000  0.000  0.000  0.000  0.000  0.000  0.000  0.000  0.000  0.015
    2  0.000  0.005  0.000  0.001  0.000  0.000  0.000  0.000  0.000  0.000  0.000  0.000  0.000  0.000  0.000  0.000  0.006
    3  0.000  0.019  0.000  0.002  0.000  0.000  0.000  0.000  0.000  0.000  0.000  0.000  0.000  0.000  0.000  0.000  0.022
    4  0.000  0.005  0.000  0.000  0.000  0.000  0.000  0.000  0.000  0.000  0.000  0.000  0.000  0.000  0.000  0.000  0.005
    5  0.000  0.016  0.001  0.002  0.000  0.000  0.000  0.000  0.000  0.000  0.000  0.000  0.000  0.000  0.000  0.000  0.018
    6  0.000  0.018  0.000  0.001  0.000  0.000  0.000  0.000  0.000  0.000  0.000  0.000  0.000  0.000  0.000  0.000  0.020
    7  0.000  0.013  0.001  0.000  0.000  0.000  0.000  0.000  0.000  0.000  0.000  0.000  0.000  0.000  0.000  0.000  0.015
    8  0.000  0.005  0.000  0.001  0.000  0.000  0.000  0.000  0.000  0.000  0.000  0.000  0.000  0.000  0.000  0.000  0.006
    9  0.000  0.019  0.000  0.002  0.000  0.000  0.000  0.000  0.000  0.000  0.000  0.000  0.000  0.000  0.000  0.000  0.022
   10  0.000  0.005  0.000  0.000  0.000  0.000  0.000  0.000  0.000  0.000  0.000  0.000  0.000  0.000  0.000  0.000  0.005
   11  0.000  0.015  0.001  0.002  0.000  0.000  0.000  0.000  0.000  0.000  0.000  0.000  0.000  0.000  0.000  0.000  0.018
   12  0.000  0.018  0.000  0.001  0.000  0.000  0.000  0.000  0.000  0.000  0.000  0.000  0.000  0.000  0.000  0.000  0.020
   13  0.000  0.046  0.000  0.000  0.000  0.000  0.000  0.000  0.000  0.000  0.000  0.000  0.000  0.000  0.000  0.000  0.047
   14  0.000  0.043  0.000  0.004  0.000  0.000  0.000  0.000  0.000  0.000  0.000  0.000  0.000  0.000  0.000  0.000  0.047
   15  0.000  0.046  0.000  0.000  0.000  0.000  0.000  0.000  0.000  0.000  0.000  0.000  0.000  0.000  0.000  0.000  0.047
   16  0.000  0.043  0.000  0.004  0.000  0.000  0.000  0.000  0.000  0.000  0.000  0.000  0.000  0.000  0.000  0.000  0.047
   17  0.000  0.069  0.000  0.000  0.000  0.000  0.000  0.000  0.000  0.000  0.000  0.000  0.000  0.000  0.000  0.000  0.070
   18  0.000  0.042  0.001  0.001  0.000  0.000  0.000  0.000  0.000  0.000  0.000  0.000  0.000  0.000  0.000  0.000  0.044
   19  0.000  0.073  0.000  0.003  0.000  0.000  0.000  0.000  0.000  0.000  0.000  0.000  0.000  0.000  0.000  0.000  0.077
   20  0.000  0.042  0.001  0.001  0.000  0.000  0.000  0.000  0.000  0.000  0.000  0.000  0.000  0.000  0.000  0.000  0.044
   21  0.000  0.074  0.000  0.003  0.000  0.000  0.000  0.000  0.000  0.000  0.000  0.000  0.000  0.000  0.000  0.000  0.077
   22  0.000  0.070  0.000  0.000  0.000  0.000  0.000  0.000  0.000  0.000  0.000  0.000  0.000  0.000  0.000  0.000  0.070
   23  0.000  0.000  0.000  0.000  0.000  0.000  0.000  0.000  0.000  0.000  0.000  0.000  0.000  0.000  0.000  0.000  0.001
   24  0.000  0.000  0.000  0.000  0.000  0.000  0.000  0.000  0.000  0.000  0.000  0.000  0.000  0.000  0.000  0.000  0.001
   25  0.000  0.000  0.000  0.000  0.000  0.000  0.000  0.000  0.000  0.000  0.000  0.000  0.000  0.000  0.000  0.000  0.001
   26  0.000  0.000  0.000  0.000  0.000  0.000  0.000  0.000  0.000  0.000  0.000  0.000  0.000  0.000  0.000  0.000  0.001
   27  0.000  0.000  0.000  0.001  0.000  0.000  0.000  0.000  0.000  0.000  0.003  0.000  0.000  0.000  0.001  0.000  0.006
   28  0.000  0.001  0.000  0.001  0.000  0.000  0.000  0.000  0.000  0.000  0.003  0.000  0.000  0.000  0.001  0.000  0.006
   29  0.000  0.008  0.000  0.000  0.000  0.000  0.000  0.000  0.000  0.002  0.000  0.002  0.002  0.000  0.000  0.000  0.015
   30  0.000  0.003  0.000  0.000  0.001  0.000  0.000  0.000  0.001  0.000  0.000  0.002  0.000  0.000  0.000  0.001  0.008
   31  0.000  0.004  0.000  0.001  0.000  0.000  0.000  0.000  0.001  0.001  0.000  0.002  0.001  0.000  0.000  0.001  0.010
   32  0.000  0.004  0.000  0.001  0.000  0.000  0.000  0.000  0.001  0.001  0.000  0.002  0.001  0.000  0.000  0.001  0.010
   33  0.000  0.008  0.000  0.000  0.000  0.000  0.000  0.000  0.000  0.002  0.000  0.002  0.002  0.000  0.000  0.000  0.015
   34  0.000  0.003  0.000  0.000  0.001  0.000  0.000  0.000  0.001  0.000  0.000  0.002  0.000  0.000  0.000  0.001  0.008
tot    0.000  0.731  0.012  0.034  0.003  0.001  0.001  0.001  0.003  0.005  0.006  0.012  0.005  0.000  0.003  0.002  0.821
```

The filled states of r²SCAN, per eV and atom, summed from VASP's projections with a Gaussian of standard deviation 0.15 eV, and the two spectra in barns per eV and atom, are below. Rows with next to no filled states are left out.

| Binding energy (eV) | O s | O p | K s | K p | Ta s | Ta p | Ta d | Ta f | At 1.5 keV | At 6 keV |
| --- | --- | --- | --- | --- | --- | --- | --- | --- | --- | --- |
| -0.4 | 0.000 | 0.001 | 0.000 | 0.000 | 0.000 | 0.000 | 0.000 | 0.000 | 2.88 | 0.0733 |
| -0.2 | 0.000 | 0.020 | 0.000 | 0.000 | 0.000 | 0.001 | 0.000 | 0.001 | 13.2 | 0.324 |
| 0.0 | 0.000 | 0.178 | 0.000 | 0.000 | 0.000 | 0.005 | 0.003 | 0.006 | 38.5 | 0.915 |
| 0.2 | 0.001 | 0.521 | 0.000 | 0.001 | 0.001 | 0.010 | 0.011 | 0.018 | 75.9 | 1.79 |
| 0.4 | 0.002 | 0.764 | 0.000 | 0.003 | 0.002 | 0.014 | 0.021 | 0.026 | 111 | 2.68 |
| 0.6 | 0.003 | 0.764 | 0.001 | 0.003 | 0.002 | 0.018 | 0.026 | 0.028 | 132 | 3.38 |
| 0.8 | 0.003 | 0.694 | 0.001 | 0.004 | 0.003 | 0.021 | 0.030 | 0.027 | 141 | 3.84 |
| 1.0 | 0.003 | 0.604 | 0.001 | 0.004 | 0.003 | 0.019 | 0.037 | 0.024 | 144 | 4.07 |
| 1.2 | 0.003 | 0.499 | 0.001 | 0.004 | 0.002 | 0.016 | 0.042 | 0.020 | 144 | 4.24 |
| 1.4 | 0.002 | 0.411 | 0.001 | 0.003 | 0.002 | 0.018 | 0.044 | 0.017 | 152 | 4.76 |
| 1.6 | 0.003 | 0.435 | 0.001 | 0.004 | 0.004 | 0.029 | 0.052 | 0.019 | 175 | 5.77 |
| 1.8 | 0.003 | 0.482 | 0.001 | 0.004 | 0.006 | 0.033 | 0.070 | 0.020 | 202 | 6.83 |
| 2.0 | 0.004 | 0.473 | 0.001 | 0.005 | 0.007 | 0.032 | 0.081 | 0.018 | 218 | 7.39 |
| 2.2 | 0.003 | 0.412 | 0.001 | 0.004 | 0.007 | 0.030 | 0.081 | 0.016 | 217 | 7.35 |
| 2.4 | 0.003 | 0.361 | 0.001 | 0.004 | 0.006 | 0.026 | 0.079 | 0.014 | 206 | 6.96 |
| 2.6 | 0.003 | 0.314 | 0.001 | 0.003 | 0.007 | 0.021 | 0.073 | 0.011 | 193 | 6.54 |
| 2.8 | 0.004 | 0.278 | 0.001 | 0.003 | 0.008 | 0.020 | 0.069 | 0.010 | 190 | 6.51 |
| 3.0 | 0.004 | 0.283 | 0.001 | 0.003 | 0.010 | 0.021 | 0.076 | 0.009 | 207 | 7.12 |
| 3.2 | 0.005 | 0.350 | 0.001 | 0.003 | 0.014 | 0.025 | 0.100 | 0.010 | 233 | 8.03 |
| 3.4 | 0.005 | 0.363 | 0.001 | 0.004 | 0.014 | 0.027 | 0.110 | 0.010 | 242 | 8.28 |
| 3.6 | 0.004 | 0.276 | 0.001 | 0.003 | 0.012 | 0.018 | 0.090 | 0.007 | 227 | 7.74 |
| 3.8 | 0.005 | 0.265 | 0.001 | 0.003 | 0.014 | 0.017 | 0.086 | 0.006 | 213 | 7.25 |
| 4.0 | 0.004 | 0.249 | 0.001 | 0.003 | 0.013 | 0.015 | 0.086 | 0.005 | 214 | 7.27 |
| 4.2 | 0.003 | 0.259 | 0.001 | 0.003 | 0.014 | 0.015 | 0.099 | 0.004 | 233 | 7.88 |
| 4.4 | 0.004 | 0.309 | 0.001 | 0.003 | 0.020 | 0.017 | 0.122 | 0.005 | 260 | 8.79 |
| 4.6 | 0.004 | 0.314 | 0.001 | 0.003 | 0.024 | 0.015 | 0.130 | 0.005 | 277 | 9.32 |
| 4.8 | 0.003 | 0.268 | 0.001 | 0.003 | 0.022 | 0.009 | 0.127 | 0.003 | 281 | 9.42 |
| 5.0 | 0.002 | 0.282 | 0.000 | 0.002 | 0.027 | 0.008 | 0.148 | 0.002 | 273 | 9.15 |
| 5.2 | 0.001 | 0.232 | 0.000 | 0.001 | 0.024 | 0.007 | 0.121 | 0.002 | 235 | 7.94 |
| 5.4 | 0.002 | 0.161 | 0.000 | 0.000 | 0.017 | 0.005 | 0.074 | 0.002 | 179 | 6.12 |
| 5.6 | 0.002 | 0.137 | 0.000 | 0.000 | 0.016 | 0.004 | 0.061 | 0.001 | 130 | 4.51 |
| 5.8 | 0.001 | 0.087 | 0.000 | 0.000 | 0.013 | 0.002 | 0.038 | 0.001 | 88.7 | 3.13 |
| 6.0 | 0.000 | 0.050 | 0.000 | 0.000 | 0.008 | 0.001 | 0.022 | 0.000 | 52 | 1.86 |
| 6.2 | 0.000 | 0.014 | 0.000 | 0.000 | 0.002 | 0.000 | 0.006 | 0.000 | 23.4 | 0.844 |
| 6.4 | 0.000 | 0.002 | 0.000 | 0.000 | 0.000 | 0.000 | 0.001 | 0.000 | 7.31 | 0.265 |
| 10.2 | 0.000 | 0.000 | 0.000 | 0.001 | 0.000 | 0.000 | 0.000 | 0.000 | 37.4 | 0.442 |
| 10.4 | 0.000 | 0.000 | 0.000 | 0.037 | 0.000 | 0.000 | 0.000 | 0.000 | 181 | 2.14 |
| 10.6 | 0.003 | 0.002 | 0.000 | 0.477 | 0.000 | 0.000 | 0.000 | 0.000 | 497 | 5.88 |
| 10.8 | 0.009 | 0.008 | 0.000 | 1.412 | 0.000 | 0.000 | 0.002 | 0.000 | 776 | 9.19 |
| 11.0 | 0.008 | 0.007 | 0.000 | 1.073 | 0.000 | 0.000 | 0.002 | 0.000 | 694 | 8.22 |
| 11.2 | 0.002 | 0.002 | 0.000 | 0.205 | 0.000 | 0.000 | 0.000 | 0.000 | 354 | 4.21 |
| 11.4 | 0.000 | 0.000 | 0.000 | 0.009 | 0.000 | 0.000 | 0.000 | 0.000 | 103 | 1.23 |
| 16.2 | 0.002 | 0.000 | 0.000 | 0.000 | 0.000 | 0.000 | 0.000 | 0.000 | 38.6 | 0.943 |
| 16.4 | 0.050 | 0.000 | 0.000 | 0.000 | 0.000 | 0.005 | 0.000 | 0.002 | 140 | 3.4 |
| 16.6 | 0.266 | 0.000 | 0.000 | 0.002 | 0.000 | 0.025 | 0.003 | 0.008 | 316 | 7.64 |
| 16.8 | 0.408 | 0.001 | 0.000 | 0.003 | 0.001 | 0.034 | 0.010 | 0.012 | 516 | 12.3 |
| 17.0 | 0.545 | 0.001 | 0.000 | 0.002 | 0.003 | 0.033 | 0.026 | 0.012 | 712 | 16.7 |
| 17.2 | 0.810 | 0.001 | 0.000 | 0.002 | 0.005 | 0.039 | 0.049 | 0.014 | 827 | 19.2 |
| 17.4 | 0.616 | 0.002 | 0.000 | 0.002 | 0.007 | 0.025 | 0.045 | 0.009 | 775 | 17.9 |
| 17.6 | 0.437 | 0.001 | 0.000 | 0.002 | 0.010 | 0.013 | 0.039 | 0.004 | 647 | 15 |
| 17.8 | 0.437 | 0.001 | 0.000 | 0.002 | 0.015 | 0.011 | 0.040 | 0.003 | 547 | 12.7 |
| 18.0 | 0.364 | 0.001 | 0.000 | 0.002 | 0.016 | 0.009 | 0.030 | 0.003 | 440 | 10.4 |
| 18.2 | 0.213 | 0.001 | 0.000 | 0.001 | 0.011 | 0.007 | 0.014 | 0.002 | 308 | 7.37 |
| 18.4 | 0.126 | 0.001 | 0.000 | 0.000 | 0.008 | 0.005 | 0.005 | 0.001 | 204 | 5 |
| 18.6 | 0.112 | 0.001 | 0.000 | 0.000 | 0.009 | 0.004 | 0.004 | 0.001 | 153 | 3.81 |
| 18.8 | 0.107 | 0.000 | 0.000 | 0.000 | 0.010 | 0.003 | 0.003 | 0.001 | 125 | 3.15 |
| 19.0 | 0.075 | 0.000 | 0.000 | 0.000 | 0.008 | 0.001 | 0.003 | 0.000 | 94.6 | 2.37 |
| 19.2 | 0.046 | 0.000 | 0.000 | 0.000 | 0.005 | 0.001 | 0.002 | 0.000 | 58 | 1.45 |
| 19.4 | 0.010 | 0.000 | 0.000 | 0.000 | 0.001 | 0.000 | 0.000 | 0.000 | 25.7 | 0.642 |
| 19.6 | 0.001 | 0.000 | 0.000 | 0.000 | 0.000 | 0.000 | 0.000 | 0.000 | 7.34 | 0.183 |
| 27.6 | 0.000 | 0.000 | 0.004 | 0.000 | 0.000 | 0.000 | 0.000 | 0.000 | 115 | 4.56 |
| 27.8 | 0.000 | 0.000 | 0.107 | 0.000 | 0.000 | 0.000 | 0.000 | 0.000 | 366 | 14.5 |
| 28.0 | 0.000 | 0.000 | 0.514 | 0.000 | 0.000 | 0.000 | 0.000 | 0.000 | 631 | 25.1 |
| 28.2 | 0.000 | 0.000 | 0.423 | 0.000 | 0.000 | 0.000 | 0.000 | 0.000 | 590 | 23.5 |
| 28.4 | 0.000 | 0.000 | 0.060 | 0.000 | 0.000 | 0.000 | 0.000 | 0.000 | 299 | 11.9 |
| 28.6 | 0.000 | 0.000 | 0.001 | 0.000 | 0.000 | 0.000 | 0.000 | 0.000 | 81.8 | 3.25 |

The peaks at 1.5 keV are below. A peak's place in LAK is the energy that has the same share of the electrons above it.

| Phase | Binding energy (eV) | In LAK (eV) | Height (b/eV per atom) | Made of |
| --- | --- | --- | --- | --- |
| K2Ta4O11 | 2.1 ± <0.1 | 2.1 | 220 | Ta d 59%, Ta p 19%, O p 16% |
| K2Ta4O11 | 3.4 ± <0.1 | 3.4 | 242 | Ta d 67%, Ta p 13%, O p 11% |
| K2Ta4O11 | 4.8 ± <0.1 | 4.8 | 281 | Ta d 77% |
| K2Ta4O11 | 10.9 ± 0.2 | 11.1 | 787 | K p 99% |
| K2Ta4O11 | 17.2 ± 0.5 | 17.7 | 827 | O s 86% |
| K2Ta4O11 | 28.1 ± 0.5 | 28.6 | 659 | K s 100% |

### RbTaO3, a competing phase

In r²SCAN, on a 4×4×4 mesh, the highest filled level is at 2.2759 eV. The settings and the last cycles are below, and then, as a sample of VASP's projections, those of the highest filled band at the first k-point. The atoms are 12 O, 4 Rb, 4 Ta, in that order.

```
ENCUT = 500
ISMEAR = 0
SIGMA = 0.03
METAGGA = R2SCAN
LORBIT = 1
RWIGS = 0.85 1.45 1.45

       N       E                     dE             d eps       ncg     rms          rms(c)
DAV:   6    -0.398376160386E+03    0.62415E-04   -0.17775E-03  8272   0.250E-01    0.138E-01
DAV:   7    -0.398376142039E+03    0.18347E-04   -0.12998E-04  5672   0.740E-02
   1 F= -.39837614E+03 E0= -.39837614E+03  d E =-.220048E-12

band    80 # energy    2.23648288 # occ.  2.00000000
ion      s     py     pz     px    dxy    dyz    dz2    dxz  x2-y2  fy3x2   fxyz   fyz2    fz3   fxz2   fzx2    fx3    tot
    1  0.000  0.007  0.000  0.000  0.000  0.000  0.000  0.000  0.000  0.000  0.000  0.000  0.000  0.000  0.000  0.000  0.007
    2  0.000  0.007  0.000  0.000  0.000  0.000  0.000  0.000  0.000  0.000  0.000  0.000  0.000  0.000  0.000  0.000  0.007
    3  0.000  0.054  0.005  0.057  0.000  0.000  0.000  0.000  0.000  0.000  0.000  0.000  0.000  0.000  0.000  0.000  0.116
    4  0.000  0.054  0.005  0.057  0.000  0.000  0.000  0.000  0.000  0.000  0.000  0.000  0.000  0.000  0.000  0.000  0.116
    5  0.000  0.054  0.005  0.057  0.000  0.000  0.000  0.000  0.000  0.000  0.000  0.000  0.000  0.000  0.000  0.000  0.116
    6  0.000  0.054  0.005  0.057  0.000  0.000  0.000  0.000  0.000  0.000  0.000  0.000  0.000  0.000  0.000  0.000  0.116
    7  0.000  0.001  0.000  0.000  0.000  0.000  0.000  0.000  0.000  0.000  0.000  0.000  0.000  0.000  0.000  0.000  0.001
    8  0.000  0.001  0.000  0.000  0.000  0.000  0.000  0.000  0.000  0.000  0.000  0.000  0.000  0.000  0.000  0.000  0.001
    9  0.000  0.026  0.008  0.024  0.000  0.000  0.000  0.000  0.000  0.000  0.000  0.000  0.000  0.000  0.000  0.000  0.059
   10  0.000  0.026  0.008  0.024  0.000  0.000  0.000  0.000  0.000  0.000  0.000  0.000  0.000  0.000  0.000  0.000  0.059
   11  0.000  0.026  0.008  0.024  0.000  0.000  0.000  0.000  0.000  0.000  0.000  0.000  0.000  0.000  0.000  0.000  0.059
   12  0.000  0.026  0.008  0.024  0.000  0.000  0.000  0.000  0.000  0.000  0.000  0.000  0.000  0.000  0.000  0.000  0.059
   13  0.000  0.001  0.000  0.000  0.000  0.000  0.000  0.000  0.000  0.000  0.000  0.000  0.000  0.000  0.000  0.000  0.001
   14  0.000  0.001  0.000  0.000  0.000  0.000  0.000  0.000  0.000  0.000  0.000  0.000  0.000  0.000  0.000  0.000  0.001
   15  0.000  0.000  0.001  0.000  0.000  0.000  0.000  0.000  0.000  0.000  0.000  0.000  0.000  0.000  0.000  0.000  0.001
   16  0.000  0.000  0.001  0.000  0.000  0.000  0.000  0.000  0.000  0.000  0.000  0.000  0.000  0.000  0.000  0.000  0.001
   17  0.000  0.000  0.000  0.000  0.000  0.002  0.000  0.000  0.000  0.000  0.000  0.000  0.000  0.000  0.005  0.002  0.010
   18  0.000  0.000  0.000  0.000  0.000  0.002  0.000  0.000  0.000  0.000  0.000  0.000  0.000  0.000  0.005  0.002  0.010
   19  0.000  0.000  0.000  0.000  0.000  0.000  0.000  0.000  0.000  0.000  0.000  0.000  0.000  0.000  0.000  0.000  0.001
   20  0.000  0.000  0.000  0.000  0.000  0.000  0.000  0.000  0.000  0.000  0.000  0.000  0.000  0.000  0.000  0.000  0.001
tot    0.000  0.338  0.053  0.326  0.001  0.005  0.000  0.000  0.000  0.000  0.000  0.000  0.000  0.000  0.010  0.004  0.739
```

In LAK, on a 4×4×4 mesh, the highest filled level is at 2.3614 eV. The settings and the last cycles are below, and then, as a sample of VASP's projections, those of the highest filled band at the first k-point. The atoms are 12 O, 4 Rb, 4 Ta, in that order.

```
ENCUT = 500
ISMEAR = 0
SIGMA = 0.03
METAGGA = LAK
LORBIT = 1
RWIGS = 0.85 1.45 1.45

       N       E                     dE             d eps       ncg     rms          rms(c)
DAV:  17     0.134382809577E+03   -0.25859E-04   -0.15259E-04  5312   0.493E-02    0.817E-02
DAV:  18     0.134382800308E+03   -0.92696E-05   -0.18733E-05  3224   0.251E-02
   1 F= 0.13438280E+03 E0= 0.13438280E+03  d E =-.321659E-38

band    80 # energy    2.33586820 # occ.  2.00000000
ion      s     py     pz     px    dxy    dyz    dz2    dxz  x2-y2  fy3x2   fxyz   fyz2    fz3   fxz2   fzx2    fx3    tot
    1  0.000  0.006  0.000  0.000  0.000  0.000  0.000  0.000  0.000  0.000  0.000  0.000  0.000  0.000  0.000  0.000  0.006
    2  0.000  0.006  0.000  0.000  0.000  0.000  0.000  0.000  0.000  0.000  0.000  0.000  0.000  0.000  0.000  0.000  0.006
    3  0.000  0.054  0.004  0.056  0.000  0.000  0.000  0.000  0.000  0.000  0.000  0.000  0.000  0.000  0.000  0.000  0.115
    4  0.000  0.054  0.004  0.056  0.000  0.000  0.000  0.000  0.000  0.000  0.000  0.000  0.000  0.000  0.000  0.000  0.115
    5  0.000  0.054  0.004  0.056  0.000  0.000  0.000  0.000  0.000  0.000  0.000  0.000  0.000  0.000  0.000  0.000  0.115
    6  0.000  0.054  0.004  0.056  0.000  0.000  0.000  0.000  0.000  0.000  0.000  0.000  0.000  0.000  0.000  0.000  0.115
    7  0.000  0.001  0.000  0.000  0.000  0.000  0.000  0.000  0.000  0.000  0.000  0.000  0.000  0.000  0.000  0.000  0.001
    8  0.000  0.001  0.000  0.000  0.000  0.000  0.000  0.000  0.000  0.000  0.000  0.000  0.000  0.000  0.000  0.000  0.001
    9  0.000  0.026  0.008  0.025  0.000  0.000  0.000  0.000  0.000  0.000  0.000  0.000  0.000  0.000  0.000  0.000  0.060
   10  0.000  0.026  0.008  0.025  0.000  0.000  0.000  0.000  0.000  0.000  0.000  0.000  0.000  0.000  0.000  0.000  0.060
   11  0.000  0.026  0.008  0.025  0.000  0.000  0.000  0.000  0.000  0.000  0.000  0.000  0.000  0.000  0.000  0.000  0.060
   12  0.000  0.026  0.008  0.025  0.000  0.000  0.000  0.000  0.000  0.000  0.000  0.000  0.000  0.000  0.000  0.000  0.060
   13  0.000  0.001  0.000  0.000  0.000  0.000  0.000  0.000  0.000  0.000  0.000  0.000  0.000  0.000  0.000  0.000  0.001
   14  0.000  0.001  0.000  0.000  0.000  0.000  0.000  0.000  0.000  0.000  0.000  0.000  0.000  0.000  0.000  0.000  0.001
   15  0.000  0.000  0.001  0.000  0.000  0.000  0.000  0.000  0.000  0.000  0.000  0.000  0.000  0.000  0.000  0.000  0.001
   16  0.000  0.000  0.001  0.000  0.000  0.000  0.000  0.000  0.000  0.000  0.000  0.000  0.000  0.000  0.000  0.000  0.001
   17  0.000  0.000  0.000  0.000  0.000  0.002  0.000  0.000  0.000  0.000  0.000  0.000  0.000  0.000  0.005  0.002  0.010
   18  0.000  0.000  0.000  0.000  0.000  0.002  0.000  0.000  0.000  0.000  0.000  0.000  0.000  0.000  0.005  0.002  0.010
   19  0.000  0.000  0.000  0.000  0.000  0.000  0.000  0.000  0.000  0.000  0.000  0.000  0.000  0.000  0.000  0.000  0.000
   20  0.000  0.000  0.000  0.000  0.000  0.000  0.000  0.000  0.000  0.000  0.000  0.000  0.000  0.000  0.000  0.000  0.000
tot    0.000  0.338  0.053  0.325  0.001  0.005  0.000  0.000  0.000  0.000  0.000  0.000  0.000  0.000  0.010  0.004  0.737
```

The filled states of r²SCAN, per eV and atom, summed from VASP's projections with a Gaussian of standard deviation 0.15 eV, and the two spectra in barns per eV and atom, are below. Rows with next to no filled states are left out.

| Binding energy (eV) | O s | O p | Rb s | Rb p | Ta s | Ta p | Ta d | Ta f | At 1.5 keV | At 6 keV |
| --- | --- | --- | --- | --- | --- | --- | --- | --- | --- | --- |
| -0.4 | 0.000 | 0.002 | 0.000 | 0.000 | 0.000 | 0.000 | 0.000 | 0.000 | 4.18 | 0.0891 |
| -0.2 | 0.000 | 0.049 | 0.000 | 0.000 | 0.000 | 0.001 | 0.000 | 0.001 | 16.1 | 0.356 |
| 0.0 | 0.000 | 0.245 | 0.000 | 0.002 | 0.000 | 0.004 | 0.002 | 0.007 | 41.2 | 0.961 |
| 0.2 | 0.001 | 0.474 | 0.001 | 0.005 | 0.001 | 0.009 | 0.006 | 0.017 | 77.9 | 1.92 |
| 0.4 | 0.001 | 0.723 | 0.001 | 0.007 | 0.002 | 0.017 | 0.012 | 0.032 | 117 | 3.04 |
| 0.6 | 0.002 | 0.816 | 0.001 | 0.008 | 0.002 | 0.023 | 0.020 | 0.038 | 147 | 4.01 |
| 0.8 | 0.003 | 0.732 | 0.001 | 0.008 | 0.003 | 0.023 | 0.031 | 0.032 | 163 | 4.67 |
| 1.0 | 0.003 | 0.642 | 0.001 | 0.007 | 0.004 | 0.023 | 0.038 | 0.028 | 171 | 5.13 |
| 1.2 | 0.003 | 0.553 | 0.001 | 0.007 | 0.004 | 0.026 | 0.042 | 0.024 | 174 | 5.52 |
| 1.4 | 0.004 | 0.470 | 0.001 | 0.007 | 0.006 | 0.027 | 0.046 | 0.018 | 179 | 5.92 |
| 1.6 | 0.004 | 0.410 | 0.001 | 0.006 | 0.007 | 0.025 | 0.052 | 0.014 | 190 | 6.44 |
| 1.8 | 0.004 | 0.428 | 0.001 | 0.007 | 0.010 | 0.027 | 0.066 | 0.013 | 209 | 7.15 |
| 2.0 | 0.004 | 0.425 | 0.001 | 0.008 | 0.010 | 0.029 | 0.075 | 0.011 | 228 | 7.76 |
| 2.2 | 0.004 | 0.399 | 0.001 | 0.008 | 0.008 | 0.027 | 0.086 | 0.009 | 238 | 7.99 |
| 2.4 | 0.004 | 0.368 | 0.001 | 0.009 | 0.008 | 0.021 | 0.096 | 0.007 | 237 | 7.8 |
| 2.6 | 0.004 | 0.307 | 0.001 | 0.008 | 0.008 | 0.015 | 0.088 | 0.006 | 227 | 7.41 |
| 2.8 | 0.004 | 0.281 | 0.001 | 0.008 | 0.009 | 0.015 | 0.082 | 0.006 | 223 | 7.36 |
| 3.0 | 0.004 | 0.317 | 0.001 | 0.008 | 0.010 | 0.021 | 0.097 | 0.007 | 232 | 7.76 |
| 3.2 | 0.005 | 0.312 | 0.001 | 0.008 | 0.012 | 0.021 | 0.101 | 0.007 | 238 | 7.99 |
| 3.4 | 0.004 | 0.264 | 0.001 | 0.007 | 0.011 | 0.015 | 0.095 | 0.005 | 240 | 7.99 |
| 3.6 | 0.006 | 0.276 | 0.001 | 0.008 | 0.012 | 0.014 | 0.106 | 0.004 | 250 | 8.23 |
| 3.8 | 0.007 | 0.306 | 0.001 | 0.009 | 0.015 | 0.014 | 0.124 | 0.003 | 256 | 8.39 |
| 4.0 | 0.005 | 0.246 | 0.001 | 0.008 | 0.013 | 0.011 | 0.105 | 0.003 | 247 | 8.1 |
| 4.2 | 0.004 | 0.204 | 0.000 | 0.006 | 0.014 | 0.008 | 0.093 | 0.002 | 255 | 8.45 |
| 4.4 | 0.004 | 0.288 | 0.000 | 0.005 | 0.027 | 0.008 | 0.145 | 0.003 | 298 | 10 |
| 4.6 | 0.003 | 0.376 | 0.000 | 0.004 | 0.045 | 0.008 | 0.192 | 0.004 | 308 | 10.4 |
| 4.8 | 0.001 | 0.226 | 0.000 | 0.002 | 0.030 | 0.003 | 0.116 | 0.002 | 224 | 7.67 |
| 5.0 | 0.000 | 0.043 | 0.000 | 0.000 | 0.006 | 0.001 | 0.023 | 0.000 | 104 | 3.57 |
| 5.2 | 0.000 | 0.002 | 0.000 | 0.000 | 0.000 | 0.000 | 0.001 | 0.000 | 29.2 | 1 |
| 8.2 | 0.000 | 0.000 | 0.000 | 0.009 | 0.000 | 0.000 | 0.000 | 0.000 | 172 | 5.07 |
| 8.4 | 0.001 | 0.002 | 0.000 | 0.210 | 0.000 | 0.000 | 0.001 | 0.000 | 561 | 16.5 |
| 8.6 | 0.003 | 0.010 | 0.000 | 0.959 | 0.000 | 0.001 | 0.003 | 0.000 | 1050 | 30.9 |
| 8.8 | 0.003 | 0.010 | 0.000 | 1.065 | 0.000 | 0.001 | 0.003 | 0.000 | 1220 | 35.9 |
| 9.0 | 0.002 | 0.004 | 0.000 | 0.467 | 0.000 | 0.000 | 0.001 | 0.000 | 1150 | 33.8 |
| 9.2 | 0.004 | 0.008 | 0.000 | 0.898 | 0.000 | 0.000 | 0.002 | 0.000 | 1200 | 35.3 |
| 9.4 | 0.005 | 0.010 | 0.000 | 1.084 | 0.001 | 0.001 | 0.003 | 0.000 | 1130 | 33.2 |
| 9.6 | 0.002 | 0.003 | 0.000 | 0.378 | 0.000 | 0.000 | 0.001 | 0.000 | 699 | 20.6 |
| 9.8 | 0.000 | 0.000 | 0.000 | 0.041 | 0.000 | 0.000 | 0.000 | 0.000 | 260 | 7.64 |
| 10.0 | 0.000 | 0.000 | 0.000 | 0.001 | 0.000 | 0.000 | 0.000 | 0.000 | 57 | 1.68 |
| 16.0 | 0.003 | 0.000 | 0.000 | 0.000 | 0.000 | 0.000 | 0.000 | 0.000 | 57.5 | 1.39 |
| 16.2 | 0.073 | 0.000 | 0.000 | 0.000 | 0.001 | 0.005 | 0.004 | 0.002 | 205 | 4.97 |
| 16.4 | 0.374 | 0.002 | 0.000 | 0.002 | 0.005 | 0.026 | 0.019 | 0.009 | 450 | 10.9 |
| 16.6 | 0.597 | 0.002 | 0.001 | 0.002 | 0.005 | 0.044 | 0.024 | 0.014 | 666 | 16.1 |
| 16.8 | 0.652 | 0.002 | 0.001 | 0.002 | 0.004 | 0.047 | 0.026 | 0.016 | 738 | 17.7 |
| 17.0 | 0.526 | 0.002 | 0.000 | 0.001 | 0.004 | 0.031 | 0.030 | 0.011 | 691 | 16.4 |
| 17.2 | 0.442 | 0.002 | 0.000 | 0.001 | 0.006 | 0.019 | 0.034 | 0.007 | 632 | 14.7 |
| 17.4 | 0.487 | 0.003 | 0.000 | 0.001 | 0.009 | 0.013 | 0.046 | 0.005 | 599 | 13.8 |
| 17.6 | 0.454 | 0.002 | 0.000 | 0.001 | 0.015 | 0.008 | 0.042 | 0.004 | 531 | 12.3 |
| 17.8 | 0.301 | 0.002 | 0.000 | 0.001 | 0.015 | 0.004 | 0.024 | 0.002 | 395 | 9.25 |
| 18.0 | 0.152 | 0.001 | 0.000 | 0.000 | 0.013 | 0.003 | 0.006 | 0.001 | 259 | 6.22 |
| 18.2 | 0.148 | 0.001 | 0.000 | 0.000 | 0.017 | 0.002 | 0.002 | 0.001 | 167 | 4.14 |
| 18.4 | 0.069 | 0.001 | 0.000 | 0.000 | 0.008 | 0.001 | 0.001 | 0.000 | 94.8 | 2.39 |
| 18.6 | 0.008 | 0.000 | 0.000 | 0.000 | 0.001 | 0.000 | 0.000 | 0.000 | 37.1 | 0.94 |
| 24.6 | 0.000 | 0.000 | 0.001 | 0.000 | 0.000 | 0.000 | 0.000 | 0.000 | 51.5 | 3.2 |
| 24.8 | 0.000 | 0.000 | 0.036 | 0.000 | 0.000 | 0.000 | 0.000 | 0.000 | 203 | 12.6 |
| 25.0 | 0.000 | 0.000 | 0.312 | 0.000 | 0.000 | 0.000 | 0.000 | 0.000 | 440 | 27.3 |
| 25.2 | 0.000 | 0.000 | 0.461 | 0.000 | 0.000 | 0.000 | 0.000 | 0.000 | 567 | 35.2 |
| 25.4 | 0.000 | 0.000 | 0.191 | 0.000 | 0.000 | 0.000 | 0.000 | 0.000 | 563 | 35 |
| 25.6 | 0.000 | 0.000 | 0.418 | 0.000 | 0.000 | 0.000 | 0.000 | 0.000 | 570 | 35.4 |
| 25.8 | 0.000 | 0.000 | 0.375 | 0.000 | 0.000 | 0.000 | 0.000 | 0.000 | 472 | 29.3 |
| 26.0 | 0.000 | 0.000 | 0.058 | 0.000 | 0.000 | 0.000 | 0.000 | 0.000 | 239 | 14.8 |
| 26.2 | 0.000 | 0.000 | 0.002 | 0.000 | 0.000 | 0.000 | 0.000 | 0.000 | 67.1 | 4.17 |
| 34.0 | 0.000 | 0.000 | 0.000 | 0.000 | 0.000 | 0.005 | 0.000 | 0.000 | 2.45 | 0.161 |

The peaks at 1.5 keV are below. A peak's place in LAK is the energy that has the same share of the electrons above it.

| Phase | Binding energy (eV) | In LAK (eV) | Height (b/eV per atom) | Made of |
| --- | --- | --- | --- | --- |
| RbTaO3 | 4.5 ± <0.1 | 4.5 | 313 | Ta d 77% |
| RbTaO3 | 8.8 ± 0.1 | 8.9 | 1220 | Rb p 99% |
| RbTaO3 | 9.3 ± <0.1 | 9.3 | 1210 | Rb p 99% |
| RbTaO3 | 16.8 ± 0.5 | 17.3 | 738 | O s 86% |
| RbTaO3 | 25.6 ± 0.1 | 25.7 | 570 | Rb s 100% |

### Au2O3, a competing phase

In r²SCAN, on a 8×5×4 mesh, the highest filled level is at 4.4626 eV. The settings and the last cycles are below, and then, as a sample of VASP's projections, those of the highest filled band at the first k-point. The atoms are 6 O, 4 Au, in that order.

```
ENCUT = 500
ISMEAR = 0
SIGMA = 0.03
METAGGA = R2SCAN
LORBIT = 1
RWIGS = 0.85 1.36

       N       E                     dE             d eps       ncg     rms          rms(c)
DAV:   7    -0.236976019357E+03   -0.12376E-04   -0.12858E-04 13684   0.120E-01    0.229E-02
DAV:   8    -0.236976018024E+03    0.13322E-05   -0.63438E-06  6164   0.510E-02
   1 F= -.23697602E+03 E0= -.23697602E+03  d E =-.195517E-73

band    56 # energy    4.41587600 # occ.  2.00000000
ion      s     py     pz     px    dxy    dyz    dz2    dxz  x2-y2  fy3x2   fxyz   fyz2    fz3   fxz2   fzx2    fx3    tot
    1  0.000  0.001  0.000  0.011  0.000  0.000  0.000  0.000  0.000  0.000  0.000  0.000  0.000  0.000  0.000  0.000  0.012
    2  0.000  0.001  0.000  0.011  0.000  0.000  0.000  0.000  0.000  0.000  0.000  0.000  0.000  0.000  0.000  0.000  0.012
    3  0.001  0.002  0.082  0.011  0.000  0.000  0.000  0.000  0.000  0.000  0.000  0.000  0.000  0.000  0.000  0.000  0.097
    4  0.001  0.002  0.082  0.011  0.000  0.000  0.000  0.000  0.000  0.000  0.000  0.000  0.000  0.000  0.000  0.000  0.097
    5  0.001  0.002  0.082  0.011  0.000  0.000  0.000  0.000  0.000  0.000  0.000  0.000  0.000  0.000  0.000  0.000  0.097
    6  0.001  0.002  0.082  0.011  0.000  0.000  0.000  0.000  0.000  0.000  0.000  0.000  0.000  0.000  0.000  0.000  0.097
    7  0.003  0.002  0.001  0.001  0.007  0.018  0.055  0.026  0.000  0.000  0.000  0.000  0.000  0.000  0.000  0.000  0.114
    8  0.003  0.002  0.001  0.001  0.007  0.018  0.055  0.026  0.000  0.000  0.000  0.000  0.000  0.000  0.000  0.000  0.114
    9  0.003  0.002  0.001  0.001  0.007  0.018  0.055  0.026  0.000  0.000  0.000  0.000  0.000  0.000  0.000  0.000  0.114
   10  0.003  0.002  0.001  0.001  0.007  0.018  0.055  0.026  0.000  0.000  0.000  0.000  0.000  0.000  0.000  0.000  0.114
tot    0.017  0.019  0.333  0.070  0.030  0.072  0.219  0.104  0.000  0.000  0.001  0.000  0.001  0.000  0.000  0.000  0.866
```

In LAK, on a 8×5×4 mesh, the highest filled level is at 4.6069 eV. The settings and the last cycles are below, and then, as a sample of VASP's projections, those of the highest filled band at the first k-point. The atoms are 6 O, 4 Au, in that order.

```
ENCUT = 500
ISMEAR = 0
SIGMA = 0.03
METAGGA = LAK
LORBIT = 1
RWIGS = 0.85 1.36

       N       E                     dE             d eps       ncg     rms          rms(c)
DAV:  13     0.195247800703E+03    0.37199E-04   -0.40531E-04 12163   0.189E-01    0.600E-02
DAV:  14     0.195247801261E+03    0.55878E-06   -0.21856E-05  7265   0.710E-02
   1 F= 0.19524780E+03 E0= 0.19524780E+03  d E =-.706150E-17

band    56 # energy    4.58258945 # occ.  2.00000000
ion      s     py     pz     px    dxy    dyz    dz2    dxz  x2-y2  fy3x2   fxyz   fyz2    fz3   fxz2   fzx2    fx3    tot
    1  0.000  0.002  0.000  0.010  0.000  0.000  0.000  0.000  0.000  0.000  0.000  0.000  0.000  0.000  0.000  0.000  0.011
    2  0.000  0.002  0.000  0.010  0.000  0.000  0.000  0.000  0.000  0.000  0.000  0.000  0.000  0.000  0.000  0.000  0.011
    3  0.001  0.002  0.083  0.011  0.000  0.000  0.000  0.000  0.000  0.000  0.000  0.000  0.000  0.000  0.000  0.000  0.097
    4  0.001  0.002  0.083  0.011  0.000  0.000  0.000  0.000  0.000  0.000  0.000  0.000  0.000  0.000  0.000  0.000  0.098
    5  0.001  0.002  0.083  0.011  0.000  0.000  0.000  0.000  0.000  0.000  0.000  0.000  0.000  0.000  0.000  0.000  0.097
    6  0.001  0.002  0.083  0.011  0.000  0.000  0.000  0.000  0.000  0.000  0.000  0.000  0.000  0.000  0.000  0.000  0.098
    7  0.003  0.002  0.001  0.001  0.007  0.017  0.054  0.027  0.000  0.000  0.000  0.000  0.000  0.000  0.000  0.000  0.113
    8  0.003  0.002  0.001  0.001  0.007  0.017  0.054  0.027  0.000  0.000  0.000  0.000  0.000  0.000  0.000  0.000  0.113
    9  0.003  0.002  0.001  0.001  0.007  0.017  0.054  0.027  0.000  0.000  0.000  0.000  0.000  0.000  0.000  0.000  0.113
   10  0.003  0.002  0.001  0.001  0.007  0.017  0.054  0.027  0.000  0.000  0.000  0.000  0.000  0.000  0.000  0.000  0.113
tot    0.017  0.018  0.336  0.069  0.030  0.069  0.216  0.107  0.000  0.000  0.001  0.000  0.001  0.000  0.000  0.000  0.864
```

The filled states of r²SCAN, per eV and atom, summed from VASP's projections with a Gaussian of standard deviation 0.15 eV, and the two spectra in barns per eV and atom, are below. Rows with next to no filled states are left out.

| Binding energy (eV) | O s | O p | Au s | Au p | Au d | Au f | At 1.5 keV | At 6 keV |
| --- | --- | --- | --- | --- | --- | --- | --- | --- |
| -0.4 | 0.000 | 0.000 | 0.000 | 0.000 | 0.000 | 0.000 | 19.9 | 0.715 |
| -0.2 | 0.000 | 0.012 | 0.000 | 0.000 | 0.007 | 0.000 | 95 | 3.41 |
| 0.0 | 0.000 | 0.106 | 0.002 | 0.002 | 0.064 | 0.001 | 287 | 10.3 |
| 0.2 | 0.002 | 0.321 | 0.007 | 0.006 | 0.204 | 0.004 | 580 | 21 |
| 0.4 | 0.004 | 0.472 | 0.013 | 0.011 | 0.325 | 0.007 | 839 | 30.5 |
| 0.6 | 0.005 | 0.460 | 0.018 | 0.013 | 0.346 | 0.008 | 947 | 34.6 |
| 0.8 | 0.005 | 0.365 | 0.020 | 0.012 | 0.302 | 0.007 | 947 | 34.9 |
| 1.0 | 0.006 | 0.320 | 0.025 | 0.014 | 0.306 | 0.007 | 967 | 35.9 |
| 1.2 | 0.008 | 0.309 | 0.030 | 0.017 | 0.333 | 0.007 | 1070 | 40.2 |
| 1.4 | 0.010 | 0.381 | 0.040 | 0.024 | 0.442 | 0.009 | 1210 | 45.5 |
| 1.6 | 0.009 | 0.345 | 0.043 | 0.022 | 0.447 | 0.009 | 1260 | 47.5 |
| 1.8 | 0.005 | 0.220 | 0.040 | 0.015 | 0.371 | 0.007 | 1280 | 48.2 |
| 2.0 | 0.005 | 0.254 | 0.047 | 0.021 | 0.475 | 0.009 | 1380 | 52.4 |
| 2.2 | 0.005 | 0.288 | 0.046 | 0.026 | 0.524 | 0.010 | 1540 | 58.3 |
| 2.4 | 0.007 | 0.291 | 0.048 | 0.027 | 0.586 | 0.011 | 1670 | 62.8 |
| 2.6 | 0.008 | 0.267 | 0.041 | 0.025 | 0.610 | 0.010 | 1710 | 64 |
| 2.8 | 0.007 | 0.185 | 0.023 | 0.018 | 0.550 | 0.007 | 1750 | 65.2 |
| 3.0 | 0.006 | 0.110 | 0.011 | 0.011 | 0.624 | 0.004 | 1990 | 73.3 |
| 3.2 | 0.006 | 0.104 | 0.009 | 0.009 | 0.952 | 0.004 | 2290 | 84.4 |
| 3.4 | 0.005 | 0.119 | 0.008 | 0.010 | 0.926 | 0.004 | 2260 | 82.9 |
| 3.6 | 0.004 | 0.144 | 0.006 | 0.012 | 0.595 | 0.005 | 1870 | 68.6 |
| 3.8 | 0.005 | 0.192 | 0.005 | 0.016 | 0.485 | 0.007 | 1520 | 55.9 |
| 4.0 | 0.006 | 0.204 | 0.005 | 0.017 | 0.471 | 0.007 | 1370 | 50.3 |
| 4.2 | 0.006 | 0.215 | 0.006 | 0.019 | 0.458 | 0.007 | 1300 | 47.7 |
| 4.4 | 0.007 | 0.226 | 0.006 | 0.020 | 0.424 | 0.007 | 1220 | 44.9 |
| 4.6 | 0.008 | 0.229 | 0.008 | 0.019 | 0.388 | 0.006 | 1130 | 41.7 |
| 4.8 | 0.008 | 0.212 | 0.009 | 0.017 | 0.346 | 0.005 | 1070 | 39.4 |
| 5.0 | 0.007 | 0.224 | 0.010 | 0.018 | 0.363 | 0.005 | 1040 | 38.6 |
| 5.2 | 0.007 | 0.238 | 0.011 | 0.021 | 0.364 | 0.005 | 1010 | 37.4 |
| 5.4 | 0.007 | 0.210 | 0.010 | 0.019 | 0.301 | 0.004 | 957 | 35.5 |
| 5.6 | 0.009 | 0.213 | 0.012 | 0.017 | 0.308 | 0.004 | 953 | 35.3 |
| 5.8 | 0.009 | 0.241 | 0.014 | 0.017 | 0.360 | 0.004 | 976 | 36.2 |
| 6.0 | 0.008 | 0.232 | 0.015 | 0.016 | 0.339 | 0.003 | 931 | 34.5 |
| 6.2 | 0.006 | 0.185 | 0.014 | 0.013 | 0.251 | 0.003 | 844 | 31.4 |
| 6.4 | 0.009 | 0.212 | 0.020 | 0.013 | 0.265 | 0.003 | 815 | 30.4 |
| 6.6 | 0.010 | 0.250 | 0.028 | 0.014 | 0.300 | 0.003 | 811 | 30.4 |
| 6.8 | 0.007 | 0.203 | 0.028 | 0.010 | 0.229 | 0.002 | 798 | 30 |
| 7.0 | 0.005 | 0.240 | 0.037 | 0.008 | 0.271 | 0.002 | 845 | 31.9 |
| 7.2 | 0.004 | 0.264 | 0.039 | 0.008 | 0.318 | 0.002 | 957 | 36 |
| 7.4 | 0.002 | 0.296 | 0.036 | 0.006 | 0.396 | 0.001 | 1020 | 38.3 |
| 7.6 | 0.002 | 0.278 | 0.037 | 0.005 | 0.371 | 0.001 | 889 | 33.2 |
| 7.8 | 0.001 | 0.134 | 0.023 | 0.002 | 0.168 | 0.000 | 553 | 20.8 |
| 8.0 | 0.000 | 0.027 | 0.005 | 0.000 | 0.032 | 0.000 | 230 | 8.65 |
| 8.2 | 0.000 | 0.002 | 0.000 | 0.000 | 0.002 | 0.000 | 60.9 | 2.3 |
| 18.0 | 0.002 | 0.000 | 0.000 | 0.000 | 0.000 | 0.000 | 60.6 | 1.45 |
| 18.2 | 0.062 | 0.001 | 0.001 | 0.003 | 0.004 | 0.001 | 230 | 5.52 |
| 18.4 | 0.444 | 0.005 | 0.005 | 0.018 | 0.027 | 0.007 | 492 | 11.8 |
| 18.6 | 0.687 | 0.008 | 0.010 | 0.028 | 0.041 | 0.010 | 618 | 14.8 |
| 18.8 | 0.270 | 0.003 | 0.004 | 0.011 | 0.015 | 0.004 | 562 | 13.4 |
| 19.0 | 0.364 | 0.002 | 0.003 | 0.015 | 0.018 | 0.005 | 587 | 13.9 |
| 19.2 | 0.664 | 0.003 | 0.009 | 0.024 | 0.036 | 0.008 | 719 | 17.1 |
| 19.4 | 0.616 | 0.003 | 0.016 | 0.016 | 0.041 | 0.005 | 759 | 18.2 |
| 19.6 | 0.523 | 0.003 | 0.023 | 0.010 | 0.035 | 0.003 | 659 | 16 |
| 19.8 | 0.370 | 0.002 | 0.023 | 0.006 | 0.021 | 0.002 | 478 | 11.7 |
| 20.0 | 0.182 | 0.001 | 0.015 | 0.002 | 0.009 | 0.001 | 279 | 6.9 |
| 20.2 | 0.060 | 0.000 | 0.006 | 0.000 | 0.003 | 0.000 | 125 | 3.12 |
| 20.4 | 0.009 | 0.000 | 0.001 | 0.000 | 0.000 | 0.000 | 40.8 | 1.02 |

The peaks at 1.5 keV are below. A peak's place in LAK is the energy that has the same share of the electrons above it.

| Phase | Binding energy (eV) | In LAK (eV) | Height (b/eV per atom) | Made of |
| --- | --- | --- | --- | --- |
| Au2O3 | 3.3 ± <0.1 | 3.3 | 2340 | Au d 98% |
| Au2O3 | 7.4 ± 0.1 | 7.3 | 1020 | Au d 94% |
| Au2O3 | 19.4 ± 0.4 | 19.8 | 759 | O s 83%, Au d 13% |

### Au, a competing phase

In r²SCAN, on a 16×16×16 mesh, the Fermi level is at 8.4047 eV. The settings and the last cycles are below, and then, as a sample of VASP's projections, those of the highest filled band at the first k-point. The atoms are 1 Au, in that order.

```
ENCUT = 500
ISMEAR = 0
SIGMA = 0.1
METAGGA = R2SCAN
LORBIT = 1
RWIGS = 1.36

       N       E                     dE             d eps       ncg     rms          rms(c)
DAV:   6    -0.498871971854E+02   -0.29804E-05   -0.64011E-07  5946   0.197E-02    0.153E-03
DAV:   7    -0.498871972837E+02   -0.98318E-07   -0.12760E-07  3398   0.582E-03
   1 F= -.49887197E+02 E0= -.49886600E+02  d E =-.119536E-02

band    10 # energy    5.03746334 # occ.  2.00000000
ion      s     py     pz     px    dxy    dyz    dz2    dxz  x2-y2  fy3x2   fxyz   fyz2    fz3   fxz2   fzx2    fx3    tot
    1  0.000  0.000  0.000  0.000  0.000  0.000  0.000  0.000  0.933  0.000  0.000  0.000  0.000  0.000  0.000  0.000  0.933
```

In LAK, on a 16×16×16 mesh, the Fermi level is at 8.8358 eV. The settings and the last cycles are below, and then, as a sample of VASP's projections, those of the highest filled band at the first k-point. The atoms are 1 Au, in that order.

```
ENCUT = 500
ISMEAR = 0
SIGMA = 0.1
METAGGA = LAK
LORBIT = 1
RWIGS = 1.36

       N       E                     dE             d eps       ncg     rms          rms(c)
DAV:   6     0.565319689829E+02   -0.15733E-04   -0.30050E-05  7846   0.782E-02    0.436E-03
DAV:   7     0.565319690933E+02    0.11040E-06   -0.21239E-07  3816   0.165E-02
   1 F= 0.56531969E+02 E0= 0.56532593E+02  d E =-.124794E-02

band    10 # energy    5.32889078 # occ.  2.00000000
ion      s     py     pz     px    dxy    dyz    dz2    dxz  x2-y2  fy3x2   fxyz   fyz2    fz3   fxz2   fzx2    fx3    tot
    1  0.000  0.000  0.000  0.000  0.000  0.000  0.845  0.000  0.089  0.000  0.000  0.000  0.000  0.000  0.000  0.000  0.934
```

The filled states of r²SCAN, per eV and atom, summed from VASP's projections with a Gaussian of standard deviation 0.15 eV, and the two spectra in barns per eV and atom, are below. Rows with next to no filled states are left out.

| Binding energy (eV) | Au s | Au p | Au d | Au f | At 1.5 keV | At 6 keV |
| --- | --- | --- | --- | --- | --- | --- |
| -0.4 | 0.000 | 0.000 | 0.001 | 0.000 | 30.7 | 1.31 |
| -0.2 | 0.004 | 0.003 | 0.014 | 0.000 | 118 | 5.04 |
| 0.0 | 0.022 | 0.018 | 0.077 | 0.000 | 286 | 12.2 |
| 0.2 | 0.049 | 0.044 | 0.183 | 0.001 | 437 | 18.7 |
| 0.4 | 0.044 | 0.042 | 0.156 | 0.001 | 435 | 18.6 |
| 0.6 | 0.021 | 0.024 | 0.072 | 0.001 | 339 | 14.5 |
| 0.8 | 0.014 | 0.013 | 0.058 | 0.000 | 346 | 14.4 |
| 1.0 | 0.032 | 0.022 | 0.167 | 0.001 | 511 | 20.7 |
| 1.2 | 0.046 | 0.028 | 0.290 | 0.001 | 647 | 25.9 |
| 1.4 | 0.027 | 0.021 | 0.193 | 0.000 | 672 | 26.4 |
| 1.6 | 0.009 | 0.010 | 0.121 | 0.000 | 1010 | 38.3 |
| 1.8 | 0.011 | 0.009 | 0.552 | 0.001 | 2240 | 83.3 |
| 2.0 | 0.028 | 0.019 | 1.650 | 0.003 | 4070 | 151 |
| 2.2 | 0.022 | 0.017 | 2.299 | 0.004 | 5300 | 195 |
| 2.4 | 0.009 | 0.013 | 1.968 | 0.005 | 5320 | 196 |
| 2.6 | 0.008 | 0.017 | 1.671 | 0.005 | 4750 | 175 |
| 2.8 | 0.011 | 0.020 | 1.398 | 0.005 | 4360 | 161 |
| 3.0 | 0.017 | 0.028 | 1.611 | 0.007 | 4360 | 161 |
| 3.2 | 0.017 | 0.032 | 1.552 | 0.006 | 4540 | 168 |
| 3.4 | 0.021 | 0.039 | 1.767 | 0.008 | 4740 | 176 |
| 3.6 | 0.019 | 0.038 | 1.814 | 0.008 | 4700 | 174 |
| 3.8 | 0.014 | 0.038 | 1.477 | 0.006 | 4400 | 164 |
| 4.0 | 0.023 | 0.050 | 1.419 | 0.006 | 4310 | 161 |
| 4.2 | 0.036 | 0.058 | 1.544 | 0.006 | 4730 | 177 |
| 4.4 | 0.033 | 0.064 | 2.048 | 0.007 | 5460 | 203 |
| 4.6 | 0.031 | 0.062 | 2.290 | 0.007 | 5820 | 217 |
| 4.8 | 0.038 | 0.060 | 1.992 | 0.006 | 5520 | 206 |
| 5.0 | 0.033 | 0.050 | 1.682 | 0.006 | 4950 | 184 |
| 5.2 | 0.022 | 0.045 | 1.590 | 0.006 | 4490 | 167 |
| 5.4 | 0.016 | 0.048 | 1.501 | 0.005 | 4070 | 152 |
| 5.6 | 0.015 | 0.046 | 1.261 | 0.004 | 3600 | 134 |
| 5.8 | 0.022 | 0.039 | 1.060 | 0.003 | 3230 | 121 |
| 6.0 | 0.039 | 0.034 | 1.058 | 0.003 | 3160 | 119 |
| 6.2 | 0.070 | 0.033 | 1.172 | 0.003 | 3310 | 125 |
| 6.4 | 0.112 | 0.035 | 1.261 | 0.003 | 3420 | 131 |
| 6.6 | 0.145 | 0.033 | 1.204 | 0.003 | 3220 | 124 |
| 6.8 | 0.166 | 0.031 | 0.939 | 0.002 | 2640 | 103 |
| 7.0 | 0.162 | 0.025 | 0.560 | 0.001 | 1860 | 74.8 |
| 7.2 | 0.150 | 0.020 | 0.331 | 0.001 | 1170 | 48.9 |
| 7.4 | 0.112 | 0.013 | 0.168 | 0.000 | 677 | 29.7 |
| 7.6 | 0.096 | 0.012 | 0.063 | 0.000 | 363 | 17.3 |
| 7.8 | 0.080 | 0.010 | 0.026 | 0.000 | 193 | 10.3 |
| 8.0 | 0.052 | 0.006 | 0.010 | 0.000 | 114 | 6.82 |
| 8.2 | 0.060 | 0.006 | 0.008 | 0.000 | 83.1 | 5.41 |
| 8.4 | 0.058 | 0.005 | 0.005 | 0.000 | 67.5 | 4.6 |
| 8.6 | 0.040 | 0.003 | 0.002 | 0.000 | 53.8 | 3.8 |
| 8.8 | 0.042 | 0.003 | 0.001 | 0.000 | 44.6 | 3.25 |
| 9.0 | 0.040 | 0.002 | 0.001 | 0.000 | 37.7 | 2.8 |
| 9.2 | 0.028 | 0.001 | 0.000 | 0.000 | 30.3 | 2.29 |
| 9.4 | 0.027 | 0.001 | 0.000 | 0.000 | 23.4 | 1.78 |
| 9.6 | 0.017 | 0.000 | 0.000 | 0.000 | 16.1 | 1.24 |

The peaks at 1.5 keV are below. A peak's place in LAK is the energy that has the same share of the electrons above it.

| Phase | Binding energy (eV) | In LAK (eV) | Height (b/eV per atom) | Made of |
| --- | --- | --- | --- | --- |
| Au | 2.3 ± 0.1 | 2.4 | 5440 | Au d 99% |
| Au | 3.5 ± 0.1 | 3.6 | 4770 | Au d 99% |
| Au | 4.6 ± 0.1 | 4.7 | 5820 | Au d 98% |

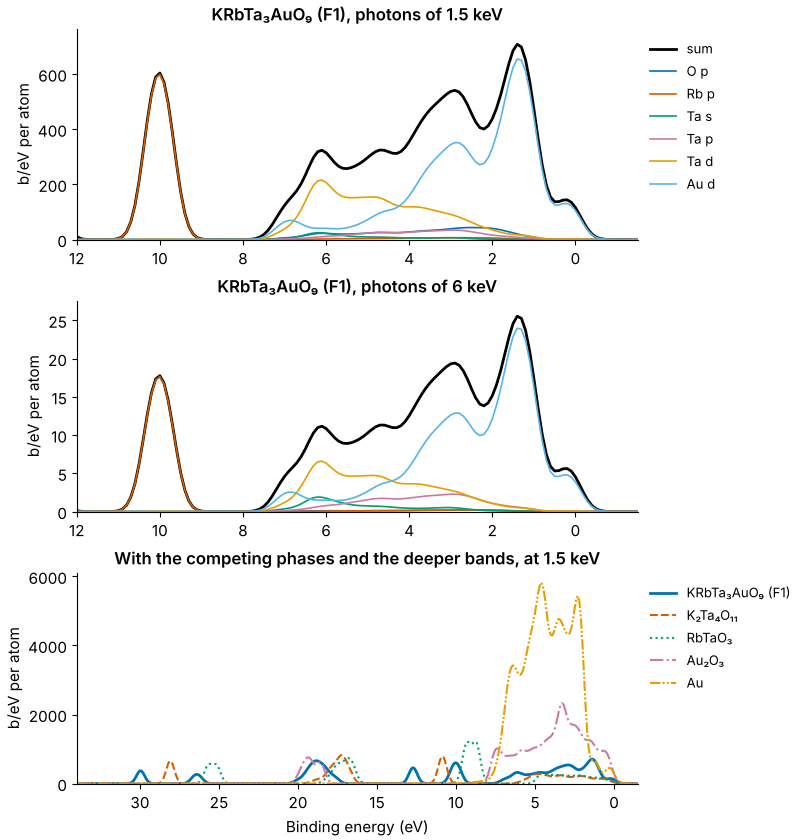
The valence photoemission of KRbTa3AuO9 (F1) in r²SCAN without spin–orbit coupling, by orbital at two photon energies, and beside its competing phases. Each crystal's energies are counted from its own valence top, or Fermi level if it has no gap, and lines are drawn 0.6 eV wide. The first two panels are scaled to the upper band, so a deeper peak may run off them.

### Wall times

Each is the whole time from the start to the converged result. Like runs can differ several times over from one machine to another.

```
VASP, r²SCAN, valence states, KRbTa3AuO9 (F1-1), 60 atoms, 500 eV, 4×3×3 k-points: 65.8 min on 16 virtual CPU cores (AMD EPYC)
VASP, LAK, valence states, KRbTa3AuO9 (F1-1), 60 atoms, 500 eV, 4×3×3 k-points: 60.5 min on 16 virtual CPU cores (AMD EPYC)
VASP, r²SCAN, valence states, KRbTa3AuO9 (F1-8), 60 atoms, 500 eV, 4×3×3 k-points: 210.5 min on 16 virtual CPU cores (Intel(R) Xeon(R) Processor)
VASP, LAK, valence states, KRbTa3AuO9 (F1-8), 60 atoms, 500 eV, 4×3×3 k-points: 68.2 min on 16 virtual CPU cores (AMD EPYC)
VASP, r²SCAN, valence states, K2Ta4O11, 34 atoms, 500 eV, 5×5×3 k-points: 7.7 min on 16 virtual CPU cores (AMD EPYC)
VASP, LAK, valence states, K2Ta4O11, 34 atoms, 500 eV, 5×5×3 k-points: 5.9 min on 16 virtual CPU cores (AMD EPYC)
VASP, r²SCAN, valence states, RbTaO3, 20 atoms, 500 eV, 4×4×4 k-points: 3.4 min on 16 virtual CPU cores (AMD EPYC)
VASP, LAK, valence states, RbTaO3, 20 atoms, 500 eV, 4×4×4 k-points: 5.0 min on 16 virtual CPU cores (AMD EPYC)
VASP, r²SCAN, valence states, Au2O3, 10 atoms, 500 eV, 8×5×4 k-points: 1.3 min on 16 virtual CPU cores (AMD EPYC)
VASP, LAK, valence states, Au2O3, 10 atoms, 500 eV, 8×5×4 k-points: 2.0 min on 16 virtual CPU cores (AMD EPYC)
VASP, r²SCAN, valence states, Au, 1 atoms, 500 eV, 16×16×16 k-points: 0.23 min on 16 virtual CPU cores (AMD EPYC)
VASP, LAK, valence states, Au, 1 atoms, 500 eV, 16×16×16 k-points: 0.47 min on 16 virtual CPU cores (Intel(R) Xeon(R) Processor @ 2.80GHz)
```

## X-ray absorption at the K edges of KRbTa3AuO9, polymorph F1

At a K edge an X-ray lifts a 1s electron into the empty states that have p character at the same atom. The edge's place follows the atom's charge, and its shape the neighbours' arrangement, so it is a fingerprint of the site that needs no long-range order. An electron-loss spectrum at small angles has the same shape.

The hole pulls those states down, so it is put in. For each absorbing site a supercell is converged in r²SCAN at a cutoff of 450 eV, with the atoms held and one electron taken from that atom's 1s shell. With that density held, many more bands are found on a mesh at least as fine, and VASP sums the dipole transitions into the imaginary permittivity ε₂. It prints that multiplied by the factor CH_AMPLIFICATION, and the cross-section is σ = ωε₂V/c, with V the supercell's volume.

A transition's energy is the cost of making the hole, plus the empty level's own energy, which in a metal is counted from the Fermi level. That holds a constant of the absorber's PAW file, so only differences between crystals have meaning. The absorbing atom can have a fuller PAW file than the others, with its hole or without, so one supercell's energy and count of electrons can differ from one absorbing element to the next. The holes are made on sites that are picked to differ in the ground state's core levels and in neighbours, and each stands for the sites that are most like it in both. Quadrupole transitions, spin–orbit coupling, vibrations, multiplets and the hole's lifetime are left out.

Orderings of polymorph F1: F1-1, P-1, 60 atoms, standing for orderings with 68% of the polymorph's weight at 300 K; F1-8, P1, 60 atoms, standing for orderings with 28% of the polymorph's weight at 300 K. Taken as metals: Au.

For reference, K2Ta4O11, RbTaO3, Au2O3 and Au are relaxed in the same way and put through the same calculation. They made up the lowest mixture of competing phases at 0 K in the learned potential of the structure search. DFT may favour another mixture, so a sample that split could hold other phases, with other spectra.

### KRbTa3AuO9, polymorph F1, ordering F1-1

Within 0.02 Å its space group is P-1, and its cell of 60 atoms has these vectors in Å, which fix x, y and z: a₁ = (9.4786, -0.0251, 0.0096); a₂ = (-4.7479, 8.7223, -0.0142); a₃ = (0.0141, -2.7438, 11.3157). Each atom's number in VASP's tables for this cell (a supercell has its own), its site and its fractional coordinates are:

(This output is printed above, under “Field gradients at the nuclei of KRbTa3AuO9, polymorph F1”.)

(This table is printed above, under “NMR shieldings of KRbTa3AuO9, polymorph F1”.)

Its holes are made in a supercell of 60 atoms, in which a hole's images lie at least 9.5 Å away. The electron leaves the cell, whose charge a uniform background cancels.

With this electronic permittivity, from r²SCAN for independent particles, the images' energy is 0.475 eV.

(This output is printed above, under “Core-level photoemission of KRbTa3AuO9, polymorph F1”.)

A hole in O2's 1s shell, on a 2×2×2 mesh. The settings with the hole are below, and then the last cycles without it and with it.

(This output is printed above, under “Core-level photoemission of KRbTa3AuO9, polymorph F1”.)

The transitions use 752 bands on a 3×3×3 mesh, and are amplified 10000 times. These are VASP's rows round the strongest, with the energy in eV on its own scale and ε₂ along xx, yy and zz, cut of the off-diagonal columns, which aren't used:

```
    518.109534539945      6.482950320915      0.540942846202      2.732282471463
    518.132757548329      4.287057892561      0.372603312030      1.817521932686
    518.155980556713      1.994498368917      0.275031132541      0.927132784988
    518.179203565097      0.914212616864      0.572557948215      0.770337819067
    518.202426573481      1.132075119200      1.606096073319      1.618660213377
    518.225649581865      2.122585412408      3.233843101414      3.138569270059
    518.248872590249      2.926802244866      4.347499378564      4.154668914370
    518.272095598633      2.702309547443      3.884714135271      3.660323187377
    518.295318607018      1.657546721479      2.306623719140      2.143476291229
    518.318541615402      0.674715687670      0.909794706159      0.834453730497
    518.341764623786      0.188079939702      0.240257490016      0.218774989325
    518.364987632170      0.069877108457      0.054479695511      0.056082839261
    518.388210640554      0.142205285180      0.053626372073      0.078804304517
```

In the strongest row the mean of xx, yy and zz is 3.81, so before any further broadening σ = 518.2 eV × (3.81/10000) × 934 Å³/(ħc = 1973.3 eV Å) = 9.34 Mb, as 1 Å² is 100 Mb. The table's scale differs from the bands' by a constant, and on theirs that row is at 3.54 eV.

With the PAW file's arbitrary constant, the hole changes the energy by (-1365.969) − (-1237.227) = -128.742 eV, and the lowest empty level is at 3.174 eV. So on the scale with that constant, which isn't the photon's energy, the transitions begin at -125.567 eV. This site stands for O2, O18.

A hole in O7's 1s shell, on a 2×2×2 mesh. The settings with the hole are below, and then the last cycles without it and with it.

(This output is printed above, under “Core-level photoemission of KRbTa3AuO9, polymorph F1”.)

The transitions use 752 bands on a 3×3×3 mesh, and are amplified 10000 times. These are VASP's rows round the strongest, with the energy in eV on its own scale and ε₂ along xx, yy and zz, cut of the off-diagonal columns, which aren't used:

```
    518.221434080917      0.225017762761      0.122288057276      0.109585847707
    518.244509141073      0.153751475558      0.077673033116      0.094975336404
    518.267584201229      0.206235206085      0.062717410511      0.158019927501
    518.290659261386      0.449401684677      0.073436868587      0.367612026881
    518.313734321542      0.933120901207      0.108550375271      0.792380356496
    518.336809381698      1.519853934293      0.149777290898      1.344177823392
    518.359884441855      1.879614229161      0.166325167568      1.732584302377
    518.382959502011      1.788375231340      0.145689394551      1.732720891783
    518.406034562167      1.413309973113      0.110028379058      1.504349372816
    518.429109622324      1.124404806641      0.095194592251      1.414269816036
    518.452184682480      1.020099244676      0.109749531623      1.504154162072
    518.475259742636      0.889355927682      0.123044552100      1.447086907441
    518.498334802793      0.612369708661      0.105573705857      1.066413591647
```

In the strongest row the mean of xx, yy and zz is 1.26, so before any further broadening σ = 518.4 eV × (1.26/10000) × 934 Å³/(ħc = 1973.3 eV Å) = 3.09 Mb, as 1 Å² is 100 Mb. The table's scale differs from the bands' by a constant, and on theirs that row is at 3.66 eV.

With the PAW file's arbitrary constant, the hole changes the energy by (-1365.915) − (-1237.218) = -128.697 eV, and the lowest empty level is at 3.428 eV. So on the scale with that constant, which isn't the photon's energy, the transitions begin at -125.270 eV. This site stands for O7.

A hole in O8's 1s shell, on a 2×2×2 mesh. The settings with the hole are below, and then the last cycles without it and with it.

(This output is printed above, under “Core-level photoemission of KRbTa3AuO9, polymorph F1”.)

The transitions use 752 bands on a 3×3×3 mesh, and are amplified 10000 times. These are VASP's rows round the strongest, with the energy in eV on its own scale and ε₂ along xx, yy and zz, cut of the off-diagonal columns, which aren't used:

```
    517.927382736954      0.087523824153      0.209739467648      0.206235542952
    517.950460296873      0.086207315781      0.166532693109      0.095897954812
    517.973537856792      0.140812887965      0.235934663884      0.090268918969
    517.996615416711      0.279787888326      0.407260041688      0.124471489238
    518.019692976631      0.593609967017      0.774370873127      0.169388195508
    518.042770536550      1.079680931760      1.342213545142      0.224000230050
    518.065848096469      1.444697098397      1.763113439491      0.265366278322
    518.088925656388      1.353849769301      1.632302062463      0.244170829740
    518.112003216307      0.910118335605      1.069054364964      0.161381985568
    518.135080776227      0.526505928753      0.567108270423      0.080893649611
    518.158158336146      0.388319784590      0.366371988015      0.045357960578
    518.181235896065      0.367843610534      0.346609963933      0.042928894111
    518.204313455984      0.333417387120      0.356761494121      0.045346784922
```

In the strongest row the mean of xx, yy and zz is 1.16, so before any further broadening σ = 518.1 eV × (1.16/10000) × 934 Å³/(ħc = 1973.3 eV Å) = 2.84 Mb, as 1 Å² is 100 Mb. The table's scale differs from the bands' by a constant, and on theirs that row is at 3.36 eV.

With the PAW file's arbitrary constant, the hole changes the energy by (-1365.322) − (-1237.209) = -128.113 eV, and the lowest empty level is at 3.110 eV. So on the scale with that constant, which isn't the photon's energy, the transitions begin at -125.002 eV. This site stands for O8.

A hole in O10's 1s shell, on a 2×2×2 mesh. The settings with the hole are below, and then the last cycles without it and with it.

(This output is printed above, under “Core-level photoemission of KRbTa3AuO9, polymorph F1”.)

The transitions use 752 bands on a 3×3×3 mesh, and are amplified 10000 times. These are VASP's rows round the strongest, with the energy in eV on its own scale and ε₂ along xx, yy and zz, cut of the off-diagonal columns, which aren't used:

```
    518.655154964280      0.245045575620      0.289688125361      0.771001206249
    518.678305168639      0.259363280950      0.243278158133      1.002313053045
    518.701455372999      0.291909398840      0.224568900462      1.259522890431
    518.724605577358      0.405141283994      0.217010327044      1.738842709211
    518.747755781717      0.610937531616      0.186123836282      2.507325182434
    518.770905986076      0.811369471732      0.139388174219      3.234040989456
    518.794056190435      0.858777881316      0.102159270078      3.354358480771
    518.817206394795      0.700535410733      0.077552419751      2.675683206080
    518.840356599154      0.441015182020      0.055559716584      1.652783154249
    518.863506803513      0.231544061841      0.035670264622      0.887772485026
    518.886657007872      0.133097420460      0.024085118559      0.569674695023
    518.909807212231      0.112000196615      0.021284821916      0.509087562858
    518.932957416590      0.117593706509      0.022092945555      0.500803596708
```

In the strongest row the mean of xx, yy and zz is 1.44, so before any further broadening σ = 518.8 eV × (1.44/10000) × 934 Å³/(ħc = 1973.3 eV Å) = 3.53 Mb, as 1 Å² is 100 Mb. The table's scale differs from the bands' by a constant, and on theirs that row is at 4.09 eV.

With the PAW file's arbitrary constant, the hole changes the energy by (-1365.546) − (-1237.212) = -128.334 eV, and the lowest empty level is at 3.308 eV. So on the scale with that constant, which isn't the photon's energy, the transitions begin at -125.026 eV. This site stands for O1, O3, O4, O6, O9, O10, O15, O16, O17.

A hole in O11's 1s shell, on a 2×2×2 mesh. The settings with the hole are below, and then the last cycles without it and with it.

(This output is printed above, under “Core-level photoemission of KRbTa3AuO9, polymorph F1”.)

The transitions use 752 bands on a 3×3×3 mesh, and are amplified 10000 times. These are VASP's rows round the strongest, with the energy in eV on its own scale and ε₂ along xx, yy and zz, cut of the off-diagonal columns, which aren't used:

```
    518.251258445026      3.645648242729      0.944983234236      0.948682758392
    518.274462870465      3.315203578774      0.829891751560      0.837848485108
    518.297667295904      2.660801190970      0.621692516963      0.972257026942
    518.320871721344      2.057918553283      0.396290117171      1.854212086140
    518.344076146783      1.902635707213      0.251030101144      3.660350053755
    518.367280572222      1.993050751080      0.198214834099      5.498453753348
    518.390484997662      1.838296582025      0.177090152586      6.038028479946
    518.413689423101      1.491850452277      0.167004593149      5.250486521593
    518.436893848540      1.330167443341      0.181463610142      4.343001471894
    518.460098273980      1.384611441427      0.204414575045      3.939331791456
    518.483302699419      1.417003409193      0.211979905232      3.551633229633
    518.506507124858      1.375807024674      0.219089501988      2.782022615566
    518.529711550298      1.376454061284      0.241450177566      1.934155005127
```

In the strongest row the mean of xx, yy and zz is 2.68, so before any further broadening σ = 518.4 eV × (2.68/10000) × 934 Å³/(ħc = 1973.3 eV Å) = 6.59 Mb, as 1 Å² is 100 Mb. The table's scale differs from the bands' by a constant, and on theirs that row is at 3.69 eV.

With the PAW file's arbitrary constant, the hole changes the energy by (-1366.186) − (-1237.229) = -128.957 eV, and the lowest empty level is at 3.344 eV. So on the scale with that constant, which isn't the photon's energy, the transitions begin at -125.613 eV. This site stands for O11.

A hole in O12's 1s shell, on a 2×2×2 mesh. The settings with the hole are below, and then the last cycles without it and with it.

(This output is printed above, under “Core-level photoemission of KRbTa3AuO9, polymorph F1”.)

The transitions use 752 bands on a 3×3×3 mesh, and are amplified 10000 times. These are VASP's rows round the strongest, with the energy in eV on its own scale and ε₂ along xx, yy and zz, cut of the off-diagonal columns, which aren't used:

```
    522.417200496795      0.203071068045      0.448563635812      0.852313252186
    522.440283037657      0.207882945037      0.460620528315      1.065820171699
    522.463365578518      0.209359813798      0.516407372300      1.312905616762
    522.486448119379      0.216505116545      0.608920472891      1.608035774077
    522.509530660240      0.234372404035      0.700938517119      1.936064535904
    522.532613201102      0.258083389793      0.754635806595      2.208400976367
    522.555695741963      0.281324076002      0.767362284698      2.334436267879
    522.578778282824      0.305290814236      0.751854098571      2.308557087754
    522.601860823686      0.331389596673      0.716486188339      2.204904266608
    522.624943364547      0.348341893625      0.660848604981      2.031433572881
    522.648025905408      0.346070322262      0.567738583372      1.698193169830
    522.671108446270      0.344087880293      0.449180326589      1.244503687028
    522.694190987131      0.370564241539      0.377441558542      0.867245566233
```

In the strongest row the mean of xx, yy and zz is 1.13, so before any further broadening σ = 522.6 eV × (1.13/10000) × 934 Å³/(ħc = 1973.3 eV Å) = 2.79 Mb, as 1 Å² is 100 Mb. The table's scale differs from the bands' by a constant, and on theirs that row is at 7.85 eV.

With the PAW file's arbitrary constant, the hole changes the energy by (-1365.368) − (-1237.217) = -128.152 eV, and the lowest empty level is at 3.210 eV. So on the scale with that constant, which isn't the photon's energy, the transitions begin at -124.942 eV. This site stands for O12.

A hole in O13's 1s shell, on a 2×2×2 mesh. The settings with the hole are below, and then the last cycles without it and with it.

(This output is printed above, under “Core-level photoemission of KRbTa3AuO9, polymorph F1”.)

The transitions use 752 bands on a 3×3×3 mesh, and are amplified 10000 times. These are VASP's rows round the strongest, with the energy in eV on its own scale and ε₂ along xx, yy and zz, cut of the off-diagonal columns, which aren't used:

```
    522.447746154604      0.380115825119      0.763070341082      1.358694344200
    522.470777730032      0.384946722881      0.819762391852      1.334515051641
    522.493809305461      0.335626769505      0.756756634631      1.303534537940
    522.516840880889      0.264155786783      0.675282107341      1.400862081417
    522.539872456317      0.208364292404      0.659693201449      1.653028321090
    522.562904031746      0.180712485827      0.689534315143      1.927028880499
    522.585935607174      0.173318192081      0.686309488596      1.981636132553
    522.608967182602      0.182038798345      0.613050809860      1.702763050545
    522.631998758031      0.204095659657      0.501236105031      1.268687889167
    522.655030333459      0.219223747757      0.384259977061      0.915756681450
    522.678061908887      0.214552778726      0.280548148485      0.708217662539
    522.701093484316      0.212456427508      0.218378615753      0.593000677507
    522.724125059744      0.239226845553      0.211764062281      0.508071523067
```

In the strongest row the mean of xx, yy and zz is 0.947, so before any further broadening σ = 522.6 eV × (0.947/10000) × 934 Å³/(ħc = 1973.3 eV Å) = 2.34 Mb, as 1 Å² is 100 Mb. The table's scale differs from the bands' by a constant, and on theirs that row is at 7.88 eV.

With the PAW file's arbitrary constant, the hole changes the energy by (-1365.084) − (-1237.209) = -127.875 eV, and the lowest empty level is at 3.285 eV. So on the scale with that constant, which isn't the photon's energy, the transitions begin at -124.590 eV. This site stands for O5, O13.

A hole in O14's 1s shell, on a 2×2×2 mesh. The settings with the hole are below, and then the last cycles without it and with it.

(This output is printed above, under “Core-level photoemission of KRbTa3AuO9, polymorph F1”.)

The transitions use 752 bands on a 3×3×3 mesh, and are amplified 10000 times. These are VASP's rows round the strongest, with the energy in eV on its own scale and ε₂ along xx, yy and zz, cut of the off-diagonal columns, which aren't used:

```
    518.381630291611      1.215515114807      0.800466580409      0.153375100411
    518.404850529322      0.803855270887      0.583089137295      0.112368963758
    518.428070767033      0.515682943658      0.488948036553      0.098036952708
    518.451291004744      0.634608996797      0.831412185608      0.168036916204
    518.474511242455      1.160652131901      1.678875969278      0.328639436876
    518.497731480165      1.788511338544      2.660177270584      0.506872099051
    518.520951717876      2.104952418229      3.134765212480      0.595639416289
    518.544171955587      1.979732757966      2.860976470097      0.556652381171
    518.567392193298      1.669977946537      2.285666376053      0.454505646787
    518.590612431009      1.377825903115      1.832585791023      0.357192924494
    518.613832668720      1.032872603257      1.443385443943      0.272552016700
    518.637052906430      0.630984443251      1.041061573363      0.204454395583
    518.660273144141      0.327313954144      0.743603340860      0.165856923081
```

In the strongest row the mean of xx, yy and zz is 1.95, so before any further broadening σ = 518.5 eV × (1.95/10000) × 934 Å³/(ħc = 1973.3 eV Å) = 4.77 Mb, as 1 Å² is 100 Mb. The table's scale differs from the bands' by a constant, and on theirs that row is at 3.82 eV.

With the PAW file's arbitrary constant, the hole changes the energy by (-1365.148) − (-1237.215) = -127.933 eV, and the lowest empty level is at 2.883 eV. So on the scale with that constant, which isn't the photon's energy, the transitions begin at -125.049 eV. This site stands for O14.

A hole in K1's 1s shell, on a 2×2×2 mesh. The settings with the hole are below, and then the last cycles without it and with it.

```
ENCUT = 450
LREAL = Auto
NBANDS = 234
ISMEAR = 0
SIGMA = 0.03
NELECT = 450.0
METAGGA = R2SCAN
ICORELEVEL = 2
CLNT = 2
CLN = 1
CLL = 0
CLZ = 1

       N       E                     dE             d eps       ncg     rms          rms(c)
DAV:   8    -0.123977218225E+04   -0.13805E-03   -0.29066E-03  4960   0.145E-01    0.871E-02
DAV:   9    -0.123977214008E+04    0.42163E-04   -0.33441E-04  3280   0.502E-02
   1 F= -.12397721E+04 E0= -.12397721E+04  d E =-.788608E-17
the core state eigenenergies are
  37-  1s  -3552.6865  2s   -357.2054  2p   -284.1579

       N       E                     dE             d eps       ncg     rms          rms(c)
DAV:  16    -0.125773231845E+04    0.68873E-04   -0.19763E-04  2584   0.539E-02    0.554E-02
DAV:  17    -0.125773230086E+04    0.17597E-04   -0.11576E-04  2280   0.347E-02
   1 F= -.12577323E+04 E0= -.12577323E+04  d E =-.270407E-11
```

The transitions use 752 bands on a 3×3×3 mesh, and are amplified 500000 times. These are VASP's rows round the strongest, with the energy in eV on its own scale and ε₂ along xx, yy and zz, cut of the off-diagonal columns, which aren't used:

```
   3531.668069038091      0.000864932330      0.000091134257      0.000784642816
   3531.692629064625      0.001996952335      0.000242126629      0.002646531436
   3531.717189091159      0.014317857265      0.001840146929      0.018788922013
   3531.741749117693      0.068852932470      0.009228958671      0.087761528840
   3531.766309144227      0.215307088103      0.029942616075      0.266240188595
   3531.790869170761      0.441564594951      0.064330752816      0.532626744479
   3531.815429197296      0.607294001541      0.096013713219      0.721678149881
   3531.839989223829      0.604719682276      0.109411727398      0.702145771117
   3531.864549250364      0.545169666871      0.112120056487      0.565111341455
   3531.889109276898      0.584538346223      0.122940570742      0.479859426772
   3531.913669303432      0.690827848474      0.144683006360      0.487541536759
   3531.938229329966      0.739953955832      0.156529749758      0.513848216965
   3531.962789356500      0.671865648135      0.140100328789      0.463481975110
```

In the strongest row the mean of xx, yy and zz is 0.475, so before any further broadening σ = 3531.8 eV × (0.475/500000) × 934 Å³/(ħc = 1973.3 eV Å) = 0.159 Mb, as 1 Å² is 100 Mb. The table's scale differs from the bands' by a constant, and on theirs that row is at 7.60 eV.

With the PAW file's arbitrary constant, the hole changes the energy by (-1257.732) − (-1239.772) = -17.960 eV, and the lowest empty level is at 3.732 eV. So on the scale with that constant, which isn't the photon's energy, the transitions begin at -14.228 eV. This site stands for K1.

A hole in K2's 1s shell, on a 2×2×2 mesh. The settings with the hole are below, and then the last cycles without it and with it.

```
ENCUT = 450
LREAL = Auto
NBANDS = 234
ISMEAR = 0
SIGMA = 0.03
NELECT = 450.0
METAGGA = R2SCAN
ICORELEVEL = 2
CLNT = 2
CLN = 1
CLL = 0
CLZ = 1

       N       E                     dE             d eps       ncg     rms          rms(c)
DAV:   8    -0.123979682154E+04   -0.20935E-03   -0.39232E-03  4992   0.163E-01    0.901E-02
DAV:   9    -0.123979678658E+04    0.34953E-04   -0.25894E-04  3352   0.482E-02
   1 F= -.12397968E+04 E0= -.12397968E+04  d E =-.962680E-24
the core state eigenenergies are
  37-  1s  -3552.6518  2s   -357.1746  2p   -284.1266

       N       E                     dE             d eps       ncg     rms          rms(c)
DAV:  16    -0.125779844965E+04   -0.50625E-04   -0.70729E-04  3824   0.714E-02    0.425E-02
DAV:  17    -0.125779844033E+04    0.93167E-05   -0.76957E-05  2160   0.399E-02
   1 F= -.12577984E+04 E0= -.12577984E+04  d E =-.530412E-25
```

The transitions use 752 bands on a 3×3×3 mesh, and are amplified 500000 times. These are VASP's rows round the strongest, with the energy in eV on its own scale and ε₂ along xx, yy and zz, cut of the off-diagonal columns, which aren't used:

```
   3536.548330158631      0.439464473837      0.443080865176      0.125360044139
   3536.572891355178      0.429676304043      0.463054609059      0.121329909160
   3536.597452551725      0.396703113739      0.469179881764      0.126606190978
   3536.622013748272      0.373276048841      0.481855464448      0.157129501446
   3536.646574944820      0.380470532384      0.522489942834      0.221393347115
   3536.671136141367      0.407481216035      0.561329054842      0.292148538639
   3536.695697337915      0.438505622578      0.543828194451      0.319165557849
   3536.720258534462      0.459967456219      0.499093154190      0.298847086862
   3536.744819731010      0.460286938415      0.490001547754      0.274337188049
   3536.769380927557      0.443493456957      0.502004775332      0.263450234542
   3536.793942124104      0.412086356536      0.496170208958      0.251697822472
   3536.818503320651      0.357053044119      0.473147138492      0.231668981455
   3536.843064517199      0.290207440521      0.446494818167      0.209342231330
```

In the strongest row the mean of xx, yy and zz is 0.434, so before any further broadening σ = 3536.7 eV × (0.434/500000) × 934 Å³/(ħc = 1973.3 eV Å) = 0.145 Mb, as 1 Å² is 100 Mb. The table's scale differs from the bands' by a constant, and on theirs that row is at 12.48 eV.

With the PAW file's arbitrary constant, the hole changes the energy by (-1257.798) − (-1239.797) = -18.002 eV, and the lowest empty level is at 3.633 eV. So on the scale with that constant, which isn't the photon's energy, the transitions begin at -14.369 eV. This site stands for K2.

A hole in Rb1's 1s shell, on a 2×2×2 mesh. The settings with the hole are below, and then the last cycles without it and with it.

```
ENCUT = 450
LREAL = Auto
NBANDS = 234
ISMEAR = 0
SIGMA = 0.03
NELECT = 450.0
METAGGA = R2SCAN
ICORELEVEL = 2
CLNT = 3
CLN = 1
CLL = 0
CLZ = 1

       N       E                     dE             d eps       ncg     rms          rms(c)
DAV:   9    -0.123955597889E+04    0.67271E-04   -0.13088E-04  2400   0.350E-02    0.462E-02
DAV:  10    -0.123955594372E+04    0.35170E-04   -0.41408E-04  3224   0.559E-02
   1 F= -.12395559E+04 E0= -.12395559E+04  d E =-.183594E-11
the core state eigenenergies are
  41-  1s -15107.1325  2s  -2029.2095  2p  -1802.8974  3s   -303.0941  3p   -229.2294
       3d   -106.6503

       N       E                     dE             d eps       ncg     rms          rms(c)
DAV:  26    -0.969938558747E+03   -0.60203E-04   -0.41927E-04  3464   0.532E-02    0.150E+00
DAV:  27    -0.969938538723E+03    0.20024E-04   -0.65647E-05  2176   0.239E-02
   1 F= -.96993854E+03 E0= -.96993854E+03  d E =-.421113E-11
```

The transitions use 752 bands on a 3×3×3 mesh, and are amplified 9e+06 times. These are VASP's rows round the strongest, with the energy in eV on its own scale and ε₂ along xx, yy and zz, cut of the off-diagonal columns, which aren't used:

```
  15040.606252595764      0.200441646347      0.084213621267      0.145887996967
  15040.630963459873      0.278339622597      0.137636128888      0.186615956671
  15040.655674323982      0.391523158586      0.195823569840      0.241366486306
  15040.680385188090      0.556803261509      0.243306602649      0.341253314508
  15040.705096052199      0.713865781160      0.268162139912      0.468161478115
  15040.729806916308      0.809138366444      0.281103864786      0.587683212372
  15040.754517780417      0.817195497661      0.283716321714      0.652472693927
  15040.779228644526      0.708172142208      0.259271957622      0.609024108566
  15040.803939508636      0.518032573705      0.211949191383      0.467370214919
  15040.828650372745      0.345839987291      0.175232686637      0.300487040754
  15040.853361236854      0.266372248488      0.182920413323      0.177459672765
  15040.878072100963      0.305668792801      0.237736994204      0.124654058649
  15040.902782965071      0.400633670801      0.296250932585      0.121075979956
```

In the strongest row the mean of xx, yy and zz is 0.584, so before any further broadening σ = 15040.8 eV × (0.584/9e+06) × 934 Å³/(ħc = 1973.3 eV Å) = 0.0462 Mb, as 1 Å² is 100 Mb. The table's scale differs from the bands' by a constant, and on theirs that row is at 7.47 eV.

With the PAW file's arbitrary constant, the hole changes the energy by (-969.939) − (-1239.556) = 269.617 eV, and the lowest empty level is at 3.779 eV. So on the scale with that constant, which isn't the photon's energy, the transitions begin at 273.396 eV. This site stands for Rb1.

A hole in Rb2's 1s shell, on a 2×2×2 mesh. The settings with the hole are below, and then the last cycles without it and with it.

```
ENCUT = 450
LREAL = Auto
NBANDS = 234
ISMEAR = 0
SIGMA = 0.03
NELECT = 450.0
METAGGA = R2SCAN
ICORELEVEL = 2
CLNT = 3
CLN = 1
CLL = 0
CLZ = 1

       N       E                     dE             d eps       ncg     rms          rms(c)
DAV:   8    -0.123956707834E+04    0.11694E-03   -0.68695E-04  4368   0.782E-02    0.976E-02
DAV:   9    -0.123956704032E+04    0.38014E-04   -0.59427E-04  3480   0.638E-02
   1 F= -.12395670E+04 E0= -.12395670E+04  d E =-.534068E-15
the core state eigenenergies are
  41-  1s -15106.7905  2s  -2028.8690  2p  -1802.5566  3s   -302.7569  3p   -228.8922
       3d   -106.3132

       N       E                     dE             d eps       ncg     rms          rms(c)
DAV:  26    -0.970338869584E+03    0.21313E-03   -0.25795E-03  4776   0.134E-01    0.138E+00
DAV:  27    -0.970338855287E+03    0.14297E-04   -0.35865E-04  3448   0.474E-02
   1 F= -.97033886E+03 E0= -.97033886E+03  d E =-.163526E-14
```

The transitions use 752 bands on a 3×3×3 mesh, and are amplified 9e+06 times. These are VASP's rows round the strongest, with the energy in eV on its own scale and ε₂ along xx, yy and zz, cut of the off-diagonal columns, which aren't used:

```
  15047.434867398742      0.249605011607      0.358762544884      0.258977604439
  15047.459571560994      0.214438043856      0.324489634812      0.215422179568
  15047.484275723244      0.212207536151      0.279879307243      0.199675016726
  15047.508979885493      0.251199578601      0.258754389443      0.238639620096
  15047.533684047743      0.296631545635      0.287713123239      0.302648943565
  15047.558388209993      0.314348418780      0.362723734953      0.332494601763
  15047.583092372244      0.317762672485      0.435543955389      0.317262384259
  15047.607796534494      0.315838937202      0.440663656055      0.283106157697
  15047.632500696744      0.292859067985      0.374201901167      0.253256950599
  15047.657204858993      0.252822973144      0.283235222015      0.233350133875
  15047.681909021245      0.216249053899      0.205650665945      0.218318067213
  15047.706613183494      0.201346835009      0.178265385457      0.227310728791
  15047.731317345744      0.222197063945      0.228030655842      0.290138703811
```

In the strongest row the mean of xx, yy and zz is 0.357, so before any further broadening σ = 15047.6 eV × (0.357/9e+06) × 934 Å³/(ħc = 1973.3 eV Å) = 0.0282 Mb, as 1 Å² is 100 Mb. The table's scale differs from the bands' by a constant, and on theirs that row is at 14.30 eV.

With the PAW file's arbitrary constant, the hole changes the energy by (-970.339) − (-1239.567) = 269.228 eV, and the lowest empty level is at 3.643 eV. So on the scale with that constant, which isn't the photon's energy, the transitions begin at 272.872 eV. This site stands for Rb2.

### KRbTa3AuO9, polymorph F1, ordering F1-8

Within 0.02 Å its space group is P1, and its cell of 60 atoms has these vectors in Å, which fix x, y and z: a₁ = (9.4836, -0.0237, 0.0092); a₂ = (-4.6877, 8.7719, -0.0091); a₃ = (0.0020, -2.7340, 11.2745). Each atom's number in VASP's tables for this cell (a supercell has its own), its site and its fractional coordinates are:

(This output is printed above, under “Field gradients at the nuclei of KRbTa3AuO9, polymorph F1”.)

(This table is printed above, under “NMR shieldings of KRbTa3AuO9, polymorph F1”.)

Its holes are made in a supercell of 60 atoms, in which a hole's images lie at least 9.5 Å away. The electron leaves the cell, whose charge a uniform background cancels.

With this electronic permittivity, from r²SCAN for independent particles, the images' energy is 0.476 eV.

```
  frequency dependent      REAL DIELECTRIC FUNCTION (independent particle, no local field effects) density-density
     E(ev)        X           Y           Z
  ------------------------------------------------
    0.000000    4.309644    4.423839    4.312059
```

Only the diagonal is shown and used.

A hole in O1's 1s shell, on a 2×2×2 mesh. The settings with the hole are below, and then the last cycles without it and with it.

(This output is printed above, under “Core-level photoemission of KRbTa3AuO9, polymorph F1”.)

The transitions use 752 bands on a 3×3×3 mesh, and are amplified 10000 times. These are VASP's rows round the strongest, with the energy in eV on its own scale and ε₂ along xx, yy and zz, cut of the off-diagonal columns, which aren't used:

```
    522.728886277392      0.310829608919      0.397697215188      1.817713154016
    522.751937544555      0.354882139413      0.411214125299      1.795699570552
    522.774988811719      0.478099449363      0.418332483298      1.781192273861
    522.798040078882      0.679753449166      0.436957692775      1.740611401901
    522.821091346046      0.953192886185      0.491666817423      1.650520329499
    522.844142613209      1.291689903163      0.593246553145      1.491606770713
    522.867193880373      1.586822061233      0.709732862643      1.312258877530
    522.890245147536      1.641014372481      0.764032917145      1.196895014401
    522.913296414700      1.431812325111      0.711018385963      1.129820949269
    522.936347681863      1.162422619329      0.603203862577      1.034519341275
    522.959398949027      0.967372900583      0.513194781617      0.880522332257
    522.982450216190      0.804130776686      0.439086187746      0.686472066094
    523.005501483354      0.640528266940      0.354770152646      0.498861875023
```

In the strongest row the mean of xx, yy and zz is 1.2, so before any further broadening σ = 522.9 eV × (1.2/10000) × 937 Å³/(ħc = 1973.3 eV Å) = 2.99 Mb, as 1 Å² is 100 Mb. The table's scale differs from the bands' by a constant, and on theirs that row is at 8.16 eV.

With the PAW file's arbitrary constant, the hole changes the energy by (-1365.869) − (-1237.177) = -128.691 eV, and the lowest empty level is at 3.352 eV. So on the scale with that constant, which isn't the photon's energy, the transitions begin at -125.340 eV. This site stands for O1, O13, O30, O32.

A hole in O7's 1s shell, on a 2×2×2 mesh. The settings with the hole are below, and then the last cycles without it and with it.

(This output is printed above, under “Core-level photoemission of KRbTa3AuO9, polymorph F1”.)

The transitions use 752 bands on a 3×3×3 mesh, and are amplified 10000 times. These are VASP's rows round the strongest, with the energy in eV on its own scale and ε₂ along xx, yy and zz, cut of the off-diagonal columns, which aren't used:

```
    518.203244638010      0.262786837252      0.113229223088      0.090507925956
    518.226312065165      0.159673093079      0.080155622141      0.075765139293
    518.249379492320      0.177254729752      0.058358248285      0.123021512025
    518.272446919474      0.411586365676      0.053653013183      0.319040764229
    518.295514346629      0.969924632260      0.074924359843      0.770993417419
    518.318581773784      1.754324143454      0.115224460605      1.423846799737
    518.341649200938      2.344611278356      0.145411965685      1.942143988259
    518.364716628093      2.319293777695      0.141022381727      1.965243592205
    518.387784055248      1.740943790079      0.111133987256      1.545701477234
    518.410851482402      1.112994837566      0.092069516597      1.132705750505
    518.433918909557      0.796589157914      0.108438524199      1.027552525919
    518.456986336712      0.697343719856      0.143558080825      1.071238529415
    518.480053763866      0.569837947468      0.157516078358      0.961125375737
```

In the strongest row the mean of xx, yy and zz is 1.48, so before any further broadening σ = 518.3 eV × (1.48/10000) × 937 Å³/(ħc = 1973.3 eV Å) = 3.63 Mb, as 1 Å² is 100 Mb. The table's scale differs from the bands' by a constant, and on theirs that row is at 3.64 eV.

With the PAW file's arbitrary constant, the hole changes the energy by (-1365.861) − (-1237.178) = -128.683 eV, and the lowest empty level is at 3.426 eV. So on the scale with that constant, which isn't the photon's energy, the transitions begin at -125.257 eV. This site stands for O7, O17.

A hole in O8's 1s shell, on a 2×2×2 mesh. The settings with the hole are below, and then the last cycles without it and with it.

(This output is printed above, under “Core-level photoemission of KRbTa3AuO9, polymorph F1”.)

The transitions use 752 bands on a 3×3×3 mesh, and are amplified 10000 times. These are VASP's rows round the strongest, with the energy in eV on its own scale and ε₂ along xx, yy and zz, cut of the off-diagonal columns, which aren't used:

```
    517.905423387241      0.067322210073      0.156743914733      0.124097172249
    517.928481952259      0.043650567406      0.083772774782      0.053584144541
    517.951540517278      0.080164111490      0.129300320696      0.064055789800
    517.974599082296      0.196692126820      0.284360674269      0.111749309727
    517.997657647315      0.460561634664      0.612355115438      0.172302742332
    518.020716212333      0.878552455742      1.119320983625      0.233233837550
    518.043774777352      1.220076725580      1.529370110123      0.269476199627
    518.066833342370      1.177967144077      1.471877136862      0.243918075866
    518.089891907389      0.797603567153      1.006277594485      0.162884773565
    518.112950472407      0.434472927802      0.566387181956      0.086140715213
    518.136009037426      0.291836725136      0.394992557398      0.056133647050
    518.159067602444      0.291148090712      0.401053010426      0.063678942453
    518.182126167463      0.303420596058      0.439112370961      0.077236302028
```

In the strongest row the mean of xx, yy and zz is 1.01, so before any further broadening σ = 518.0 eV × (1.01/10000) × 937 Å³/(ħc = 1973.3 eV Å) = 2.47 Mb, as 1 Å² is 100 Mb. The table's scale differs from the bands' by a constant, and on theirs that row is at 3.34 eV.

With the PAW file's arbitrary constant, the hole changes the energy by (-1365.274) − (-1237.168) = -128.105 eV, and the lowest empty level is at 3.066 eV. So on the scale with that constant, which isn't the photon's energy, the transitions begin at -125.040 eV. This site stands for O8, O18, O19.

A hole in O10's 1s shell, on a 2×2×2 mesh. The settings with the hole are below, and then the last cycles without it and with it.

(This output is printed above, under “Core-level photoemission of KRbTa3AuO9, polymorph F1”.)

The transitions use 752 bands on a 3×3×3 mesh, and are amplified 10000 times. These are VASP's rows round the strongest, with the energy in eV on its own scale and ε₂ along xx, yy and zz, cut of the off-diagonal columns, which aren't used:

```
    518.641714851405      0.179559917969      0.256344256074      0.636178012145
    518.664849777970      0.184844116154      0.229605661286      0.803523363663
    518.687984704535      0.198748313655      0.221349353499      0.931361534216
    518.711119631100      0.273344278754      0.200764527435      1.197759550522
    518.734254557664      0.469609790586      0.161121300278      1.844282598705
    518.757389484229      0.760115275044      0.125645027642      2.833268958643
    518.780524410794      0.978405437078      0.107737416373      3.593054581621
    518.803659337359      0.945162180773      0.094961886719      3.448900850315
    518.826794263924      0.678440470026      0.073666514656      2.466061921210
    518.849929190489      0.379806034787      0.048583294493      1.407319876582
    518.873064117054      0.202344764756      0.032016549157      0.816067203020
    518.896199043619      0.143455046383      0.027140784186      0.624399276000
    518.919333970184      0.137366729118      0.028188423595      0.574326353758
```

In the strongest row the mean of xx, yy and zz is 1.56, so before any further broadening σ = 518.8 eV × (1.56/10000) × 937 Å³/(ħc = 1973.3 eV Å) = 3.84 Mb, as 1 Å² is 100 Mb. The table's scale differs from the bands' by a constant, and on theirs that row is at 4.08 eV.

With the PAW file's arbitrary constant, the hole changes the energy by (-1365.481) − (-1237.170) = -128.311 eV, and the lowest empty level is at 3.283 eV. So on the scale with that constant, which isn't the photon's energy, the transitions begin at -125.028 eV. This site stands for O3, O4, O6, O9, O10, O15, O16, O20, O21, O22, O27, O28, O29, O31, O33, O34.

A hole in O11's 1s shell, on a 2×2×2 mesh. The settings with the hole are below, and then the last cycles without it and with it.

(This output is printed above, under “Core-level photoemission of KRbTa3AuO9, polymorph F1”.)

The transitions use 752 bands on a 3×3×3 mesh, and are amplified 10000 times. These are VASP's rows round the strongest, with the energy in eV on its own scale and ε₂ along xx, yy and zz, cut of the off-diagonal columns, which aren't used:

```
    518.233422330343      3.553062883807      0.793798038189      0.796380420811
    518.256619233170      2.608881962216      0.561727884418      0.641254872950
    518.279816135996      1.652714547692      0.316167488337      0.922955002886
    518.303013038823      1.295348040376      0.158157302051      2.235799255966
    518.326209941650      1.642466361255      0.113971951339      4.640699411144
    518.349406844476      2.068810367342      0.125483222872      6.796183661851
    518.372603747303      2.005176183495      0.141507497474      7.020770140505
    518.395800650130      1.625788611492      0.165523977271      5.507355819365
    518.418997552956      1.388445109826      0.205187192445      3.946391568401
    518.442194455783      1.333412835357      0.230364449021      3.147287715934
    518.465391358610      1.227868322983      0.217544607813      2.596616714690
    518.488588261436      1.049803753549      0.191720117829      1.896432056771
    518.511785164263      0.950764439414      0.181636084914      1.270189491973
```

In the strongest row the mean of xx, yy and zz is 3.06, so before any further broadening σ = 518.4 eV × (3.06/10000) × 937 Å³/(ħc = 1973.3 eV Å) = 7.52 Mb, as 1 Å² is 100 Mb. The table's scale differs from the bands' by a constant, and on theirs that row is at 3.67 eV.

With the PAW file's arbitrary constant, the hole changes the energy by (-1366.125) − (-1237.187) = -128.938 eV, and the lowest empty level is at 3.328 eV. So on the scale with that constant, which isn't the photon's energy, the transitions begin at -125.611 eV. This site stands for O2, O11, O14, O23.

A hole in O12's 1s shell, on a 2×2×2 mesh. The settings with the hole are below, and then the last cycles without it and with it.

(This output is printed above, under “Core-level photoemission of KRbTa3AuO9, polymorph F1”.)

The transitions use 752 bands on a 3×3×3 mesh, and are amplified 10000 times. These are VASP's rows round the strongest, with the energy in eV on its own scale and ε₂ along xx, yy and zz, cut of the off-diagonal columns, which aren't used:

```
    522.440310046258      0.266655437268      0.549555296979      1.464458984623
    522.463383602111      0.271647522768      0.616707165585      1.876709152314
    522.486457157963      0.268380332185      0.659537448891      2.237727376679
    522.509530713816      0.254280045019      0.663716591629      2.418438198803
    522.532604269668      0.256060651171      0.672472905709      2.503245433833
    522.555677825521      0.302247639027      0.700120557323      2.588629085872
    522.578751381374      0.389195661928      0.706154714972      2.572244391429
    522.601824937226      0.477035792244      0.653795079323      2.281371354554
    522.624898493079      0.523997020015      0.558873006777      1.764728054416
    522.647972048932      0.521714855042      0.486752959137      1.255394676236
    522.671045604784      0.486366108392      0.495751057202      0.890403754905
    522.694119160637      0.442627225773      0.559549973658      0.653961649099
    522.717192716490      0.416281999868      0.579978173532      0.515495140073
```

In the strongest row the mean of xx, yy and zz is 1.22, so before any further broadening σ = 522.6 eV × (1.22/10000) × 937 Å³/(ħc = 1973.3 eV Å) = 3.03 Mb, as 1 Å² is 100 Mb. The table's scale differs from the bands' by a constant, and on theirs that row is at 7.87 eV.

With the PAW file's arbitrary constant, the hole changes the energy by (-1365.294) − (-1237.176) = -128.118 eV, and the lowest empty level is at 3.186 eV. So on the scale with that constant, which isn't the photon's energy, the transitions begin at -124.932 eV. This site stands for O12, O24.

A hole in O35's 1s shell, on a 2×2×2 mesh. The settings with the hole are below, and then the last cycles without it and with it.

(This output is printed above, under “Core-level photoemission of KRbTa3AuO9, polymorph F1”.)

The transitions use 752 bands on a 3×3×3 mesh, and are amplified 10000 times. These are VASP's rows round the strongest, with the energy in eV on its own scale and ε₂ along xx, yy and zz, cut of the off-diagonal columns, which aren't used:

```
    518.378517741987      1.275102681028      1.059446156920      0.158835467164
    518.401726896874      0.821321472052      0.779805317920      0.121398569911
    518.424936051762      0.629577921090      0.815845808338      0.133691880477
    518.448145206650      0.857787677078      1.377991732691      0.220488367455
    518.471354361538      1.310261740038      2.224969800851      0.339405962754
    518.494563516426      1.654530766330      2.815274860290      0.421523748092
    518.517772671314      1.715951249680      2.807586976790      0.433471008136
    518.540981826202      1.588702045189      2.412358357873      0.395234197792
    518.564190981090      1.390580195529      1.989145066667      0.337251259767
    518.587400135978      1.083315572447      1.576707589838      0.270932481863
    518.610609290865      0.689790129441      1.147351721668      0.214369889893
    518.633818445753      0.373701544678      0.821419876362      0.184368494460
    518.657027600641      0.224109601558      0.655323409716      0.166827515566
```

In the strongest row the mean of xx, yy and zz is 1.65, so before any further broadening σ = 518.5 eV × (1.65/10000) × 937 Å³/(ħc = 1973.3 eV Å) = 4.07 Mb, as 1 Å² is 100 Mb. The table's scale differs from the bands' by a constant, and on theirs that row is at 3.81 eV.

With the PAW file's arbitrary constant, the hole changes the energy by (-1365.076) − (-1237.174) = -127.903 eV, and the lowest empty level is at 2.853 eV. So on the scale with that constant, which isn't the photon's energy, the transitions begin at -125.050 eV. This site stands for O26, O35.

A hole in O36's 1s shell, on a 2×2×2 mesh. The settings with the hole are below, and then the last cycles without it and with it.

(This output is printed above, under “Core-level photoemission of KRbTa3AuO9, polymorph F1”.)

The transitions use 752 bands on a 3×3×3 mesh, and are amplified 10000 times. These are VASP's rows round the strongest, with the energy in eV on its own scale and ε₂ along xx, yy and zz, cut of the off-diagonal columns, which aren't used:

```
    522.293841398570      0.285143576441      0.259836036543      0.884558173883
    522.316857873889      0.303245644812      0.303951052407      0.952225096350
    522.339874349209      0.259320832290      0.322305278634      0.895677316145
    522.362890824529      0.219956456058      0.396900703790      0.935447494662
    522.385907299848      0.235327487997      0.603177839786      1.214835908611
    522.408923775168      0.289974903011      0.892569819844      1.621418092759
    522.431940250488      0.333393170183      1.087577827674      1.858832680890
    522.454956725807      0.342796921630      1.059093355230      1.781901396270
    522.477973201127      0.334688287827      0.882784070250      1.576045530421
    522.500989676446      0.324284880741      0.748922908853      1.530048713057
    522.524006151766      0.301199000512      0.739334841424      1.713460631109
    522.547022627086      0.252768457384      0.754249282008      1.908134263209
    522.570039102405      0.195185019766      0.673968136048      1.852277772214
```

In the strongest row the mean of xx, yy and zz is 1.09, so before any further broadening σ = 522.4 eV × (1.09/10000) × 937 Å³/(ħc = 1973.3 eV Å) = 2.71 Mb, as 1 Å² is 100 Mb. The table's scale differs from the bands' by a constant, and on theirs that row is at 7.73 eV.

With the PAW file's arbitrary constant, the hole changes the energy by (-1365.006) − (-1237.167) = -127.839 eV, and the lowest empty level is at 3.262 eV. So on the scale with that constant, which isn't the photon's energy, the transitions begin at -124.577 eV. This site stands for O5, O25, O36.

A hole in K1's 1s shell, on a 2×2×2 mesh. The settings with the hole are below, and then the last cycles without it and with it.

```
ENCUT = 450
LREAL = Auto
NBANDS = 234
ISMEAR = 0
SIGMA = 0.03
NELECT = 450.0
METAGGA = R2SCAN
ICORELEVEL = 2
CLNT = 2
CLN = 1
CLL = 0
CLZ = 1

       N       E                     dE             d eps       ncg     rms          rms(c)
DAV:   8    -0.123972381460E+04   -0.99606E-04   -0.24155E-03  4816   0.134E-01    0.826E-02
DAV:   9    -0.123972377517E+04    0.39430E-04   -0.36034E-04  3224   0.496E-02
   1 F= -.12397238E+04 E0= -.12397238E+04  d E =-.291562E-22
the core state eigenenergies are
  37-  1s  -3552.7772  2s   -357.2934  2p   -284.2461

       N       E                     dE             d eps       ncg     rms          rms(c)
DAV:  16    -0.125757845983E+04    0.64259E-04   -0.16783E-04  2328   0.514E-02    0.395E-02
DAV:  17    -0.125757843833E+04    0.21498E-04   -0.14535E-04  2488   0.377E-02
   1 F= -.12575784E+04 E0= -.12575784E+04  d E =-.846818E-17
```

The transitions use 752 bands on a 3×3×3 mesh, and are amplified 500000 times. These are VASP's rows round the strongest, with the energy in eV on its own scale and ε₂ along xx, yy and zz, cut of the off-diagonal columns, which aren't used:

```
   3531.763820438473      0.542734129211      0.117850024209      0.482047301638
   3531.788385323159      0.630161777532      0.121330339441      0.551937246592
   3531.812950207846      0.623877900072      0.097856277463      0.519882384707
   3531.837515092534      0.717401829530      0.092143845203      0.522716567045
   3531.862079977221      0.945762119800      0.121316166813      0.596436910476
   3531.886644861908      1.156053146123      0.157397570296      0.666450454908
   3531.911209746595      1.191875538660      0.161300185982      0.653701350613
   3531.935774631282      0.981652119527      0.127821126385      0.510114601934
   3531.960339515969      0.645698638157      0.093634274550      0.294732636152
   3531.984904400656      0.430043835360      0.096830468872      0.140448172689
   3532.009469285343      0.425956600415      0.142864877567      0.101005328700
   3532.034034170030      0.513329722754      0.206538919563      0.136082487616
   3532.058599054717      0.555262242624      0.250732256468      0.187253678528
```

In the strongest row the mean of xx, yy and zz is 0.669, so before any further broadening σ = 3531.9 eV × (0.669/500000) × 937 Å³/(ħc = 1973.3 eV Å) = 0.224 Mb, as 1 Å² is 100 Mb. The table's scale differs from the bands' by a constant, and on theirs that row is at 7.70 eV.

With the PAW file's arbitrary constant, the hole changes the energy by (-1257.578) − (-1239.724) = -17.855 eV, and the lowest empty level is at 3.705 eV. So on the scale with that constant, which isn't the photon's energy, the transitions begin at -14.150 eV. This site stands for K1.

A hole in K2's 1s shell, on a 2×2×2 mesh. The settings with the hole are below, and then the last cycles without it and with it.

```
ENCUT = 450
LREAL = Auto
NBANDS = 234
ISMEAR = 0
SIGMA = 0.03
NELECT = 450.0
METAGGA = R2SCAN
ICORELEVEL = 2
CLNT = 2
CLN = 1
CLL = 0
CLZ = 1

       N       E                     dE             d eps       ncg     rms          rms(c)
DAV:   8    -0.123972025794E+04   -0.17989E-03   -0.27297E-03  4992   0.136E-01    0.855E-02
DAV:   9    -0.123972021958E+04    0.38367E-04   -0.25289E-04  3120   0.466E-02
   1 F= -.12397202E+04 E0= -.12397202E+04  d E =-.741423E-24
the core state eigenenergies are
  37-  1s  -3552.7791  2s   -357.2927  2p   -284.2457

       N       E                     dE             d eps       ncg     rms          rms(c)
DAV:  15    -0.125753200440E+04   -0.68568E-04   -0.58287E-04  4472   0.709E-02    0.924E-02
DAV:  16    -0.125753198580E+04    0.18596E-04   -0.21978E-04  2976   0.491E-02
   1 F= -.12575320E+04 E0= -.12575320E+04  d E =-.747447E-34
```

The transitions use 752 bands on a 3×3×3 mesh, and are amplified 500000 times. These are VASP's rows round the strongest, with the energy in eV on its own scale and ε₂ along xx, yy and zz, cut of the off-diagonal columns, which aren't used:

```
   3531.650398623464      0.157985852500      0.090091874708      0.031207265294
   3531.674969181869      0.251721903022      0.075511470111      0.053920106725
   3531.699539740273      0.441223027257      0.088518929570      0.092041731391
   3531.724110298677      0.654538581158      0.112342902420      0.136578250999
   3531.748680857082      0.854538719787      0.156668662818      0.179353529540
   3531.773251415486      1.041013015646      0.223821873928      0.209757726810
   3531.797821973890      1.103196623584      0.265247586957      0.210399888707
   3531.822392532295      0.890928744122      0.225084355800      0.168133837092
   3531.846963090699      0.508232463303      0.134401987869      0.105385671005
   3531.871533649103      0.233079968049      0.085204440635      0.069400293757
   3531.896104207508      0.190298425211      0.130011655488      0.083450056728
   3531.920674765912      0.299612298940      0.244782404596      0.130433239129
   3531.945245324316      0.405248655474      0.346230105777      0.174516992136
```

In the strongest row the mean of xx, yy and zz is 0.526, so before any further broadening σ = 3531.8 eV × (0.526/500000) × 937 Å³/(ħc = 1973.3 eV Å) = 0.176 Mb, as 1 Å² is 100 Mb. The table's scale differs from the bands' by a constant, and on theirs that row is at 7.59 eV.

With the PAW file's arbitrary constant, the hole changes the energy by (-1257.532) − (-1239.720) = -17.812 eV, and the lowest empty level is at 3.637 eV. So on the scale with that constant, which isn't the photon's energy, the transitions begin at -14.175 eV. This site stands for K2.

A hole in K4's 1s shell, on a 2×2×2 mesh. The settings with the hole are below, and then the last cycles without it and with it.

```
ENCUT = 450
LREAL = Auto
NBANDS = 234
ISMEAR = 0
SIGMA = 0.03
NELECT = 450.0
METAGGA = R2SCAN
ICORELEVEL = 2
CLNT = 2
CLN = 1
CLL = 0
CLZ = 1

       N       E                     dE             d eps       ncg     rms          rms(c)
DAV:   8    -0.123975408055E+04   -0.18759E-03   -0.29558E-03  5000   0.146E-01    0.867E-02
DAV:   9    -0.123975404955E+04    0.31000E-04   -0.23854E-04  3136   0.449E-02
   1 F= -.12397540E+04 E0= -.12397540E+04  d E =-.318078E-34
the core state eigenenergies are
  37-  1s  -3552.6844  2s   -357.2069  2p   -284.1590

       N       E                     dE             d eps       ncg     rms          rms(c)
DAV:  15    -0.125772203294E+04    0.46322E-04   -0.11035E-03  4576   0.104E-01    0.665E-02
DAV:  16    -0.125772206249E+04   -0.29547E-04   -0.55364E-04  3840   0.675E-02
   1 F= -.12577221E+04 E0= -.12577221E+04  d E =-.108641E-29
```

The transitions use 752 bands on a 3×3×3 mesh, and are amplified 500000 times. These are VASP's rows round the strongest, with the energy in eV on its own scale and ε₂ along xx, yy and zz, cut of the off-diagonal columns, which aren't used:

```
   3531.544410032312      0.022365739445      0.033231028499      0.033868133225
   3531.568971677003      0.065429950978      0.043616032321      0.050102871882
   3531.593533321695      0.172087739594      0.079742736477      0.106675857984
   3531.618094966386      0.354490736431      0.116961851410      0.177078726202
   3531.642656611078      0.578141473753      0.132074718834      0.212165318640
   3531.667218255770      0.753941074901      0.138895723239      0.204151522094
   3531.691779900461      0.796287514341      0.157251023862      0.188934131603
   3531.716341545153      0.680972603482      0.164526860207      0.173749329410
   3531.740903189845      0.467273164948      0.135364764351      0.143391536509
   3531.765464834536      0.272855720502      0.094913574271      0.126792746615
   3531.790026479228      0.176846244572      0.085765527299      0.172388956398
   3531.814588123919      0.160062643736      0.111355326077      0.265501470825
   3531.839149768611      0.160748920258      0.137962521578      0.331782007537
```

In the strongest row the mean of xx, yy and zz is 0.381, so before any further broadening σ = 3531.7 eV × (0.381/500000) × 937 Å³/(ħc = 1973.3 eV Å) = 0.128 Mb, as 1 Å² is 100 Mb. The table's scale differs from the bands' by a constant, and on theirs that row is at 7.48 eV.

With the PAW file's arbitrary constant, the hole changes the energy by (-1257.722) − (-1239.754) = -17.968 eV, and the lowest empty level is at 3.607 eV. So on the scale with that constant, which isn't the photon's energy, the transitions begin at -14.362 eV. This site stands for K3, K4.

A hole in Rb1's 1s shell, on a 2×2×2 mesh. The settings with the hole are below, and then the last cycles without it and with it.

```
ENCUT = 450
LREAL = Auto
NBANDS = 234
ISMEAR = 0
SIGMA = 0.03
NELECT = 450.0
METAGGA = R2SCAN
ICORELEVEL = 2
CLNT = 3
CLN = 1
CLL = 0
CLZ = 1

       N       E                     dE             d eps       ncg     rms          rms(c)
DAV:   8    -0.123951301032E+04    0.11396E-03   -0.13923E-03  4256   0.110E-01    0.649E-02
DAV:   9    -0.123951295973E+04    0.50591E-04   -0.19197E-04  2512   0.492E-02
   1 F= -.12395130E+04 E0= -.12395130E+04  d E =-.268628E-15
the core state eigenenergies are
  41-  1s -15107.1786  2s  -2029.2542  2p  -1802.9423  3s   -303.1360  3p   -229.2712
       3d   -106.6921

       N       E                     dE             d eps       ncg     rms          rms(c)
DAV:  25    -0.969837008749E+03   -0.13768E-03   -0.20613E-03  4184   0.117E-01    0.155E+00
DAV:  26    -0.969837049316E+03   -0.40567E-04   -0.51484E-04  3624   0.567E-02
   1 F= -.96983705E+03 E0= -.96983705E+03  d E =-.249186E-26
```

The transitions use 752 bands on a 3×3×3 mesh, and are amplified 9e+06 times. These are VASP's rows round the strongest, with the energy in eV on its own scale and ε₂ along xx, yy and zz, cut of the off-diagonal columns, which aren't used:

```
  15040.563930907931      0.150360182131      0.017362826842      0.214237397411
  15040.588642292420      0.227350891254      0.039608370302      0.315917680772
  15040.613353676910      0.341140945067      0.086628447368      0.407140016703
  15040.638065061401      0.507723158202      0.169451139797      0.508552091575
  15040.662776445890      0.658803406845      0.277139812122      0.614576520529
  15040.687487830381      0.704150604490      0.369811024339      0.686548020189
  15040.712199214871      0.651316309954      0.403963504673      0.709488986520
  15040.736910599360      0.547719785612      0.365454958947      0.654713344548
  15040.761621983851      0.408094696337      0.283219764030      0.490638857051
  15040.786333368342      0.265623943612      0.208874737972      0.286741652416
  15040.811044752831      0.178602744535      0.177773298234      0.148730353377
  15040.835756137321      0.173118036490      0.189820543769      0.093214779896
  15040.860467521812      0.242549180975      0.234280141639      0.081158097642
```

In the strongest row the mean of xx, yy and zz is 0.588, so before any further broadening σ = 15040.7 eV × (0.588/9e+06) × 937 Å³/(ħc = 1973.3 eV Å) = 0.0467 Mb, as 1 Å² is 100 Mb. The table's scale differs from the bands' by a constant, and on theirs that row is at 7.43 eV.

With the PAW file's arbitrary constant, the hole changes the energy by (-969.837) − (-1239.513) = 269.676 eV, and the lowest empty level is at 3.765 eV. So on the scale with that constant, which isn't the photon's energy, the transitions begin at 273.441 eV. This site stands for Rb1.

A hole in Rb2's 1s shell, on a 2×2×2 mesh. The settings with the hole are below, and then the last cycles without it and with it.

```
ENCUT = 450
LREAL = Auto
NBANDS = 234
ISMEAR = 0
SIGMA = 0.03
NELECT = 450.0
METAGGA = R2SCAN
ICORELEVEL = 2
CLNT = 3
CLN = 1
CLL = 0
CLZ = 1

       N       E                     dE             d eps       ncg     rms          rms(c)
DAV:   8    -0.123952773544E+04    0.12352E-03   -0.68908E-04  4368   0.774E-02    0.941E-02
DAV:   9    -0.123952770708E+04    0.28360E-04   -0.55054E-04  3448   0.613E-02
   1 F= -.12395277E+04 E0= -.12395277E+04  d E =-.981093E-15
the core state eigenenergies are
  41-  1s -15106.7915  2s  -2028.8710  2p  -1802.5584  3s   -302.7606  3p   -228.8959
       3d   -106.3169

       N       E                     dE             d eps       ncg     rms          rms(c)
DAV:  26    -0.970304566047E+03   -0.63459E-04   -0.75206E-04  4264   0.714E-02    0.157E+00
DAV:  27    -0.970304568899E+03   -0.28513E-05   -0.19165E-04  2904   0.350E-02
   1 F= -.97030457E+03 E0= -.97030457E+03  d E =-.273278E-12
```

The transitions use 752 bands on a 3×3×3 mesh, and are amplified 9e+06 times. These are VASP's rows round the strongest, with the energy in eV on its own scale and ε₂ along xx, yy and zz, cut of the off-diagonal columns, which aren't used:

```
  15047.365717348566      0.359659700234      0.366938199828      0.294227239109
  15047.390420385071      0.407017696464      0.381278550355      0.319697655278
  15047.415123421575      0.399668615401      0.361053666436      0.305506659454
  15047.439826458080      0.353354833767      0.339853562738      0.284622099098
  15047.464529494584      0.338025556146      0.371958537676      0.308020272534
  15047.489232531088      0.374762307324      0.438666949645      0.337713304236
  15047.513935567593      0.406732692481      0.464341072746      0.313957913105
  15047.538638604097      0.385286445367      0.426413665750      0.261069105114
  15047.563341640602      0.313740554693      0.362132667802      0.217407613753
  15047.588044677106      0.233456996714      0.321570600059      0.179227792960
  15047.612747713611      0.184379487461      0.323424478022      0.147959122608
  15047.637450750115      0.161721503680      0.329504329693      0.134563061736
  15047.662153786619      0.147358954628      0.312810697553      0.143976893674
```

In the strongest row the mean of xx, yy and zz is 0.395, so before any further broadening σ = 15047.5 eV × (0.395/9e+06) × 937 Å³/(ħc = 1973.3 eV Å) = 0.0313 Mb, as 1 Å² is 100 Mb. The table's scale differs from the bands' by a constant, and on theirs that row is at 14.23 eV.

With the PAW file's arbitrary constant, the hole changes the energy by (-970.305) − (-1239.528) = 269.223 eV, and the lowest empty level is at 3.612 eV. So on the scale with that constant, which isn't the photon's energy, the transitions begin at 272.835 eV. This site stands for Rb2.

A hole in Rb3's 1s shell, on a 2×2×2 mesh. The settings with the hole are below, and then the last cycles without it and with it.

```
ENCUT = 450
LREAL = Auto
NBANDS = 234
ISMEAR = 0
SIGMA = 0.03
NELECT = 450.0
METAGGA = R2SCAN
ICORELEVEL = 2
CLNT = 3
CLN = 1
CLL = 0
CLZ = 1

       N       E                     dE             d eps       ncg     rms          rms(c)
DAV:   8    -0.123951509555E+04    0.10367E-03   -0.13799E-03  4232   0.109E-01    0.688E-02
DAV:   9    -0.123951504505E+04    0.50497E-04   -0.17937E-04  2488   0.469E-02
   1 F= -.12395150E+04 E0= -.12395150E+04  d E =-.275632E-13
the core state eigenenergies are
  41-  1s -15107.1636  2s  -2029.2400  2p  -1802.9279  3s   -303.1235  3p   -229.2587
       3d   -106.6796

       N       E                     dE             d eps       ncg     rms          rms(c)
DAV:  27    -0.969864188387E+03    0.64657E-04   -0.41454E-04  3272   0.503E-02    0.139E+00
DAV:  28    -0.969864194202E+03   -0.58150E-05   -0.29389E-04  3112   0.680E-02
   1 F= -.96986419E+03 E0= -.96986419E+03  d E =-.547444E-30
```

The transitions use 752 bands on a 3×3×3 mesh, and are amplified 9e+06 times. These are VASP's rows round the strongest, with the energy in eV on its own scale and ε₂ along xx, yy and zz, cut of the off-diagonal columns, which aren't used:

```
  15040.602029443411      0.062011185230      0.104065861099      0.064836522995
  15040.626740238438      0.141969054012      0.197422639204      0.115205027782
  15040.651451033465      0.294915330225      0.320331603126      0.169528511925
  15040.676161828495      0.514292026484      0.436467061411      0.220938833360
  15040.700872623522      0.771141088789      0.502816033206      0.286711352141
  15040.725583418549      1.004403768912      0.523249408023      0.368849468734
  15040.750294213576      1.093666817218      0.510991353331      0.429231534072
  15040.775005008603      0.988800704793      0.464703642973      0.453010713260
  15040.799715803631      0.803953136495      0.407731006922      0.452589137147
  15040.824426598660      0.644247166693      0.373270380683      0.415811695034
  15040.849137393687      0.506870484358      0.359585609247      0.346176652503
  15040.873848188714      0.375128737194      0.327805697174      0.275745388542
  15040.898558983741      0.263335615373      0.260552145272      0.229516572678
```

In the strongest row the mean of xx, yy and zz is 0.678, so before any further broadening σ = 15040.8 eV × (0.678/9e+06) × 937 Å³/(ħc = 1973.3 eV Å) = 0.0538 Mb, as 1 Å² is 100 Mb. The table's scale differs from the bands' by a constant, and on theirs that row is at 7.46 eV.

With the PAW file's arbitrary constant, the hole changes the energy by (-969.864) − (-1239.515) = 269.651 eV, and the lowest empty level is at 3.759 eV. So on the scale with that constant, which isn't the photon's energy, the transitions begin at 273.410 eV. This site stands for Rb3.

A hole in Rb4's 1s shell, on a 2×2×2 mesh. The settings with the hole are below, and then the last cycles without it and with it.

```
ENCUT = 450
LREAL = Auto
NBANDS = 234
ISMEAR = 0
SIGMA = 0.03
NELECT = 450.0
METAGGA = R2SCAN
ICORELEVEL = 2
CLNT = 3
CLN = 1
CLL = 0
CLZ = 1

       N       E                     dE             d eps       ncg     rms          rms(c)
DAV:   8    -0.123953875345E+04    0.15295E-04   -0.16541E-03  4304   0.114E-01    0.606E-02
DAV:   9    -0.123953869749E+04    0.55958E-04   -0.16609E-04  2568   0.385E-02
   1 F= -.12395387E+04 E0= -.12395387E+04  d E =-.898784E-15
the core state eigenenergies are
  41-  1s -15106.6757  2s  -2028.7596  2p  -1802.4464  3s   -302.6582  3p   -228.7938
       3d   -106.2150

       N       E                     dE             d eps       ncg     rms          rms(c)
DAV:  26    -0.970471622233E+03   -0.14005E-03   -0.95320E-04  3816   0.713E-02    0.127E+00
DAV:  27    -0.970471592923E+03    0.29309E-04   -0.96032E-05  2376   0.288E-02
   1 F= -.97047159E+03 E0= -.97047159E+03  d E =-.542928E-24
```

The transitions use 752 bands on a 3×3×3 mesh, and are amplified 9e+06 times. These are VASP's rows round the strongest, with the energy in eV on its own scale and ε₂ along xx, yy and zz, cut of the off-diagonal columns, which aren't used:

```
  15046.527209766429      0.184084907476      0.298789755591      0.473755089184
  15046.551909204758      0.181472841164      0.330057732928      0.516485345143
  15046.576608643085      0.218919323047      0.309400447339      0.496999585005
  15046.601308081412      0.294999732940      0.266500363806      0.451035826618
  15046.626007519739      0.383043322648      0.239085881679      0.451382396935
  15046.650706958068      0.454795503103      0.254003871549      0.517488629762
  15046.675406396394      0.484592749020      0.306828627416      0.589677882128
  15046.700105834721      0.441454043219      0.342674646793      0.591051088819
  15046.724805273048      0.360909529555      0.331659892378      0.541392121175
  15046.749504711377      0.331837620044      0.309020641458      0.517028239489
  15046.774204149704      0.367896369581      0.291304034766      0.506940849081
  15046.798903588031      0.400929526911      0.261156410143      0.452585588823
  15046.823603026358      0.394997561159      0.241146025464      0.387651144584
```

In the strongest row the mean of xx, yy and zz is 0.46, so before any further broadening σ = 15046.7 eV × (0.46/9e+06) × 937 Å³/(ħc = 1973.3 eV Å) = 0.0365 Mb, as 1 Å² is 100 Mb. The table's scale differs from the bands' by a constant, and on theirs that row is at 13.39 eV.

With the PAW file's arbitrary constant, the hole changes the energy by (-970.472) − (-1239.539) = 269.067 eV, and the lowest empty level is at 3.707 eV. So on the scale with that constant, which isn't the photon's energy, the transitions begin at 272.774 eV. This site stands for Rb4.

### K2Ta4O11, a competing phase

Within 0.02 Å its space group is R-3c, and its cell of 34 atoms has these vectors in Å, which fix x, y and z: a₁ = (-6.2670, 0.0000, 0.0000); a₂ = (3.1335, -5.4274, 0.0000); a₃ = (3.1335, 1.8091, 12.2946). Each atom's number in VASP's tables for this cell (a supercell has its own), its site and its fractional coordinates are:

(This output is printed above, under “NMR shieldings of KRbTa3AuO9, polymorph F1”.)

(This table is printed above, under “NMR shieldings of KRbTa3AuO9, polymorph F1”.)

Its holes are made in a supercell of 102 atoms, in which a hole's images lie at least 10.9 Å away. The electron leaves the cell, whose charge a uniform background cancels.

With this electronic permittivity, from r²SCAN for independent particles, the images' energy is 0.383 eV.

(This output is printed above, under “Core-level photoemission of KRbTa3AuO9, polymorph F1”.)

A hole in O1's 1s shell, on a 2×2×2 mesh. The settings with the hole are below, and then the last cycles without it and with it.

(This output is printed above, under “Core-level photoemission of KRbTa3AuO9, polymorph F1”.)

The transitions use 1088 bands on a 3×3×2 mesh, and are amplified 10000 times. These are VASP's rows round the strongest, with the energy in eV on its own scale and ε₂ along xx, yy and zz, cut of the off-diagonal columns, which aren't used:

```
    524.215871730749      0.604237549708      0.607282926585      0.438738439523
    524.238849238662      0.661856088885      0.572640528903      0.639239487001
    524.261826746576      0.639479482584      0.499477829133      0.946979949028
    524.284804254489      0.640766280706      0.488643828566      1.409555528907
    524.307781762403      0.688661137965      0.570817969315      1.881896012009
    524.330759270316      0.717980877593      0.679787958280      2.160203149739
    524.353736778230      0.695545635683      0.742642255285      2.256586182837
    524.376714286143      0.627817414737      0.749665100122      2.262370991180
    524.399691794057      0.525130777074      0.736540574175      2.117281627908
    524.422669301970      0.418239239240      0.735756087399      1.789294095664
    524.445646809884      0.351550152518      0.739890357136      1.422638933867
    524.468624317797      0.339258156716      0.704144229669      1.139263471408
    524.491601825711      0.351427356814      0.613020782622      0.923510715894
```

In the strongest row the mean of xx, yy and zz is 1.23, so before any further broadening σ = 524.4 eV × (1.23/10000) × 1255 Å³/(ħc = 1973.3 eV Å) = 4.11 Mb, as 1 Å² is 100 Mb. The table's scale differs from the bands' by a constant, and on theirs that row is at 9.65 eV.

With the PAW file's arbitrary constant, the hole changes the energy by (-2068.788) − (-1939.247) = -129.541 eV, and the lowest empty level is at 4.287 eV. So on the scale with that constant, which isn't the photon's energy, the transitions begin at -125.254 eV. This site stands for O1.

A hole in O2's 1s shell, on a 2×2×2 mesh. The settings with the hole are below, and then the last cycles without it and with it.

(This output is printed above, under “Core-level photoemission of KRbTa3AuO9, polymorph F1”.)

The transitions use 1088 bands on a 3×3×2 mesh, and are amplified 10000 times. These are VASP's rows round the strongest, with the energy in eV on its own scale and ε₂ along xx, yy and zz, cut of the off-diagonal columns, which aren't used:

```
    522.492114421395      0.241076796229      0.240266041596      0.227630768306
    522.515082851121      0.122212303911      0.120642758243      0.108502484272
    522.538051280847      0.279230093528      0.277587969129      0.051656016001
    522.561019710573      0.829208851175      0.826976483511      0.062367277994
    522.583988140299      1.719571712873      1.717824828087      0.111196207650
    522.606956570025      2.443719962113      2.444486615985      0.144729551025
    522.629924999751      2.463687606759      2.466797914273      0.124634407566
    522.652893429477      1.845211819361      1.848347653444      0.070465556387
    522.675861859203      1.059107837606      1.060864101183      0.026142190701
    522.698830288929      0.461234377033      0.461876812746      0.006366508537
    522.721798718655      0.146355030664      0.146522195096      0.001044214672
    522.744767148381      0.034097154433      0.034125835985      0.000326537711
    522.767735578107      0.013769833465      0.013766257559      0.001180590796
```

In the strongest row the mean of xx, yy and zz is 1.69, so before any further broadening σ = 522.6 eV × (1.69/10000) × 1255 Å³/(ħc = 1973.3 eV Å) = 5.6 Mb, as 1 Å² is 100 Mb. The table's scale differs from the bands' by a constant, and on theirs that row is at 7.93 eV.

With the PAW file's arbitrary constant, the hole changes the energy by (-2068.249) − (-1939.244) = -129.005 eV, and the lowest empty level is at 4.435 eV. So on the scale with that constant, which isn't the photon's energy, the transitions begin at -124.570 eV. This site stands for O2, O3.

A hole in K1's 1s shell, on a 2×2×2 mesh. The settings with the hole are below, and then the last cycles without it and with it.

```
ENCUT = 450
LREAL = Auto
NBANDS = 389
ISMEAR = 0
SIGMA = 0.03
NELECT = 746.0
METAGGA = R2SCAN
ICORELEVEL = 2
CLNT = 2
CLN = 1
CLL = 0
CLZ = 1

       N       E                     dE             d eps       ncg     rms          rms(c)
DAV:   7    -0.194184620831E+04   -0.18545E-03   -0.18928E-03  6984   0.917E-02    0.767E-02
DAV:   8    -0.194184612947E+04    0.78849E-04   -0.30158E-04  4520   0.553E-02
   1 F= -.19418461E+04 E0= -.19418461E+04  d E =-.839574E-12
the core state eigenenergies are
  67-  1s  -3551.1216  2s   -355.6588  2p   -282.6093

       N       E                     dE             d eps       ncg     rms          rms(c)
DAV:  15    -0.196144618365E+04    0.20384E-03   -0.13044E-03  6624   0.761E-02    0.183E-01
DAV:  16    -0.196144615643E+04    0.27221E-04   -0.15433E-04  4056   0.279E-02
   1 F= -.19614462E+04 E0= -.19614462E+04  d E =-.808082E-30
```

The transitions use 1088 bands on a 3×3×2 mesh, and are amplified 500000 times. These are VASP's rows round the strongest, with the energy in eV on its own scale and ε₂ along xx, yy and zz, cut of the off-diagonal columns, which aren't used:

```
   3533.798237015345      0.179994538877      0.117328293759      0.367563205485
   3533.822705297655      0.233441908069      0.181123726640      0.370725660871
   3533.847173579965      0.248370907443      0.238674525285      0.369440884361
   3533.871641862276      0.313543550345      0.341771135842      0.489149568626
   3533.896110144586      0.494999115757      0.502139145454      0.720958995578
   3533.920578426897      0.699270652334      0.638441260501      0.836501478217
   3533.945046709207      0.794012615678      0.711586059821      0.737356316021
   3533.969514991517      0.742959897912      0.723195270200      0.612435009251
   3533.993983273827      0.574619635078      0.632225191616      0.576879855570
   3534.018451556138      0.385534460721      0.467043265054      0.526305209493
   3534.042919838448      0.316079691600      0.364709350463      0.391822324547
   3534.067388120759      0.409029877602      0.396533504121      0.243965424005
   3534.091856403069      0.535097460576      0.475394848930      0.151699200846
```

In the strongest row the mean of xx, yy and zz is 0.748, so before any further broadening σ = 3533.9 eV × (0.748/500000) × 1255 Å³/(ħc = 1973.3 eV Å) = 0.336 Mb, as 1 Å² is 100 Mb. The table's scale differs from the bands' by a constant, and on theirs that row is at 9.73 eV.

With the PAW file's arbitrary constant, the hole changes the energy by (-1961.446) − (-1941.846) = -19.600 eV, and the lowest empty level is at 4.718 eV. So on the scale with that constant, which isn't the photon's energy, the transitions begin at -14.882 eV. This site stands for K1.

### RbTaO3, a competing phase

Within 0.02 Å its space group is C2/m, and its cell of 20 atoms has these vectors in Å, which fix x, y and z: a₁ = (4.7938, -4.2505, -0.0035); a₂ = (4.7938, 4.2505, -0.0035); a₃ = (-0.7626, 0.0000, 8.0768). Each atom's number in VASP's tables for this cell (a supercell has its own), its site and its fractional coordinates are:

(This output is printed above, under “NMR shieldings of KRbTa3AuO9, polymorph F1”.)

(This table is printed above, under “NMR shieldings of KRbTa3AuO9, polymorph F1”.)

Its holes are made in a supercell of 40 atoms, in which a hole's images lie at least 8.5 Å away. The electron leaves the cell, whose charge a uniform background cancels.

With this electronic permittivity, from r²SCAN for independent particles, the images' energy is 0.619 eV.

(This output is printed above, under “Core-level photoemission of KRbTa3AuO9, polymorph F1”.)

A hole in O1's 1s shell, on a 3×2×2 mesh. The settings with the hole are below, and then the last cycles without it and with it.

(This output is printed above, under “Core-level photoemission of KRbTa3AuO9, polymorph F1”.)

The transitions use 528 bands on a 4×3×3 mesh, and are amplified 10000 times. These are VASP's rows round the strongest, with the energy in eV on its own scale and ε₂ along xx, yy and zz, cut of the off-diagonal columns, which aren't used:

```
    521.921994165193      0.835011584583      1.809871573650      0.829166016552
    521.945172849410      0.912066815752      1.644852719740      0.838586489690
    521.968351533627      0.957314505005      1.786716780445      0.818854951127
    521.991530217843      1.042809545273      2.048393664186      0.807696237608
    522.014708902060      1.313350531810      2.245545213364      0.883849659631
    522.037887586277      1.708980287897      2.325258949386      1.014429321261
    522.061066270493      1.931269868489      2.314435381027      1.058342359641
    522.084244954710      1.813054951847      2.253436324833      0.952160275455
    522.107423638927      1.486608565005      2.143324098231      0.764172342852
    522.130602323144      1.163468052530      1.956395781834      0.591199791606
    522.153781007361      0.965888343469      1.738722491433      0.492005606935
    522.176959691577      0.932561572613      1.607072918948      0.475553666868
    522.200138375794      1.005037517786      1.564401545862      0.502634745446
```

In the strongest row the mean of xx, yy and zz is 1.77, so before any further broadening σ = 522.1 eV × (1.77/10000) × 658 Å³/(ħc = 1973.3 eV Å) = 3.08 Mb, as 1 Å² is 100 Mb. The table's scale differs from the bands' by a constant, and on theirs that row is at 7.36 eV.

With the PAW file's arbitrary constant, the hole changes the energy by (-884.845) − (-756.861) = -127.983 eV, and the lowest empty level is at 2.777 eV. So on the scale with that constant, which isn't the photon's energy, the transitions begin at -125.207 eV. This site stands for O1.

A hole in O2's 1s shell, on a 3×2×2 mesh. The settings with the hole are below, and then the last cycles without it and with it.

(This output is printed above, under “Core-level photoemission of KRbTa3AuO9, polymorph F1”.)

The transitions use 528 bands on a 4×3×3 mesh, and are amplified 10000 times. These are VASP's rows round the strongest, with the energy in eV on its own scale and ε₂ along xx, yy and zz, cut of the off-diagonal columns, which aren't used:

```
    518.061160439053      0.198374416149      0.113620392582      0.428867042575
    518.084362975960      0.113110872022      0.087010113154      0.218277894664
    518.107565512867      0.148035997940      0.202161354916      0.079747927833
    518.130768049774      0.509950109663      0.795253132931      0.036586002343
    518.153970586680      1.454356468769      2.324767117165      0.058255913010
    518.177173123587      2.829648569457      4.614691486833      0.111193424624
    518.200375660494      3.725339885643      6.208151817370      0.153942009275
    518.223578197401      3.332467590357      5.691621654672      0.160407073920
    518.246780734307      2.058238780842      3.638625194329      0.158906152783
    518.269983271214      0.950245857064      1.819608167535      0.197758709663
    518.293185808121      0.441855258344      1.043511497807      0.275062186969
    518.316388345028      0.300824084416      0.925644655170      0.341035442869
    518.339590881934      0.247224019304      0.910295930659      0.348159418435
```

In the strongest row the mean of xx, yy and zz is 3.36, so before any further broadening σ = 518.2 eV × (3.36/10000) × 658 Å³/(ħc = 1973.3 eV Å) = 5.81 Mb, as 1 Å² is 100 Mb. The table's scale differs from the bands' by a constant, and on theirs that row is at 3.50 eV.

With the PAW file's arbitrary constant, the hole changes the energy by (-884.647) − (-756.852) = -127.795 eV, and the lowest empty level is at 2.773 eV. So on the scale with that constant, which isn't the photon's energy, the transitions begin at -125.022 eV. This site stands for O2.

A hole in O3's 1s shell, on a 3×2×2 mesh. The settings with the hole are below, and then the last cycles without it and with it.

(This output is printed above, under “Core-level photoemission of KRbTa3AuO9, polymorph F1”.)

The transitions use 528 bands on a 4×3×3 mesh, and are amplified 10000 times. These are VASP's rows round the strongest, with the energy in eV on its own scale and ε₂ along xx, yy and zz, cut of the off-diagonal columns, which aren't used:

```
    517.567501274353      4.773041448708      0.106081838814      0.299154686590
    517.590810556012      6.080837345242      0.216999126081      0.333379941346
    517.614119837670      7.947794565733      0.578469337452      0.386375051072
    517.637429119329      9.471260234301      1.879592211662      0.433725493241
    517.660738400987      9.106235404612      5.392744609064      0.410453395745
    517.684047682646      6.725525238595     11.229378949239      0.304137927451
    517.707356964304      3.798946259625     15.893138150759      0.173573386581
    517.730666245963      1.664807450542     14.996667622861      0.077040528380
    517.753975527621      0.577152910593      9.371903800959      0.027060043617
    517.777284809280      0.158544859864      3.865963753434      0.007518414660
    517.800594090938      0.033333878470      1.050150927612      0.001593577919
    517.823903372597      0.005074228030      0.187483580857      0.000243762300
    517.847212654255      0.000532877890      0.021962580239      0.000025666470
```

In the strongest row the mean of xx, yy and zz is 6.62, so before any further broadening σ = 517.7 eV × (6.62/10000) × 658 Å³/(ħc = 1973.3 eV Å) = 11.4 Mb, as 1 Å² is 100 Mb. The table's scale differs from the bands' by a constant, and on theirs that row is at 3.00 eV.

With the PAW file's arbitrary constant, the hole changes the energy by (-884.983) − (-756.868) = -128.115 eV, and the lowest empty level is at 2.818 eV. So on the scale with that constant, which isn't the photon's energy, the transitions begin at -125.297 eV. This site stands for O3.

A hole in O4's 1s shell, on a 3×2×2 mesh. The settings with the hole are below, and then the last cycles without it and with it.

(This output is printed above, under “Core-level photoemission of KRbTa3AuO9, polymorph F1”.)

The transitions use 528 bands on a 4×3×3 mesh, and are amplified 10000 times. These are VASP's rows round the strongest, with the energy in eV on its own scale and ε₂ along xx, yy and zz, cut of the off-diagonal columns, which aren't used:

```
    517.861962437744      0.606663038533      0.076939797972      0.407606320976
    517.885139525868      0.443619871554      0.124545190588      0.236991170833
    517.908316613993      0.556735670928      0.405359908367      0.132405300152
    517.931493702117      1.276661943531      1.195089389847      0.155023649540
    517.954670790241      2.543073490302      2.474554950751      0.301993040764
    517.977847878366      3.628266474165      3.574758342924      0.546124572218
    518.001024966490      3.786791285440      3.829455646343      0.884095129174
    518.024202054615      3.101592935933      3.487307931207      1.275506848360
    518.047379142739      2.152401820054      3.139211412109      1.521769734403
    518.070556230864      1.315550801845      2.719522451542      1.403282046411
    518.093733318988      0.699803101845      1.931333245642      0.962739742136
    518.116910407113      0.308894315903      1.003552145358      0.478574823889
    518.140087495237      0.105645302644      0.363088893285      0.168257916519
```

In the strongest row the mean of xx, yy and zz is 2.83, so before any further broadening σ = 518.0 eV × (2.83/10000) × 658 Å³/(ħc = 1973.3 eV Å) = 4.9 Mb, as 1 Å² is 100 Mb. The table's scale differs from the bands' by a constant, and on theirs that row is at 3.30 eV.

With the PAW file's arbitrary constant, the hole changes the energy by (-884.809) − (-756.861) = -127.948 eV, and the lowest empty level is at 2.832 eV. So on the scale with that constant, which isn't the photon's energy, the transitions begin at -125.116 eV. This site stands for O4.

A hole in Rb1's 1s shell, on a 3×2×2 mesh. The settings with the hole are below, and then the last cycles without it and with it.

```
ENCUT = 450
LREAL = Auto
NBANDS = 153
ISMEAR = 0
SIGMA = 0.03
NELECT = 290.0
METAGGA = R2SCAN
ICORELEVEL = 2
CLNT = 2
CLN = 1
CLL = 0
CLZ = 1

       N       E                     dE             d eps       ncg     rms          rms(c)
DAV:   7    -0.759217270386E+03    0.27901E-03   -0.24796E-03  2576   0.151E-01    0.172E-01
DAV:   8    -0.759217256289E+03    0.14097E-04   -0.17430E-04  2032   0.411E-02
   1 F= -.75921726E+03 E0= -.75921726E+03  d E =-.776811E-29
the core state eigenenergies are
  25-  1s -15107.6629  2s  -2029.7436  2p  -1803.4308  3s   -303.6371  3p   -229.7725
       3d   -107.1935

       N       E                     dE             d eps       ncg     rms          rms(c)
DAV:  31    -0.489237326145E+03    0.56528E-04   -0.35177E-04  2416   0.568E-02    0.815E-02
DAV:  32    -0.489237337672E+03   -0.11527E-04   -0.11316E-04  1800   0.380E-02
   1 F= -.48923734E+03 E0= -.48923734E+03  d E =-.246157E-15
```

The transitions use 528 bands on a 4×3×3 mesh, and are amplified 9e+06 times. These are VASP's rows round the strongest, with the energy in eV on its own scale and ε₂ along xx, yy and zz, cut of the off-diagonal columns, which aren't used:

```
  15046.238722411512      0.338411246268      0.210604581664      0.281303146384
  15046.263438485799      0.397738061768      0.181671097598      0.298642649785
  15046.288154560087      0.468452298636      0.153852561274      0.368126889848
  15046.312870634374      0.569412321039      0.180857058275      0.478472734963
  15046.337586708662      0.707956620846      0.249475886284      0.639480400038
  15046.362302782949      0.807199950631      0.294445104556      0.814618025460
  15046.387018857236      0.810232946034      0.287608000462      0.925490364671
  15046.411734931524      0.765478349536      0.278161345135      0.886772041402
  15046.436451005811      0.726340172606      0.308933031823      0.701420917893
  15046.461167080099      0.726088826734      0.359571977570      0.518919351974
  15046.485883154386      0.794308236458      0.377742201019      0.450355650552
  15046.510599228674      0.869995449943      0.326465687025      0.451961297498
  15046.535315302961      0.827452182728      0.231886483534      0.447513086355
```

In the strongest row the mean of xx, yy and zz is 0.674, so before any further broadening σ = 15046.4 eV × (0.674/9e+06) × 658 Å³/(ħc = 1973.3 eV Å) = 0.0376 Mb, as 1 Å² is 100 Mb. The table's scale differs from the bands' by a constant, and on theirs that row is at 13.10 eV.

With the PAW file's arbitrary constant, the hole changes the energy by (-489.237) − (-759.217) = 269.980 eV, and the lowest empty level is at 3.329 eV. So on the scale with that constant, which isn't the photon's energy, the transitions begin at 273.308 eV. This site stands for Rb1.

A hole in Rb2's 1s shell, on a 3×2×2 mesh. The settings with the hole are below, and then the last cycles without it and with it.

```
ENCUT = 450
LREAL = Auto
NBANDS = 153
ISMEAR = 0
SIGMA = 0.03
NELECT = 290.0
METAGGA = R2SCAN
ICORELEVEL = 2
CLNT = 2
CLN = 1
CLL = 0
CLZ = 1

       N       E                     dE             d eps       ncg     rms          rms(c)
DAV:   7    -0.759200919083E+03    0.17499E-03   -0.10009E-03  2632   0.996E-02    0.367E-01
DAV:   8    -0.759200883339E+03    0.35744E-04   -0.15116E-04  2168   0.382E-02
   1 F= -.75920088E+03 E0= -.75920088E+03  d E =-.585577E-19
the core state eigenenergies are
  25-  1s -15108.2945  2s  -2030.3659  2p  -1804.0545  3s   -304.2415  3p   -230.3765
       3d   -107.7971

       N       E                     dE             d eps       ncg     rms          rms(c)
DAV:  30    -0.488509421885E+03    0.11642E-03   -0.26870E-03  2640   0.177E-01    0.934E-01
DAV:  31    -0.488509412876E+03    0.90093E-05   -0.34034E-04  2312   0.600E-02
   1 F= -.48850941E+03 E0= -.48850941E+03  d E =-.417552E-20
```

The transitions use 528 bands on a 4×3×3 mesh, and are amplified 9e+06 times. These are VASP's rows round the strongest, with the energy in eV on its own scale and ε₂ along xx, yy and zz, cut of the off-diagonal columns, which aren't used:

```
  15052.649992408775      0.480562041643      0.285146672672      0.511589693843
  15052.674721085456      0.525237127713      0.303935025028      0.490334026346
  15052.699449762138      0.646553892593      0.290017635093      0.448809916328
  15052.724178438821      0.806390024579      0.313215398376      0.430145189246
  15052.748907115503      0.963795950200      0.393359525326      0.437901878674
  15052.773635792184      1.078591265795      0.471561533045      0.464456187210
  15052.798364468867      1.066147658077      0.486269594581      0.470929218820
  15052.823093145549      0.920529546899      0.432017221608      0.416944932525
  15052.847821822232      0.801025789466      0.360268988481      0.345268277764
  15052.872550498914      0.812371928401      0.332919800163      0.329603037940
  15052.897279175595      0.863556546129      0.355836121427      0.347185805560
  15052.922007852278      0.832039767689      0.365366902423      0.333084194633
  15052.946736528960      0.697033599150      0.317752606997      0.305007727024
```

In the strongest row the mean of xx, yy and zz is 0.674, so before any further broadening σ = 15052.8 eV × (0.674/9e+06) × 658 Å³/(ħc = 1973.3 eV Å) = 0.0376 Mb, as 1 Å² is 100 Mb. The table's scale differs from the bands' by a constant, and on theirs that row is at 19.51 eV.

With the PAW file's arbitrary constant, the hole changes the energy by (-488.509) − (-759.201) = 270.691 eV, and the lowest empty level is at 3.301 eV. So on the scale with that constant, which isn't the photon's energy, the transitions begin at 273.992 eV. This site stands for Rb2.

### Au2O3, a competing phase

Within 0.02 Å its space group is Fdd2, and its cell of 10 atoms has these vectors in Å, which fix x, y and z: a₁ = (0.0000, 0.0000, 3.8462); a₂ = (-5.2657, 0.0000, -1.9231); a₃ = (0.0000, -6.4245, -1.9231). Each atom's number in VASP's tables for this cell (a supercell has its own), its site and its fractional coordinates are:

(This output is printed above, under “NMR shieldings of KRbTa3AuO9, polymorph F1”.)

(This table is printed above, under “NMR shieldings of KRbTa3AuO9, polymorph F1”.)

Its holes are made in a supercell of 50 atoms, in which a hole's images lie at least 8.6 Å away. The electron leaves the cell, whose charge a uniform background cancels.

With this electronic permittivity, from r²SCAN for independent particles, the images' energy is 0.272 eV.

```
  frequency dependent      REAL DIELECTRIC FUNCTION (independent particle, no local field effects) density-density
     E(ev)        X           Y           Z
  ------------------------------------------------
    0.000000   10.248699    8.975969    7.247971
```

Only the diagonal is shown and used.

A hole in O1's 1s shell, on a 3×3×3 mesh. The settings with the hole are below, and then the last cycles without it and with it.

(This output is printed above, under “Core-level photoemission of KRbTa3AuO9, polymorph F1”.)

The transitions use 576 bands on a 3×3×3 mesh, and are amplified 10000 times. These are VASP's rows round the strongest, with the energy in eV on its own scale and ε₂ along xx, yy and zz, cut of the off-diagonal columns, which aren't used:

```
    520.066813007949      0.970582751928      0.186118958636     10.798705326465
    520.087539939853      1.720869114878      0.326930089426      7.696302128608
    520.108266871756      3.591437916657      0.685623531507      4.551769688365
    520.128993803660      6.693724768819      1.284687518914      2.355339442094
    520.149720735563     10.191156135067      1.960012009398      1.277337914025
    520.170447667467     12.606183837872      2.420701657067      0.945672126062
    520.191174599370     12.763177994489      2.439907673383      0.878982021739
    520.211901531274     10.516696354720      1.999017454139      0.766300294205
    520.232628463178      6.893893827598      1.303536519647      0.536844245712
    520.253355395081      3.488478470212      0.657054389790      0.284828640110
    520.274082326985      1.327020267561      0.249609302983      0.111489222019
    520.294809258888      0.374782185497      0.071850516724      0.031841074114
    520.315536190792      0.085676463738      0.020888149441      0.006831486982
```

In the strongest row the mean of xx, yy and zz is 5.36, so before any further broadening σ = 520.2 eV × (5.36/10000) × 651 Å³/(ħc = 1973.3 eV Å) = 9.19 Mb, as 1 Å² is 100 Mb. The table's scale differs from the bands' by a constant, and on theirs that row is at 5.49 eV.

With the PAW file's arbitrary constant, the hole changes the energy by (-1330.587) − (-1198.354) = -132.233 eV, and the lowest empty level is at 5.229 eV. So on the scale with that constant, which isn't the photon's energy, the transitions begin at -127.004 eV. This site stands for O1.

A hole in O2's 1s shell, on a 3×3×3 mesh. The settings with the hole are below, and then the last cycles without it and with it.

(This output is printed above, under “Core-level photoemission of KRbTa3AuO9, polymorph F1”.)

The transitions use 576 bands on a 3×3×3 mesh, and are amplified 10000 times. These are VASP's rows round the strongest, with the energy in eV on its own scale and ε₂ along xx, yy and zz, cut of the off-diagonal columns, which aren't used:

```
    520.303897823540      1.052167399016      1.204985068524      0.373693772994
    520.324779759909      0.832876477290      1.202198024078      0.326727533981
    520.345661696277      0.737378564947      1.671108973551      0.358491151321
    520.366543632646      0.749312142554      2.818541416761      0.539439329253
    520.387425569014      0.851016025790      4.559574285478      0.853691003852
    520.408307505383      0.978580550530      6.150131118655      1.183733616217
    520.429189441752      1.002527684106      6.510528811521      1.391699698954
    520.450071378120      0.879319794716      5.344812631067      1.435195058229
    520.470953314488      0.728986530009      3.507129316995      1.380189047249
    520.491835250857      0.689317211266      2.029270285828      1.336619929559
    520.512717187226      0.789421922965      1.285610676097      1.389490229264
    520.533599123594      0.981727111179      1.117508784667      1.524472664453
    520.554481059963      1.199807285000      1.205224765897      1.623275184721
```

In the strongest row the mean of xx, yy and zz is 2.97, so before any further broadening σ = 520.4 eV × (2.97/10000) × 651 Å³/(ħc = 1973.3 eV Å) = 5.09 Mb, as 1 Å² is 100 Mb. The table's scale differs from the bands' by a constant, and on theirs that row is at 5.73 eV.

With the PAW file's arbitrary constant, the hole changes the energy by (-1329.797) − (-1198.342) = -131.455 eV, and the lowest empty level is at 5.314 eV. So on the scale with that constant, which isn't the photon's energy, the transitions begin at -126.142 eV. This site stands for O2.

### Au, a competing phase

Within 0.02 Å its space group is Fm-3m, and its cell of 1 atom has these vectors in Å, which fix x, y and z: a₁ = (0.0000, 2.0514, 2.0514); a₂ = (2.0514, 0.0000, 2.0514); a₃ = (2.0514, 2.0514, 0.0000). Each atom's number in VASP's tables for this cell (a supercell has its own), its site and its fractional coordinates are:

```
  1 Au1   0.00000 0.00000 0.00000
```

| Site | Atoms in the cell | Neighbours (within 1.2 times either atom's nearest, as they are or scaled by covalent radii, with no atom but hydrogen between; a cation among anions lists only those) |
| --- | --- | --- |
| Au1 | 1 | 12 Au at 2.90 Å |

Its holes are made in a supercell of 27 atoms, in which a hole's images lie at least 8.7 Å away. It has no gap, so the electron stays in the cell, at the Fermi level.

### The spectra

Each is the mean over directions and sites, broadened by a Gaussian of 0.7 eV and a Lorentzian of 0.4 eV. Energies are counted from where the reference's curve first reaches half its greatest height. Two crystals' maxima need not be the same features. So the reference's whole curve is moved, in steps of 0.01 eV up to 4 either way, and scaled, until it fits the other best by least squares, leaving out the last 4 eV. The misfit is the root mean square of what is left, as a share of the curve's own, and the shift is given only where that is under 15%. Transitions are kept up to 20 eV above the lowest empty level, or until bands run out, so an edge with weak low states ends soon after its main peak. A charged cell's images would raise a tightly bound final state by their energy and lower a free one by as much, so they aren't corrected for. The error bar is the largest of the difference between two crystals' image energies, the fit's own uncertainty, taken as half the range of shifts whose misfit is within a tenth of the best, and the spectra's step of 0.05 eV. Ta's edge in KRbTa3AuO9 wasn't calculated. Au's edge in KRbTa3AuO9 wasn't calculated. In F1-1 these sites' edges stand in for their element's other sites: O2, O7, O8, O10, O11, O12, O13 and O14 (of 18 sites). In F1-8 these sites' edges stand in for their element's other sites: O1, O7, O8, O10, O11, O12, O35 and O36 (of 36 sites); K1, K2 and K4 (of 4 sites).

#### O

The curves' zero, the half height of K2Ta4O11's, lies at -125.01 eV on the scale with the file's constant. The cross-sections are in Mb per atom.

| Energy (eV) | KRbTa3AuO9 (F1) | K2Ta4O11 | RbTaO3 | Au2O3 |
| --- | --- | --- | --- | --- |
| -5.00 | 0.0027 | 0.00191 | 0.00263 | 0.0107 |
| -4.75 | 0.00335 | 0.00235 | 0.00314 | 0.0123 |
| -4.50 | 0.00396 | 0.0029 | 0.00392 | 0.0143 |
| -4.25 | 0.00473 | 0.00344 | 0.00467 | 0.0169 |
| -4.00 | 0.00578 | 0.00407 | 0.00542 | 0.0203 |
| -3.75 | 0.00681 | 0.00477 | 0.00624 | 0.025 |
| -3.50 | 0.00793 | 0.00556 | 0.00721 | 0.0319 |
| -3.25 | 0.00923 | 0.00654 | 0.00834 | 0.0427 |
| -3.00 | 0.0108 | 0.00768 | 0.00974 | 0.0612 |
| -2.75 | 0.0128 | 0.00907 | 0.0115 | 0.0991 |
| -2.50 | 0.0154 | 0.0107 | 0.0138 | 0.186 |
| -2.25 | 0.0188 | 0.0133 | 0.0169 | 0.355 |
| -2.00 | 0.0236 | 0.0168 | 0.0211 | 0.563 |
| -1.75 | 0.0306 | 0.0213 | 0.0271 | 0.677 |
| -1.50 | 0.0424 | 0.028 | 0.0366 | 0.679 |
| -1.25 | 0.065 | 0.0394 | 0.0531 | 0.742 |
| -1.00 | 0.114 | 0.0622 | 0.0874 | 0.946 |
| -0.75 | 0.213 | 0.114 | 0.164 | 1.14 |
| -0.50 | 0.367 | 0.219 | 0.31 | 1.16 |
| -0.25 | 0.529 | 0.374 | 0.504 | 1.02 |
| +0.00 | 0.635 | 0.514 | 0.666 | 0.82 |
| +0.25 | 0.683 | 0.577 | 0.749 | 0.638 |
| +0.50 | 0.719 | 0.574 | 0.761 | 0.492 |
| +0.75 | 0.74 | 0.546 | 0.72 | 0.37 |
| +1.00 | 0.713 | 0.52 | 0.665 | 0.264 |
| +1.25 | 0.668 | 0.503 | 0.628 | 0.185 |
| +1.50 | 0.659 | 0.48 | 0.58 | 0.145 |
| +1.75 | 0.662 | 0.451 | 0.493 | 0.139 |
| +2.00 | 0.617 | 0.426 | 0.401 | 0.155 |
| +2.25 | 0.527 | 0.409 | 0.343 | 0.186 |
| +2.50 | 0.448 | 0.396 | 0.32 | 0.232 |
| +2.75 | 0.413 | 0.387 | 0.329 | 0.297 |
| +3.00 | 0.413 | 0.397 | 0.367 | 0.375 |
| +3.25 | 0.426 | 0.466 | 0.43 | 0.461 |
| +3.50 | 0.443 | 0.597 | 0.508 | 0.555 |
| +3.75 | 0.48 | 0.703 | 0.6 | 0.666 |
| +4.00 | 0.545 | 0.695 | 0.71 | 0.789 |
| +4.25 | 0.627 | 0.627 | 0.821 | 0.893 |
| +4.50 | 0.714 | 0.619 | 0.905 | 0.966 |
| +4.75 | 0.795 | 0.72 | 0.946 | 1.03 |
| +5.00 | 0.853 | 0.875 | 0.945 | 1.07 |
| +5.25 | 0.883 | 0.982 | 0.92 | 1.06 |
| +5.50 | 0.889 | 1.01 | 0.891 | 0.974 |
| +5.75 | 0.878 | 0.985 | 0.869 | 0.846 |
| +6.00 | 0.856 | 0.947 | 0.848 | 0.701 |
| +6.25 | 0.826 | 0.901 | 0.816 | 0.564 |
| +6.50 | 0.788 | 0.843 | 0.769 | 0.456 |
| +6.75 | 0.75 | 0.771 | 0.724 | 0.383 |
| +7.00 | 0.72 | 0.702 | 0.704 | 0.336 |
| +7.25 | 0.696 | 0.651 | 0.708 | 0.307 |
| +7.50 | 0.667 | 0.607 | 0.71 | 0.284 |
| +7.75 | 0.627 | 0.556 | 0.689 | 0.262 |
| +8.00 | 0.583 | 0.519 | 0.646 | 0.248 |
| +8.25 | 0.548 | 0.516 | 0.597 | 0.247 |
| +8.50 | 0.525 | 0.531 | 0.555 | 0.259 |
| +8.75 | 0.515 | 0.535 | 0.519 | 0.283 |
| +9.00 | 0.516 | 0.535 | 0.496 | 0.317 |
| +9.25 | 0.524 | 0.555 | 0.49 | 0.353 |
| +9.50 | 0.534 | 0.58 | 0.5 | 0.386 |
| +9.75 | 0.547 | 0.578 | 0.525 | 0.408 |
| +10.00 | 0.563 | 0.556 | 0.562 | 0.416 |
| +10.25 | 0.585 | 0.55 | 0.599 | 0.423 |
| +10.50 | 0.607 | 0.566 | 0.629 | 0.444 |
| +10.75 | 0.623 | 0.595 | 0.646 | 0.473 |
| +11.00 | 0.627 | 0.639 | 0.646 | 0.493 |
| +11.25 | 0.622 | 0.706 | 0.628 | 0.504 |
| +11.50 | 0.61 | 0.8 | 0.602 | 0.522 |
| +11.75 | 0.593 | 0.9 | 0.573 | 0.545 |
| +12.00 | 0.574 | 0.963 | 0.549 | 0.558 |
| +12.25 | 0.556 | 0.949 | 0.533 | 0.562 |
| +12.50 | 0.54 | 0.851 | 0.52 | 0.566 |
| +12.75 | 0.522 | 0.718 | 0.5 | 0.567 |
| +13.00 | 0.497 | 0.607 | 0.473 | 0.553 |
| +13.25 | 0.469 | 0.541 | 0.44 | 0.522 |
| +13.50 | 0.443 | 0.513 | 0.409 | 0.49 |
| +13.75 | 0.422 | 0.502 | 0.384 | 0.475 |
| +14.00 | 0.407 | 0.489 | 0.365 | 0.472 |
| +14.25 | 0.398 | 0.461 | 0.355 | 0.472 |
| +14.50 | 0.39 | 0.423 | 0.353 | 0.481 |
| +14.75 | 0.381 | 0.389 | 0.354 | 0.505 |
| +15.00 | 0.369 | 0.367 | 0.353 | 0.538 |
| +15.25 | 0.359 | 0.364 | 0.348 | 0.567 |
| +15.50 | 0.352 | 0.374 | 0.343 | 0.584 |
| +15.75 | 0.348 | 0.388 | 0.337 | 0.58 |
| +16.00 | 0.345 | 0.395 | 0.332 | 0.559 |
| +16.25 | 0.343 | 0.386 | 0.329 | 0.539 |
| +16.50 | 0.341 | 0.362 | 0.332 | 0.527 |
| +16.75 | 0.342 | 0.333 | 0.342 | 0.513 |
| +17.00 | 0.345 | 0.309 | 0.353 |  |
| +17.25 | 0.348 | 0.292 | 0.359 |  |
| +17.50 | 0.351 | 0.282 | 0.36 |  |
| +17.75 | 0.353 | 0.273 | 0.367 |  |
| +18.00 | 0.355 | 0.264 | 0.384 |  |
| +18.25 | 0.358 | 0.255 | 0.402 |  |
| +18.50 |  | 0.249 | 0.409 |  |

#### K

The curves' zero, the half height of K2Ta4O11's, lies at -10.38 eV on the scale with the file's constant. The cross-sections are in Mb per atom.

| Energy (eV) | KRbTa3AuO9 (F1) | K2Ta4O11 |
| --- | --- | --- |
| -7.50 | 0.000143 | 0 |
| -7.25 | 0.000169 | 0 |
| -7.00 | 0.000202 | 0 |
| -6.75 | 0.000238 | 0.000127 |
| -6.50 | 0.000282 | 0.000149 |
| -6.25 | 0.000334 | 0.000179 |
| -6.00 | 0.000406 | 0.000226 |
| -5.75 | 0.000511 | 0.000298 |
| -5.50 | 0.000634 | 0.000408 |
| -5.25 | 0.000788 | 0.000631 |
| -5.00 | 0.000998 | 0.000958 |
| -4.75 | 0.0013 | 0.00146 |
| -4.50 | 0.00178 | 0.00217 |
| -4.25 | 0.00264 | 0.003 |
| -4.00 | 0.00408 | 0.00398 |
| -3.75 | 0.00622 | 0.00521 |
| -3.50 | 0.00936 | 0.00663 |
| -3.25 | 0.0143 | 0.00812 |
| -3.00 | 0.0211 | 0.00986 |
| -2.75 | 0.0282 | 0.012 |
| -2.50 | 0.0326 | 0.0139 |
| -2.25 | 0.0329 | 0.0146 |
| -2.00 | 0.0305 | 0.0147 |
| -1.75 | 0.0282 | 0.0152 |
| -1.50 | 0.027 | 0.0157 |
| -1.25 | 0.0272 | 0.0158 |
| -1.00 | 0.0286 | 0.0163 |
| -0.75 | 0.032 | 0.0193 |
| -0.50 | 0.0384 | 0.027 |
| -0.25 | 0.0484 | 0.0412 |
| +0.00 | 0.0593 | 0.0628 |
| +0.25 | 0.0669 | 0.0899 |
| +0.50 | 0.0697 | 0.113 |
| +0.75 | 0.0696 | 0.12 |
| +1.00 | 0.0674 | 0.112 |
| +1.25 | 0.0645 | 0.103 |
| +1.50 | 0.0627 | 0.0986 |
| +1.75 | 0.0623 | 0.0966 |
| +2.00 | 0.0615 | 0.093 |
| +2.25 | 0.0602 | 0.0846 |
| +2.50 | 0.0597 | 0.0727 |
| +2.75 | 0.061 | 0.0624 |
| +3.00 | 0.0639 | 0.0574 |
| +3.25 | 0.0678 | 0.058 |
| +3.50 | 0.0723 | 0.0628 |
| +3.75 | 0.0776 | 0.0682 |
| +4.00 | 0.0835 | 0.0684 |
| +4.25 | 0.0891 | 0.0629 |
| +4.50 | 0.0936 | 0.0579 |
| +4.75 | 0.0968 | 0.0589 |
| +5.00 | 0.0979 | 0.0649 |
| +5.25 | 0.0968 | 0.0703 |
| +5.50 | 0.094 | 0.0718 |
| +5.75 | 0.0904 | 0.0704 |
| +6.00 | 0.0876 | 0.0683 |
| +6.25 | 0.0869 | 0.0677 |
| +6.50 | 0.088 | 0.0716 |
| +6.75 | 0.0891 | 0.0793 |
| +7.00 | 0.0895 | 0.0865 |
| +7.25 | 0.0891 | 0.0905 |
| +7.50 | 0.0869 | 0.094 |
| +7.75 | 0.083 | 0.1 |
| +8.00 | 0.0792 | 0.107 |
| +8.25 | 0.0768 | 0.11 |
| +8.50 | 0.0756 | 0.109 |
| +8.75 | 0.0738 | 0.106 |
| +9.00 | 0.0709 | 0.105 |
| +9.25 | 0.0676 | 0.102 |
| +9.50 | 0.0647 | 0.096 |
| +9.75 | 0.0629 | 0.0905 |
| +10.00 | 0.062 | 0.0864 |
| +10.25 | 0.0617 | 0.0827 |
| +10.50 | 0.0618 | 0.08 |
| +10.75 | 0.0626 | 0.0786 |
| +11.00 | 0.0636 | 0.077 |
| +11.25 | 0.0631 | 0.0749 |
| +11.50 | 0.0612 | 0.0729 |
| +11.75 | 0.059 | 0.0704 |
| +12.00 | 0.0579 | 0.0677 |
| +12.25 | 0.0575 | 0.0649 |
| +12.50 | 0.0571 | 0.0614 |
| +12.75 | 0.0566 | 0.0567 |
| +13.00 | 0.0564 | 0.0518 |
| +13.25 | 0.0565 | 0.0478 |
| +13.50 | 0.0566 | 0.0442 |
| +13.75 | 0.0572 | 0.041 |
| +14.00 | 0.0577 | 0.0386 |
| +14.25 | 0.0573 | 0.0366 |
| +14.50 | 0.0558 |  |
| +14.75 | 0.0538 |  |

#### Rb

The curves' zero, the half height of RbTaO3's, lies at 276.89 eV on the scale with the file's constant. The cross-sections are in Mb per atom.

| Energy (eV) | KRbTa3AuO9 (F1) | RbTaO3 |
| --- | --- | --- |
| -7.10 | 0.0000327 | 0.0000415 |
| -6.85 | 0.0000415 | 0.0000499 |
| -6.60 | 0.0000512 | 0.0000606 |
| -6.35 | 0.0000621 | 0.0000724 |
| -6.10 | 0.0000758 | 0.0000849 |
| -5.85 | 0.0000924 | 0.000101 |
| -5.60 | 0.000117 | 0.000123 |
| -5.35 | 0.000146 | 0.000153 |
| -5.10 | 0.000183 | 0.000191 |
| -4.85 | 0.000233 | 0.000236 |
| -4.60 | 0.000308 | 0.000298 |
| -4.35 | 0.000432 | 0.000383 |
| -4.10 | 0.000631 | 0.00052 |
| -3.85 | 0.000916 | 0.000765 |
| -3.60 | 0.0013 | 0.00125 |
| -3.35 | 0.00188 | 0.00222 |
| -3.10 | 0.00276 | 0.00383 |
| -2.85 | 0.00389 | 0.00564 |
| -2.60 | 0.00497 | 0.00671 |
| -2.35 | 0.00568 | 0.00702 |
| -2.10 | 0.00613 | 0.0075 |
| -1.85 | 0.00658 | 0.0083 |
| -1.60 | 0.0072 | 0.00863 |
| -1.35 | 0.00803 | 0.00837 |
| -1.10 | 0.00894 | 0.00828 |
| -0.85 | 0.00972 | 0.00859 |
| -0.60 | 0.0105 | 0.00892 |
| -0.35 | 0.0118 | 0.00949 |
| -0.10 | 0.0139 | 0.0111 |
| +0.15 | 0.0162 | 0.0137 |
| +0.40 | 0.0177 | 0.0164 |
| +0.65 | 0.0184 | 0.0181 |
| +0.90 | 0.0183 | 0.0185 |
| +1.15 | 0.0177 | 0.0181 |
| +1.40 | 0.0168 | 0.0176 |
| +1.65 | 0.0163 | 0.017 |
| +1.90 | 0.0159 | 0.0161 |
| +2.15 | 0.0153 | 0.0147 |
| +2.40 | 0.0145 | 0.0131 |
| +2.65 | 0.0138 | 0.0119 |
| +2.90 | 0.0135 | 0.0115 |
| +3.15 | 0.0137 | 0.0118 |
| +3.40 | 0.0142 | 0.0124 |
| +3.65 | 0.0149 | 0.0133 |
| +3.90 | 0.0155 | 0.0142 |
| +4.15 | 0.016 | 0.0149 |
| +4.40 | 0.0164 | 0.0152 |
| +4.65 | 0.017 | 0.0156 |
| +4.90 | 0.0179 | 0.0165 |
| +5.15 | 0.0189 | 0.0179 |
| +5.40 | 0.0197 | 0.0194 |
| +5.65 | 0.0202 | 0.0207 |
| +5.90 | 0.0205 | 0.0219 |
| +6.15 | 0.0206 | 0.023 |
| +6.40 | 0.0204 | 0.0232 |
| +6.65 | 0.0198 | 0.0222 |
| +6.90 | 0.019 | 0.0203 |
| +7.15 | 0.0184 | 0.0187 |
| +7.40 | 0.0182 | 0.0179 |
| +7.65 | 0.0181 | 0.0178 |
| +7.90 | 0.018 | 0.0179 |
| +8.15 | 0.0178 | 0.0181 |
| +8.40 | 0.0174 | 0.0186 |
| +8.65 | 0.0171 | 0.0192 |
| +8.90 | 0.0167 | 0.0193 |
| +9.15 | 0.0164 | 0.0193 |
| +9.40 | 0.0161 | 0.019 |
| +9.65 | 0.0156 | 0.0188 |
| +9.90 | 0.0153 | 0.0183 |
| +10.15 | 0.0152 | 0.0175 |
| +10.40 | 0.0153 | 0.0165 |
| +10.65 | 0.0156 | 0.0155 |
| +10.90 | 0.0158 | 0.0146 |
| +11.15 | 0.016 | 0.0142 |
| +11.40 | 0.0161 | 0.0142 |
| +11.65 | 0.0162 | 0.0143 |
| +11.90 | 0.0162 | 0.0145 |
| +12.15 | 0.0162 | 0.0147 |
| +12.40 | 0.0161 | 0.015 |
| +12.65 | 0.0159 | 0.0155 |
| +12.90 | 0.0154 | 0.0161 |
| +13.15 | 0.0149 | 0.0165 |
| +13.40 | 0.0145 | 0.0162 |
| +13.65 | 0.0143 | 0.0154 |
| +13.90 | 0.0141 | 0.0148 |
| +14.15 | 0.0139 | 0.0145 |
| +14.40 | 0.0137 | 0.0143 |
| +14.65 | 0.0136 | 0.014 |
| +14.90 |  | 0.0135 |
| +15.15 |  | 0.0129 |

| Element | Phase | Fitted shift (eV) | The fit's uncertainty (eV) | Difference of image energies (eV) |
| --- | --- | --- | --- | --- |
| Rb | KRbTa3AuO9 (F1) | -0.19 | 0.21 | 0.14 |

| Element | Phase | Reference | Up to five most prominent maxima, in eV (height in Mb) | Misfit to the reference (%) | Shift that aligns them (eV) |
| --- | --- | --- | --- | --- | --- |
| O | KRbTa3AuO9 (F1) | K2Ta4O11 | +0.8 (0.74), +5.4 (0.889), +11.0 (0.627) | 20.8 | shapes differ |
| O | K2Ta4O11 | K2Ta4O11 | +0.3 (0.581), +3.8 (0.714), +5.4 (1.01), +9.6 (0.583), +12.1 (0.969) | the reference |  |
| O | RbTaO3 | K2Ta4O11 | +0.4 (0.764), +4.8 (0.95), +10.8 (0.648) | 21.3 | shapes differ |
| O | Au2O3 | K2Ta4O11 | -0.6 (1.18), +5.1 (1.07), +12.6 (0.568), +15.6 (0.585) | 43.3 | shapes differ |
| K | KRbTa3AuO9 (F1) | K2Ta4O11 | -2.3 (0.0332), +0.6 (0.0699), +5.0 (0.0979) | 29.2 | shapes differ |
| K | K2Ta4O11 | K2Ta4O11 | +0.7 (0.12), +3.9 (0.0691), +5.4 (0.0718), +8.2 (0.11) | the reference |  |
| Rb | KRbTa3AuO9 (F1) | RbTaO3 | +0.8 (0.0185), +6.1 (0.0206), +12.0 (0.0162) | 9.6 | -0.19 ± 0.21 |
| Rb | RbTaO3 | RbTaO3 | +0.9 (0.0185), +6.3 (0.0233), +8.9 (0.0193), +13.1 (0.0165) | the reference |  |

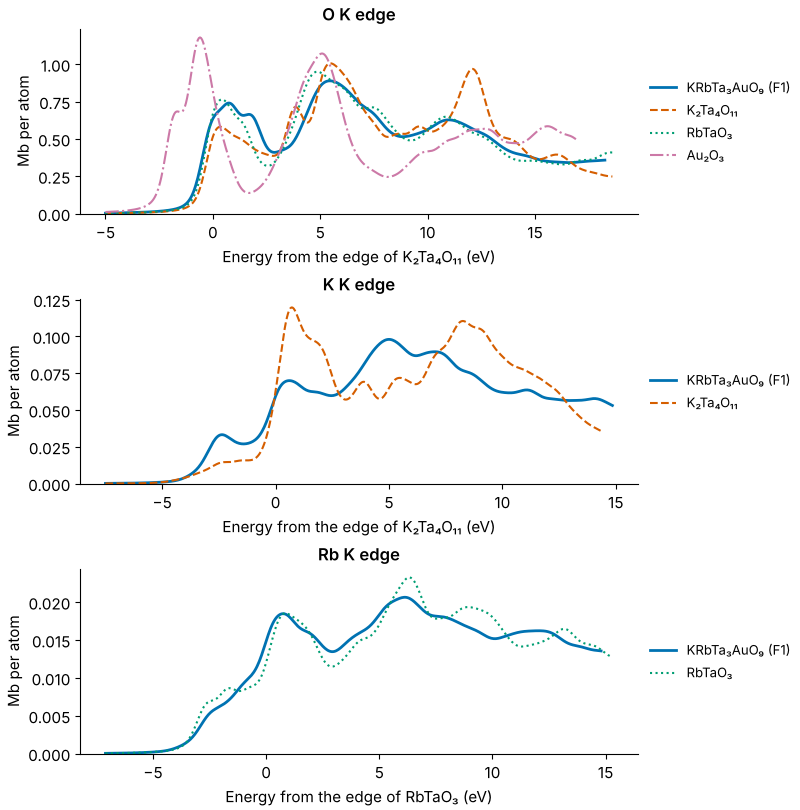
The K edges of a powder of KRbTa3AuO9 (F1) and of its competing phases, with a whole core hole, in r²SCAN. Lines are broadened by a Gaussian of 0.7 eV and a Lorentzian of 0.4 eV. The hole's lifetime isn't included, and would blur a heavy element's edge much more.

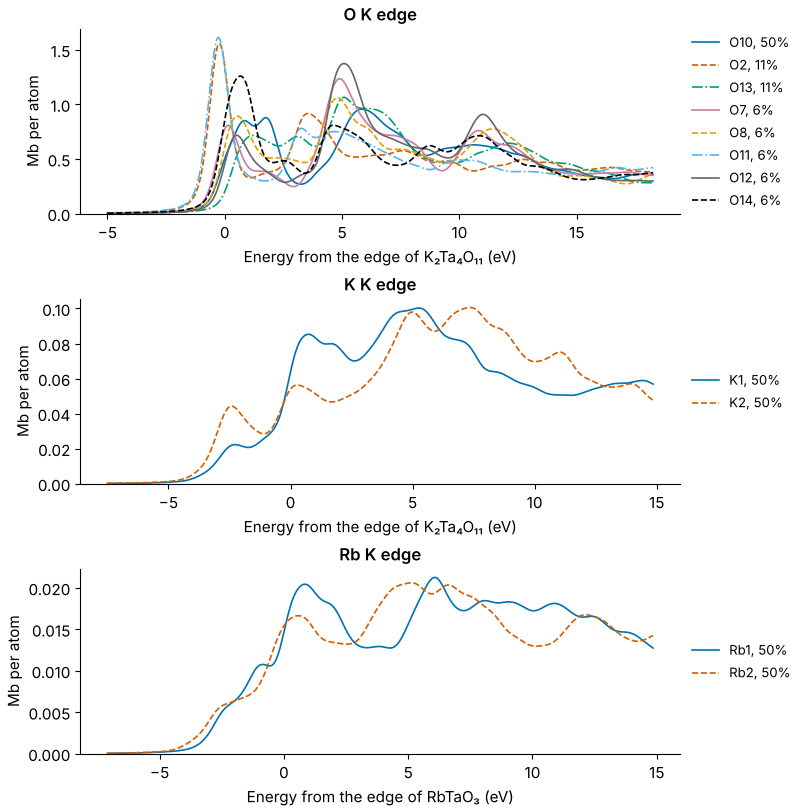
The K edges of single sites of KRbTa3AuO9 (F1-1), each with the share of the element's atoms that it stands for.

### Wall times

Each is the whole time from the start to the converged result. Like runs can differ several times over from one machine to another.

```
VASP, r²SCAN, ground state, a hole in O2's 1s and its K edge, KRbTa3AuO9 (F1-1), 60 atoms, 450 eV, 2×2×2 k-points, then 752 bands on 3×3×3: 23.3 min on 16 virtual CPU cores (AMD EPYC)
VASP, r²SCAN, ground state, a hole in O7's 1s and its K edge, KRbTa3AuO9 (F1-1), 60 atoms, 450 eV, 2×2×2 k-points, then 752 bands on 3×3×3: 17.0 min on 16 virtual CPU cores (AMD EPYC)
VASP, r²SCAN, ground state, a hole in O8's 1s and its K edge, KRbTa3AuO9 (F1-1), 60 atoms, 450 eV, 2×2×2 k-points, then 752 bands on 3×3×3: 19.6 min on 16 virtual CPU cores (AMD EPYC)
VASP, r²SCAN, ground state, a hole in O10's 1s and its K edge, KRbTa3AuO9 (F1-1), 60 atoms, 450 eV, 2×2×2 k-points, then 752 bands on 3×3×3: 13.3 min on 16 virtual CPU cores (AMD EPYC)
VASP, r²SCAN, ground state, a hole in O11's 1s and its K edge, KRbTa3AuO9 (F1-1), 60 atoms, 450 eV, 2×2×2 k-points, then 752 bands on 3×3×3: 23.2 min on 16 virtual CPU cores (AMD EPYC)
VASP, r²SCAN, ground state, a hole in O12's 1s and its K edge, KRbTa3AuO9 (F1-1), 60 atoms, 450 eV, 2×2×2 k-points, then 752 bands on 3×3×3: 16.3 min on 16 virtual CPU cores (Intel(R) Xeon(R) Processor)
VASP, r²SCAN, ground state, a hole in O13's 1s and its K edge, KRbTa3AuO9 (F1-1), 60 atoms, 450 eV, 2×2×2 k-points, then 752 bands on 3×3×3: 14.9 min on 16 virtual CPU cores (AMD EPYC)
VASP, r²SCAN, ground state, a hole in O14's 1s and its K edge, KRbTa3AuO9 (F1-1), 60 atoms, 450 eV, 2×2×2 k-points, then 752 bands on 3×3×3: 18.7 min on 16 virtual CPU cores (Intel(R) Xeon(R) Processor)
VASP, r²SCAN, ground state, a hole in K1's 1s and its K edge, KRbTa3AuO9 (F1-1), 60 atoms, 450 eV, 2×2×2 k-points, then 752 bands on 3×3×3: 24.4 min on 16 virtual CPU cores (AMD EPYC)
VASP, r²SCAN, ground state, a hole in K2's 1s and its K edge, KRbTa3AuO9 (F1-1), 60 atoms, 450 eV, 2×2×2 k-points, then 752 bands on 3×3×3: 19.0 min on 16 virtual CPU cores (AMD EPYC)
VASP, r²SCAN, ground state, a hole in Rb1's 1s and its K edge, KRbTa3AuO9 (F1-1), 60 atoms, 450 eV, 2×2×2 k-points, then 752 bands on 3×3×3: 22.1 min on 16 virtual CPU cores (AMD EPYC)
VASP, r²SCAN, ground state, a hole in Rb2's 1s and its K edge, KRbTa3AuO9 (F1-1), 60 atoms, 450 eV, 2×2×2 k-points, then 752 bands on 3×3×3: 35.8 min on 16 virtual CPU cores (AMD EPYC)
VASP, r²SCAN, ground state, a hole in O1's 1s and its K edge, KRbTa3AuO9 (F1-8), 60 atoms, 450 eV, 2×2×2 k-points, then 752 bands on 3×3×3: 24.2 min on 16 virtual CPU cores (AMD EPYC)
VASP, r²SCAN, ground state, a hole in O7's 1s and its K edge, KRbTa3AuO9 (F1-8), 60 atoms, 450 eV, 2×2×2 k-points, then 752 bands on 3×3×3: 22.8 min on 16 virtual CPU cores (AMD EPYC)
VASP, r²SCAN, ground state, a hole in O8's 1s and its K edge, KRbTa3AuO9 (F1-8), 60 atoms, 450 eV, 2×2×2 k-points, then 752 bands on 3×3×3: 23.0 min on 16 virtual CPU cores (AMD EPYC)
VASP, r²SCAN, ground state, a hole in O10's 1s and its K edge, KRbTa3AuO9 (F1-8), 60 atoms, 450 eV, 2×2×2 k-points, then 752 bands on 3×3×3: 24.4 min on 16 virtual CPU cores (Intel(R) Xeon(R) Processor)
VASP, r²SCAN, ground state, a hole in O11's 1s and its K edge, KRbTa3AuO9 (F1-8), 60 atoms, 450 eV, 2×2×2 k-points, then 752 bands on 3×3×3: 25.9 min on 16 virtual CPU cores (AMD EPYC)
VASP, r²SCAN, ground state, a hole in O12's 1s and its K edge, KRbTa3AuO9 (F1-8), 60 atoms, 450 eV, 2×2×2 k-points, then 752 bands on 3×3×3: 24.5 min on 16 virtual CPU cores (Intel(R) Xeon(R) Processor @ 2.80GHz)
VASP, r²SCAN, ground state, a hole in O35's 1s and its K edge, KRbTa3AuO9 (F1-8), 60 atoms, 450 eV, 2×2×2 k-points, then 752 bands on 3×3×3: 15.0 min on 16 virtual CPU cores (Intel(R) Xeon(R) Processor)
VASP, r²SCAN, ground state, a hole in O36's 1s and its K edge, KRbTa3AuO9 (F1-8), 60 atoms, 450 eV, 2×2×2 k-points, then 752 bands on 3×3×3: 14.9 min on 16 virtual CPU cores (Intel(R) Xeon(R) Processor)
VASP, r²SCAN, ground state, a hole in K1's 1s and its K edge, KRbTa3AuO9 (F1-8), 60 atoms, 450 eV, 2×2×2 k-points, then 752 bands on 3×3×3: 14.6 min on 16 virtual CPU cores (AMD EPYC)
VASP, r²SCAN, ground state, a hole in K2's 1s and its K edge, KRbTa3AuO9 (F1-8), 60 atoms, 450 eV, 2×2×2 k-points, then 752 bands on 3×3×3: 25.9 min on 16 virtual CPU cores (AMD EPYC)
VASP, r²SCAN, ground state, a hole in K4's 1s and its K edge, KRbTa3AuO9 (F1-8), 60 atoms, 450 eV, 2×2×2 k-points, then 752 bands on 3×3×3: 19.3 min on 16 virtual CPU cores (Intel(R) Xeon(R) Processor)
VASP, r²SCAN, ground state, a hole in Rb1's 1s and its K edge, KRbTa3AuO9 (F1-8), 60 atoms, 450 eV, 2×2×2 k-points, then 752 bands on 3×3×3: 30.3 min on 16 virtual CPU cores (Intel(R) Xeon(R) Processor @ 2.80GHz)
VASP, r²SCAN, ground state, a hole in Rb2's 1s and its K edge, KRbTa3AuO9 (F1-8), 60 atoms, 450 eV, 2×2×2 k-points, then 752 bands on 3×3×3: 40.6 min on 16 virtual CPU cores (AMD EPYC)
VASP, r²SCAN, ground state, a hole in Rb3's 1s and its K edge, KRbTa3AuO9 (F1-8), 60 atoms, 450 eV, 2×2×2 k-points, then 752 bands on 3×3×3: 18.0 min on 16 virtual CPU cores (AMD EPYC)
VASP, r²SCAN, ground state, a hole in Rb4's 1s and its K edge, KRbTa3AuO9 (F1-8), 60 atoms, 450 eV, 2×2×2 k-points, then 752 bands on 3×3×3: 27.1 min on 16 virtual CPU cores (AMD EPYC)
VASP, r²SCAN, ground state, a hole in O1's 1s and its K edge, K2Ta4O11, 102 atoms, 450 eV, 2×2×2 k-points, then 1088 bands on 3×3×2: 46.6 min on 16 virtual CPU cores (AMD EPYC)
VASP, r²SCAN, ground state, a hole in O2's 1s and its K edge, K2Ta4O11, 102 atoms, 450 eV, 2×2×2 k-points, then 1088 bands on 3×3×2: 55.2 min on 16 virtual CPU cores (AMD EPYC)
VASP, r²SCAN, ground state, a hole in K1's 1s and its K edge, K2Ta4O11, 102 atoms, 450 eV, 2×2×2 k-points, then 1088 bands on 3×3×2: 53.4 min on 16 virtual CPU cores (AMD EPYC)
VASP, r²SCAN, ground state, a hole in O1's 1s and its K edge, RbTaO3, 40 atoms, 450 eV, 3×2×2 k-points, then 528 bands on 4×3×3: 12.3 min on 16 virtual CPU cores (AMD EPYC)
VASP, r²SCAN, ground state, a hole in O2's 1s and its K edge, RbTaO3, 40 atoms, 450 eV, 3×2×2 k-points, then 528 bands on 4×3×3: 11.6 min on 16 virtual CPU cores (AMD EPYC)
VASP, r²SCAN, ground state, a hole in O3's 1s and its K edge, RbTaO3, 40 atoms, 450 eV, 3×2×2 k-points, then 528 bands on 4×3×3: 12.7 min on 16 virtual CPU cores (AMD EPYC)
VASP, r²SCAN, ground state, a hole in O4's 1s and its K edge, RbTaO3, 40 atoms, 450 eV, 3×2×2 k-points, then 528 bands on 4×3×3: 9.1 min on 16 virtual CPU cores (AMD EPYC)
VASP, r²SCAN, ground state, a hole in Rb1's 1s and its K edge, RbTaO3, 40 atoms, 450 eV, 3×2×2 k-points, then 528 bands on 4×3×3: 18.5 min on 16 virtual CPU cores (AMD EPYC)
VASP, r²SCAN, ground state, a hole in Rb2's 1s and its K edge, RbTaO3, 40 atoms, 450 eV, 3×2×2 k-points, then 528 bands on 4×3×3: 25.2 min on 16 virtual CPU cores (Intel(R) Xeon(R) Processor @ 2.80GHz)
VASP, r²SCAN, ground state, a hole in O1's 1s and its K edge, Au2O3, 50 atoms, 450 eV, 3×3×3 k-points, then 576 bands on 3×3×3: 11.0 min on 16 virtual CPU cores (AMD EPYC)
VASP, r²SCAN, ground state, a hole in O2's 1s and its K edge, Au2O3, 50 atoms, 450 eV, 3×3×3 k-points, then 576 bands on 3×3×3: 17.2 min on 16 virtual CPU cores (AMD EPYC)
```

Further known sources of error: forms, sites, paths or phases that the search missed.

## Surface energies, cleavage and equilibrium shape of KRbTa₃AuO₉, polymorph F1

### Set-up

The slabs are cut from F1-1, the ordering of polymorph F1 that stands for the most weight at 300 K, 68%. Miller indices refer to the conventional P-1 cell with a = 9.479, b = 9.900 and c = 11.644 Å, α = 101.9°, β = 90.2° and γ = 118.4°.

A face's energy γ is what it costs to make a unit of its area, found from a slab with two faces: γ = (E_slab − N e_crystal)/2A, where the slab has N atoms and A is the area of one side. It sets which faces a crystal shows, where it cleaves, and how much small particles or thin films pay for their surface.

The many faces and cuts are ranked first in PET-MAD, an open machine-learned potential trained on r²SCAN, with the D3 dispersion correction added. The faces tried are the lattice's densest planes and those whose planes of atoms lie furthest apart. Each is cut between every two planes of atoms, through a plane whose atoms can be shared between the two sides, and along the path that breaks the weakest bonds, which needn't be flat. Every slab has the crystal's own composition. The lowest cuts are relaxed with their middle held, first in their own symmetry and then after a random shake of 0.1 Å.

### The ranking in PET-MAD

| Face | Spacing of lattice planes (Å) | Widest empty space between planes of atoms (Å) | Faces of its kind, with their opposites |
| --- | --- | --- | --- |
| (001) | 11.31 | 0.53 | 2 |
| (010) | 8.46 | 0.52 | 2 |
| (100) | 8.28 | 0.44 | 2 |
| (1 −1 0) | 8.26 | 0.33 | 2 |
| (0 1 −1) | 7.71 | 0.63 | 2 |
| (1 0 −1) | 7.09 | 0.41 | 2 |
| (1 −1 1) | 7.06 | 0.36 | 2 |
| (101) | 6.34 | 0.62 | 2 |
| (−1 1 1) | 6.34 | 0.37 | 2 |
| (011) | 6.12 | 0.51 | 2 |
| (2 −1 0) | 4.74 | 0.57 | 2 |
| (5 −3 5) | 1.47 | 0.53 | 2 |

(5 −3 5) gave no usable slab, being too large or rejected as below.

For the cuts that were relaxed the program returned the following, with energies in J/m². Each relaxation has at most 90 steps, and a shake is kept only if it gains over 0.02 J/m² and 4%. A result is rejected if an atom moves over 3 Å, atoms come too close, the slab swells by 2.4 Å or its surface energy falls below −0.03 J/m², which may also drop a real reconstruction. Broken bonds are counted for one surface cell, whose area is given. A bond's cutoff is put in the widest gap among that pair's distances in the crystal, between 1.15 and 1.4 times the shortest, which gives 2.56 Å for Au–O, 3.53 Å for K–O, 2.24 Å for Ta–O and 3.35 Å for Rb–O.

| Face | Atoms | Area (Å²) | Like sides | Broken bonds | Largest move (Å) | As cut | Relaxed | Shaken |
| --- | --- | --- | --- | --- | --- | --- | --- | --- |
| (0 1 −1) | 120 | 121.2 | yes | 8 K–O, 4 Au–O, 8 Rb–O | 1.77 | 1.163 | 0.732 | 0.732 |
| (0 1 −1) | 120 | 121.2 | no | 8 K–O, 8 Rb–O, 4 Au–O | 2.91 | 1.179 | 0.762 | rejected |
| (101) | 120 | 147.4 | yes | 10 K–O, 6 Ta–O, 8 Rb–O | 0.71 | 1.333 | 0.833 | 0.833 |
| (0 1 −1) | 120 | 121.2 | yes | 8 K–O, 4 Au–O, 8 Rb–O | 1.91 | 1.135 | 0.839 | 0.839 |
| (−1 1 1) | 120 | 147.4 | yes | 10 K–O, 6 Ta–O, 4 Rb–O | 0.78 | 1.377 | 0.848 | 0.848 |
| (100) | 120 | 112.8 | yes | 8 Ta–O, 4 Rb–O, 4 K–O | 1.61 | 1.748 | 0.904 | 0.904 |
| (101) | 120 | 147.4 | yes | 12 Ta–O, 2 Rb–O | 0.89 | 1.524 | 0.907 | 0.907 |
| (−1 1 1) | 120 | 147.4 | yes | 12 Ta–O, 4 Rb–O | 1.26 | 1.636 | 0.926 | 0.925 |
| (0 1 −1) | 120 | 121.2 | no | 4 Au–O, 8 K–O, 8 Rb–O | 1.39 | 1.234 | 0.944 (cut to 15 steps, as more were rejected) | rejected |
| (1 −1 0) | 120 | 113.1 | yes | 6 K–O, 8 Ta–O, 6 Rb–O | 1.42 | 1.774 | 0.949 | 0.949 |
| (−1 1 1) | 120 | 147.4 | yes | 6 Ta–O, 12 K–O, 4 Rb–O | 2.78 | 1.693 | 0.977 | 0.977 |
| (010) | 120 | 110.4 | yes | 4 Ta–O, 10 Rb–O, 6 K–O | 2.88 | 1.683 | 0.996 (cut to 40 steps, as more were rejected) | rejected |
| (1 0 −1) | 120 | 131.7 | yes | 8 Ta–O, 4 Rb–O, 4 Au–O | 1.87 | 2.291 | 0.999 | 0.999 |
| (1 0 −1) | 120 | 131.7 | yes | 6 Ta–O, 12 K–O, 6 Rb–O | 1.24 | 1.663 | 1.031 | 1.031 |
| (010) | 120 | 110.4 | no | 5 K–O, 11 Rb–O, 4 Ta–O | 2.24 | 1.603 | 1.031 | 1.031 |
| (1 −1 1) | 120 | 132.2 | yes | 4 Rb–O, 10 K–O, 6 Ta–O | 1.98 | 1.655 | 1.060 | 1.060 |
| (1 −1 0) | 120 | 113.1 | yes | 6 Rb–O, 6 K–O, 8 Ta–O | 2.15 | 2.180 | 1.081 | 1.080 |
| (001) | 60 | 82.6 | no | 6 Ta–O, 6 Rb–O, 8 K–O | 2.22 | 2.371 | 1.089 | 1.089 |
| (100) | 120 | 112.8 | yes | 10 Ta–O, 2 Au–O, 2 Rb–O, 10 K–O | 2.90 | 2.727 | 1.107 | 1.107 |
| (011) | 120 | 152.7 | yes | 10 Ta–O, 6 Rb–O, 8 K–O | 1.85 | 2.407 | 1.121 (cut to 40 steps, as more were rejected) | rejected |
| (100) | 120 | 112.8 | no | 2 K–O, 8 Ta–O, 2 Au–O, 4 Rb–O | 1.39 | 2.049 | 1.152 | 1.152 |
| (100) | 120 | 112.8 | no | 6 Ta–O, 5 K–O, 6 Rb–O | 1.56 | 2.095 | 1.169 | 1.169 |
| (010) | 120 | 110.4 | no | 7 Rb–O, 6 Ta–O, 4 K–O | 2.12 | 2.053 | 1.182 | 1.174 |
| (011) | 120 | 152.7 | yes | 10 Ta–O, 8 K–O, 4 Rb–O | 2.04 | 2.715 | 1.182 | 1.182 |
| (010) | 120 | 110.4 | no | 7 Ta–O, 7 Rb–O, 3 K–O | 1.26 | 2.269 | 1.182 | 1.182 |
| (100) | 120 | 112.8 | no | 6 Ta–O, 7 Rb–O, 5 K–O | 1.55 | 1.972 | 1.260 | 1.260 |
| (1 0 −1) | 120 | 131.7 | yes | 6 Ta–O, 6 Rb–O, 14 K–O | 2.53 | 2.436 | 1.307 | 1.307 |
| (2 −1 0) | 120 | 197.1 | yes | 8 Rb–O, 10 K–O, 12 Ta–O | 2.16 | 2.263 | 1.326 | 1.326 |
| (001) | 120 | 165.1 | no | 8 Ta–O, 10 K–O, 10 Rb–O | 2.96 | 2.329 | 1.371 | rejected |
| (001) | 60 | 82.6 | no | 9 K–O, 4 Ta–O, 7 Rb–O | 1.28 | 1.990 | 1.411 | 1.411 |
| (1 0 −1) | 120 | 131.7 | no | 9 K–O, 10 Ta–O, 1 Au–O, 5 Rb–O | 1.91 | 2.347 | 1.451 | 1.437 |
| (1 −1 1) | 120 | 132.2 | yes | 6 Ta–O, 6 Rb–O, 14 K–O | 2.58 | 2.293 | 1.466 | 1.464 |
| (1 −1 1) | 120 | 132.2 | yes | 8 Rb–O, 10 Ta–O, 2 Au–O, 2 K–O | 2.36 | 2.601 | 1.473 | rejected |
| (001) | 60 | 82.6 | yes | 8 Ta–O, 6 K–O, 2 Au–O | 1.70 | 2.598 | 1.500 | 1.468 |
| (011) | 120 | 152.7 | no | 8 Ta–O, 9 Rb–O, 12 K–O | 1.66 | 2.072 | 1.523 | rejected |
| (011) | 120 | 152.7 | no | 8 Ta–O, 8 Rb–O, 11 K–O | 2.90 | 2.227 | 1.528 | 1.528 |
| (2 −1 0) | 120 | 197.1 | no | 16 Ta–O, 12 K–O, 6 Rb–O | 1.76 | 2.677 | 1.600 | 1.600 |
| (2 −1 0) | 120 | 197.1 | yes | 8 Rb–O, 6 K–O, 14 Ta–O, 2 Au–O | 1.98 | 2.619 | 1.624 (cut to 40 steps, as more were rejected) | rejected |
| (2 −1 0) | 120 | 197.1 | no | 13 Rb–O, 11 K–O, 14 Ta–O | 2.78 | 2.187 | 1.684 | 1.684 |
| (011) | 120 | 152.7 | no | 12 Ta–O, 5 Rb–O, 2 Au–O, 13 K–O | 2.99 | 2.484 | 1.765 (cut to 40 steps, as more were rejected) | rejected |
| (001) | 60 | 82.6 | no | 9 K–O, 4 Ta–O, 5 Rb–O | 2.45 | 2.344 | 1.778 | 1.778 |
| (010) | 120 | 110.4 | yes | 10 Ta–O, 12 Rb–O | 2.20 | 4.179 | 1.917 | 1.917 |
| (2 −1 0) | 120 | 197.1 | yes | 14 Ta–O, 2 Au–O, 4 Rb–O, 2 K–O | 0.58 | 2.724 | 1.925 | 1.925 |
| (1 −1 0) | 120 | 113.1 | no | 5 Rb–O, 8 K–O, 6 Ta–O | 1.63 | 2.669 | 1.994 | 1.989 |
| (1 −1 0) | 120 | 113.1 | yes | 10 Ta–O, 4 K–O, 2 Rb–O | 1.92 | 3.657 | 2.139 (cut to 40 steps, as more were rejected) | rejected |
| (0 1 −1) | 120 | 121.2 | yes | 20 Ta–O, 2 Rb–O, 4 K–O | 2.54 | 6.206 | 2.842 (cut to 40 steps, as more were rejected) | rejected |

A face's best cut is its lowest, though a tie within 5% goes to one with like sides, and then to the one with fewest atoms. The whole ranking took 24 minutes on a machine with 16 CPU cores.

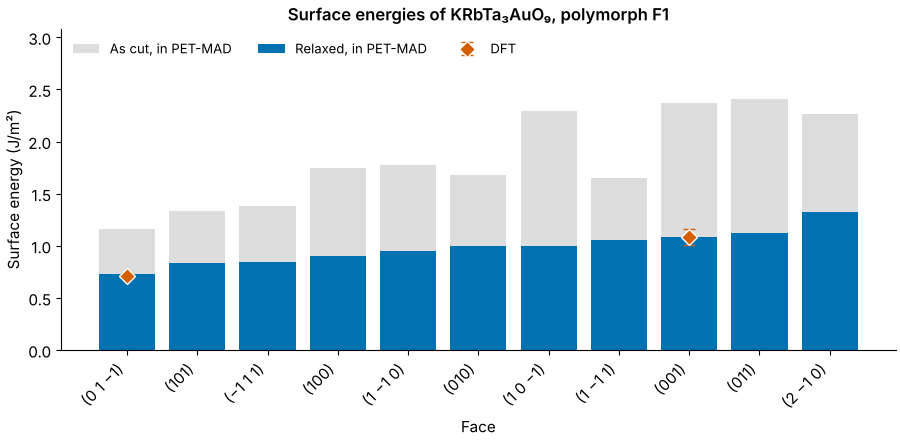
The energy of each face's best cut, before and after relaxing in PET-MAD, and in DFT for the faces that were run there, with their numerical errors where those are larger than the markers.

### The equilibrium shape

By Wulff's construction, the shape of least surface energy for its volume has each face at a distance from the centre in proportion to its γ. A face whose plane lies outside the others' doesn't appear. Where a slab's sides differ, both get their mean energy.

| Face | γ (J/m²) | Share of the area |
| --- | --- | --- |
| (0 1 −1) | 0.732 | 29% |
| (101) | 0.833 | 21% |
| (−1 1 1) | 0.848 | 20% |
| (100) | 0.904 | 9% |
| (1 −1 0) | 0.949 | 8% |
| (010) | 0.996 | 4% |
| (1 0 −1) | 0.999 | 3% |
| (1 −1 1) | 1.060 | 2% |
| (001) | 1.089 | 3% |
| (011) | 1.121 | under 1% |
| (2 −1 0) | 1.326 | none |

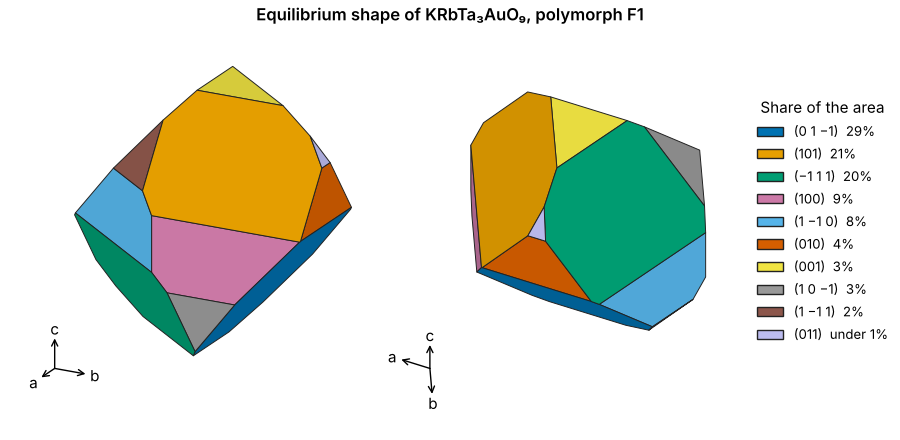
The equilibrium shape by Wulff's construction from PET-MAD's surface energies, seen from two directions. Faces that symmetry makes equal share a colour with their opposites, and the arrows are the cell's edges. It lacks (5 −3 5), which gave no usable slab.

The mean over the area is Σ share × γ = 0.847 J/m², and the faces' spread about it is 12% of that. With the distances in units of γ, the shape has an area of 12.91 and a volume of 3.647, so its shape factor A/V^(2/3) is 5.45, against (36π)^(1/3) = 4.84 for a sphere. The crystal has 15.57 Å³ an atom, so a particle whose volume is that of a cube of side L has a surface energy per atom of 52.88 meV/Å² × 5.45 × 15.57 Å³/L, which is 90 meV for 5 nm, 22 meV for 20 nm and 4 meV for 100 nm.

### Slabs in DFT

The faces (0 1 −1) and (001) are calculated in r²SCAN+rVV10, in VASP with a 600 eV cutoff. Each run starts from PET-MAD's slab. After each DFT point, the next geometry is the least of PET-MAD's energy with its slope corrected to DFT's forces, within 0.2 Å.

#### The (0 1 −1) face

The slab has 120 atoms in 2 repeats of the crystal, and as cut is 15.5 Å thick between its outermost atoms, with 15.9 Å of vacuum. Its surface cell is 9.479 by 13.634 Å at 69.7°, with an area of 121.17 Å², and its k-mesh is 2×2×1. The cut breaks 8 K–O bonds, 4 Au–O bonds and 8 Rb–O bonds in each surface cell. For speed the projectors are applied in real space, here and in the crystal's run. A symmetry turns one side into the other, so the slab has no dipole. The 38 atoms nearest the middle are held.

The crystal itself is calculated first, in a cell with the same surface vectors and a 2×2×3 mesh, so that errors of the mesh cancel. VASP printed:

```
  FREE ENERGIE OF THE ION-ELECTRON SYSTEM (eV)
  ---------------------------------------------------
  free  energy   TOTEN  =     -1269.30023724 eV

  energy  without entropy=    -1269.30023724  energy(sigma->0) =    -1269.30023724

 POSITION                                       TOTAL-FORCE (eV/Angst)
 -----------------------------------------------------------------------------------
      8.24537      8.61193      3.26326         0.014783      0.007834     -0.004096
      6.54319      8.52164      7.38077        -0.013091     -0.004155     -0.009399
      5.85593      1.52969      1.96982         0.003403     -0.004828     -0.004475
      5.87988     -1.16321      2.34897         0.008811      0.009792     -0.002222
      0.90530     -1.15820      4.87337        -0.011220      0.006076     -0.006222
      5.66523      6.01080      4.16567         0.008604      0.002535      0.002351
      8.35944     10.41881      1.42710        -0.007080     -0.007912     -0.010737
      3.81825      2.98681      0.86891         0.002770     -0.006022      0.005835
      3.54425      7.44237      3.09156        -0.001826      0.001697      0.020188
      3.50141     10.07179      3.87795         0.001052     -0.017326      0.004241
      3.09707      8.04381      5.86303        -0.015770      0.004213      0.010521
      1.19769      0.15725      2.68701         0.004828     -0.001112      0.006158
      3.47702      4.51382      2.86171        -0.004828      0.001112     -0.006158
      1.54477      5.35463      7.39314         0.015770     -0.004213     -0.010521
      5.86866     10.01237      2.45716         0.001826     -0.001697     -0.020188
      5.91150      7.38295      1.67077        -0.001052      0.017326     -0.004241
      1.05347      7.03593      4.12162         0.007080      0.007912      0.010737
      0.85646      1.68426      4.67980        -0.002770      0.006022     -0.005835
      3.76940      5.82927      0.67535         0.011220     -0.006076      0.006222
      3.74769     11.44394      1.38305        -0.008604     -0.002535     -0.002351
      8.29741      3.14137      3.57889        -0.003403      0.004828      0.004475
      8.27346      5.83428      3.19975        -0.008811     -0.009792      0.002222
      7.57729      4.87680      5.87540         0.013091      0.004155      0.009399
     10.64619      8.84281      2.28545        -0.014783     -0.007834      0.004096
     -1.31316      0.23129      3.42549         0.012392      0.002946     -0.006538
      6.45394      0.13028      7.07126        -0.014388      0.011141     -0.008455
     10.60609      5.88753      1.52584        -0.003927      0.007993      0.008606
      1.20583      3.04798      1.99641         0.009141      0.004943     -0.000161
      5.62359      3.26231      4.34994        -0.001683     -0.001556      0.000036
     10.35109      9.74753      4.75148        -0.004256      0.001238      0.005631
      8.52975      1.40876      1.19878         0.001683      0.001556     -0.000036
      8.54046      7.70721      0.79724         0.004256     -0.001238     -0.005631
      3.54724     -1.21647      4.02287         0.003927     -0.007993     -0.008606
      3.46887      1.62309      3.55230        -0.009141     -0.004943      0.000161
      2.92833      0.48449      6.18490         0.014388     -0.011141      0.008455
      5.98786      4.43978      2.12323        -0.012392     -0.002946      0.006538
      5.94337      8.73137      4.83070         0.002576      0.007866      0.001381
      3.46954      8.72337      0.71802        -0.002576     -0.007866     -0.001381
      4.87563      2.22073      6.60514        -0.003227     -0.009818     -0.009407
      4.50664     -1.60597      6.65103         0.003227      0.009818      0.009407
      5.01660      6.06679      6.86305        -0.000990     -0.002156      0.006737
      3.17979      0.23986      0.68417        -0.001479      0.008230      0.000052
      1.49492      4.43121      4.86454         0.001479     -0.008230     -0.000052
      9.10388      7.33164      6.39311         0.000990      0.002156     -0.006737
      7.05388      0.06061      1.38998         0.007778      0.015246      0.021557
     -0.07606     -1.48708      3.07436         0.003143      0.002332      0.019679
      4.75076      6.15814      2.47435        -0.003143     -0.002332     -0.019679
      2.34491      8.50691      4.30406         0.026942     -0.008053     -0.020791
      7.06800      8.94783      1.24465        -0.026942      0.008053      0.020791
      9.44244      7.15706      2.49635         0.002714      0.004195     -0.001567
     -0.04771      1.85759      2.83766        -0.005261     -0.007897      0.004426
      7.09946      4.61046      4.15873        -0.007778     -0.015246     -0.021557
      2.31237      4.42531      1.11940         0.013234     -0.016344     -0.003321
      4.72241      2.81348      2.71106         0.005261      0.007897     -0.004426
      9.44911     10.29768      3.05237        -0.002714     -0.004195      0.001567
      2.36233      0.24576      4.42932        -0.013234      0.016344      0.003321
     -0.00614     -1.16569      6.73401         0.000288      0.002630     -0.001101
     -0.09023      1.78045      6.52216        -0.000288     -0.002630      0.001101
      7.26164      0.16618      5.23441         0.000595     -0.009818      0.003720
      6.89170      4.50489      0.31431        -0.000595      0.009818     -0.003720
 -----------------------------------------------------------------------------------
    total drift:                                0.003627      0.006210     -0.001106
```

Its 60 atoms have −1269.3002 eV, or −21.15500 eV each, and its largest force is 0.035 eV/Å. Those leftover forces are taken off the slab's, and the work that they do is added back to its energy, so that only the face moves the atoms.

The slab's point 1:

```
       N       E                     dE             d eps       ncg     rms          rms(c)
DAV:   1    -0.252799649609E+04   -0.25280E+04   -0.36177E+01  6990   0.174E+01    0.181E+02
DAV:   2    -0.252789422958E+04    0.10227E+00   -0.15924E+00  9135   0.426E+00    0.148E+02
DAV:   3    -0.252807812526E+04   -0.18390E+00   -0.27421E+00  8925   0.397E+00    0.270E+01
DAV:   4    -0.252781480317E+04    0.26332E+00   -0.15843E+00  9435   0.315E+00    0.224E+01
DAV:   5    -0.252798025821E+04   -0.16546E+00   -0.74968E-01  9240   0.185E+00    0.654E+00
DAV:   6    -0.252779907106E+04    0.18119E+00   -0.68788E-01  8985   0.189E+00    0.317E+00
DAV:   7    -0.252780477033E+04   -0.56993E-02   -0.56780E-02  9555   0.575E-01    0.308E+00
DAV:   8    -0.252780532478E+04   -0.55445E-03   -0.69912E-03  9960   0.246E-01    0.448E-01
DAV:   9    -0.252780495965E+04    0.36512E-03   -0.28706E-03  9270   0.159E-01    0.236E-01
DAV:  10    -0.252780496315E+04   -0.34941E-05   -0.53244E-04  7680   0.648E-02    0.286E-01
DAV:  11    -0.252780497776E+04   -0.14611E-04   -0.50769E-05  4470   0.462E-02
   1 F= -.25278050E+04 E0= -.25278050E+04  d E =-.131107E-58

  FREE ENERGIE OF THE ION-ELECTRON SYSTEM (eV)
  ---------------------------------------------------
  free  energy   TOTEN  =     -2527.80497776 eV

  energy  without entropy=    -2527.80497776  energy(sigma->0) =    -2527.80497776

 POSITION                                       TOTAL-FORCE (eV/Angst)
 -----------------------------------------------------------------------------------
      6.40633      0.11218      8.37832        -0.141731      0.019401     -0.162413
      6.24690      8.72934      8.79359         0.185004     -0.150859     -0.012842
     11.10442      5.38240      8.69778         0.078570     -0.048731      0.014614
      8.40734      1.75026      9.81948         0.000211     -0.053562     -0.107369
      3.79200      3.62361      9.81996         0.011919     -0.014743      0.028673
     13.19886     11.59502      9.96929        -0.079188      0.148855     -0.037178
      8.46245     10.23898     10.18183         0.147792     -0.213792      0.147893
      8.46042      7.49735     10.38626         0.042244      0.012354      0.052736
      3.55287      6.39923     10.46413        -0.040174     -0.100772     -0.036799
      5.78238      1.76013     10.56569        -0.065323     -0.019459      0.004080
     10.60137      3.32817     10.67673         0.030077      0.046067     -0.018429
      5.88871     10.13720     11.45905        -0.009773      0.002790      0.101622
     10.65207     11.82418     11.12345         0.019799      0.053815     -0.007020
      1.20300      0.37823     11.06753        -0.099930      0.001097      0.174067
      5.85796      4.75825     11.31052        -0.054782     -0.030664      0.006132
      5.88817      7.42724     11.33675        -0.060346     -0.081545     -0.012800
     10.53419      5.99641     11.42657         0.062835     -0.074675     -0.050363
     10.63493      8.91482     11.73269         0.030375     -0.011478      0.016111
      8.25755      0.40909     12.00614        -0.063968      0.112097      0.085065
      8.26814      3.40130     12.14446         0.022834      0.009143      0.015876
      3.50428      1.76807     12.23468        -0.011144      0.015253     -0.020030
      3.45330      4.56711     12.28952         0.004151     -0.086436     -0.071491
      8.12338      8.95089     12.45555         0.087915      0.014911     -0.064528
     12.86237     10.39452     12.71598         0.029272     -0.001231     -0.012549
      8.29051     11.84116     12.75577         0.022864      0.039124      0.056108
      8.19162      6.02982     12.89678        -0.014410     -0.053524     -0.004691
      3.51438      7.51090     13.07518         0.138574     -0.088793     -0.031624
      5.76103      2.97962     13.17393         0.002961      0.050317     -0.045938
      0.89415      1.95450     13.21798         0.179985     -0.337243     -0.365504
      5.59073     11.98968     13.40225         0.353868      0.435387      0.634217
     10.30223     10.41163     13.73211        -0.025180     -0.050187      0.157816
      5.58001      5.69123     13.80379        -0.108109     -0.002024     -0.166510
     10.35108      7.56917     13.92568        -0.203075     -0.158384     -0.287064
      7.80463      3.98750     14.91534        -0.054757      0.115956     -0.099813
      2.80622      0.82050     14.92771        -0.036673      0.050543     -0.068020
     12.37411      9.21186     15.23722        -0.070330     -0.105294      0.073680
      6.42107      8.85765     16.12357         0.070330      0.105294     -0.073680
      1.77211      4.46533     16.43308         0.036673     -0.050543      0.068020
      6.25234      1.29833     16.44545         0.054757     -0.115956      0.099813
      8.44411     10.50034     17.43511         0.203075      0.158384      0.287064
     13.21517     12.37828     17.55700         0.108109      0.002024      0.166510
      8.49295      7.65788     17.62868         0.025180      0.050187     -0.157816
      3.72582      6.07982     17.95854        -0.353868     -0.435387     -0.634217
      3.68418      3.33133     18.14281        -0.179985      0.337243      0.365504
      8.29594      2.30620     18.18686        -0.002961     -0.050317      0.045938
      5.80216     10.55860     18.28561        -0.138574      0.088793      0.031624
     10.60356     12.03968     18.46401         0.014410      0.053524      0.004691
     10.50467      6.22835     18.60502        -0.022864     -0.039124     -0.056108
      5.93281      7.67499     18.64481        -0.029272      0.001231      0.012549
     10.67180      9.11862     18.90524        -0.087915     -0.014911      0.064528
      1.12504      0.71872     19.07127        -0.004151      0.086436      0.071491
     10.55269      3.51776     19.12611         0.011144     -0.015253      0.020030
      5.78883      1.88453     19.21633        -0.022834     -0.009143     -0.015876
      5.79942      4.87674     19.35465         0.063968     -0.112097     -0.085065
      8.16025      9.15469     19.62810        -0.030375      0.011478     -0.016111
      8.26099     12.07310     19.93422        -0.062835      0.074675      0.050363
     12.90701     10.64226     20.02404         0.060346      0.081545      0.012800
      8.19900      0.52758     20.05027         0.054782      0.030664     -0.006132
      3.37534      4.90760     20.29326         0.099930     -0.001097     -0.174067
      8.14311      6.24532     20.23734        -0.019799     -0.053815      0.007020
      3.42783      7.93231     19.90174         0.009773     -0.002790     -0.101622
      3.45560      1.95766     20.68406        -0.030077     -0.046067      0.018429
      8.27459      3.52570     20.79510         0.065323      0.019459     -0.004080
      5.76367     11.67028     20.89666         0.040174      0.100772      0.036799
     10.33476     10.57216     20.97453        -0.042244     -0.012354     -0.052736
     10.33273      7.83052     21.17896        -0.147792      0.213792     -0.147893
      5.59633      6.47449     21.39149         0.079188     -0.148855      0.037178
      0.78633      1.66222     21.54083        -0.011919      0.014743     -0.028673
      5.64962      3.53557     21.54131        -0.000211      0.053562      0.107369
      7.69076     12.68710     22.66301        -0.078570      0.048731     -0.014614
     12.54828      9.34017     22.56720        -0.185004      0.150859      0.012842
      7.65063      5.17365     22.98247         0.141731     -0.019401      0.162413
      4.13665      1.37330      8.42198        -0.027339      0.002128     -0.003557
      8.37232      4.75070      9.82275         0.002987      0.003098      0.024936
     10.65094      4.67507     13.88301        -0.036901     -0.068900     -0.084648
      4.84277     10.94811     15.65745        -0.032361     -0.005038     -0.035798
      4.47377      7.12140     15.70334         0.032361      0.005038      0.035798
      3.40603      0.61076     17.47778         0.036901      0.068900      0.084648
      5.68465      0.53513     21.53804        -0.002987     -0.003098     -0.024936
      9.92032      3.91253     22.93881         0.027339     -0.002128      0.003557
      5.25679      6.12896      8.52420         0.075021     -0.019301     -0.045786
     11.12283      8.30374      9.08896        -0.008157      0.029159      0.020163
      6.20248      0.37490     13.91685         0.070023      0.030417     -0.066083
      4.33280      3.27534     15.44543        -0.015514     -0.006831      0.050311
      9.72417      2.01049     15.91536         0.015514      0.006831     -0.050311
      7.85449      4.91093     17.44394        -0.070023     -0.030417      0.066083
      7.67235      9.76576     22.27183         0.008157     -0.029159     -0.020163
     13.53839     11.94055     22.83659        -0.075021      0.019301      0.045786
      7.08445      0.33808      9.99375         0.182686     -0.017114      0.192110
      2.31578      4.84570     10.26133        -0.169394      0.161352      0.041773
      6.95340      8.77423     10.55564        -0.112826      0.086570     -0.177832
      9.43167      2.06604     11.48728        -0.019050     -0.032129      0.014422
      4.73726      3.02733     11.50581         0.069701      0.080519      0.067858
      4.61155     11.54725     11.84836         0.031466     -0.114226     -0.097428
      9.45933     10.64793     11.90140        -0.140812     -0.129620     -0.109960
      4.60092      6.17869     12.11828         0.116822      0.216741      0.055924
      9.36126      7.26133     12.13884        -0.062934      0.076982     -0.050149
      2.32839      0.55415     13.21104        -0.338571      0.466575      0.330366
      7.05248      4.45061     13.35638         0.180708     -0.304944     -0.205148
     11.80811      8.97313     13.48163        -0.030932     -0.037280      0.140356
      6.98707      9.09637     17.87916         0.030932      0.037280     -0.140356
      7.00449      0.83522     18.00441        -0.180708      0.304944      0.205148
      2.24995      4.73167     18.14975         0.338571     -0.466575     -0.330366
      9.43392     10.80817     19.22194         0.062934     -0.076982      0.050149
      4.71563     11.89082     19.24251        -0.116822     -0.216741     -0.055924
      9.33585      7.42158     19.45939         0.140812      0.129620      0.109960
      4.70499      6.52226     19.51243        -0.031466      0.114226      0.097428
      9.31971      2.25850     19.85498        -0.069701     -0.080519     -0.067858
      4.62530      3.21979     19.87350         0.019050      0.032129     -0.014422
     11.84178      9.29528     20.80515         0.112826     -0.086570      0.177832
      2.26256      0.44013     21.09946         0.169394     -0.161352     -0.041773
      6.97252      4.94775     21.36704        -0.182686      0.017114     -0.192110
      4.83091     10.20038      8.96557        -0.010443     -0.015144      0.178845
      7.29614     11.96728     10.09260        -0.061866      0.103194      0.037726
      7.22878      8.89355     14.28672         0.027823      0.037386     -0.118211
      9.35555     10.50782     15.57447         0.010529     -0.022947     -0.042855
      9.43963      7.56168     15.78632        -0.010529      0.022947      0.042855
     11.56640      9.17596     17.07407        -0.027823     -0.037386      0.118211
     11.49904      6.10223     21.26819         0.061866     -0.103194     -0.037726
      4.48563      7.86912     22.39522         0.010443      0.015144     -0.178845
 -----------------------------------------------------------------------------------
    total drift:                               -0.000081     -0.001012     -0.000295
```

The slab's point 2, which is its lowest:

```
       N       E                     dE             d eps       ncg     rms          rms(c)
DAV:   1    -0.252568179354E+04   -0.25257E+04   -0.25522E+02  7770   0.433E+01    0.102E+01
DAV:   2    -0.252776726762E+04   -0.20855E+01   -0.17873E+01  7860   0.860E+00    0.322E+00
DAV:   3    -0.252786282664E+04   -0.95559E-01   -0.10393E+00  8865   0.263E+00    0.172E+00
DAV:   4    -0.252787017410E+04   -0.73475E-02   -0.98219E-02  9600   0.766E-01    0.195E+00
DAV:   5    -0.252786869893E+04    0.14752E-02   -0.16773E-02  9375   0.290E-01    0.139E+00
DAV:   6    -0.252786764799E+04    0.10509E-02   -0.87682E-03  8475   0.230E-01    0.543E-01
DAV:   7    -0.252786812230E+04   -0.47431E-03   -0.57439E-03  9435   0.187E-01    0.386E-01
DAV:   8    -0.252786864103E+04   -0.51872E-03   -0.21512E-03  9345   0.133E-01    0.350E-01
DAV:   9    -0.252786866835E+04   -0.27326E-04   -0.51802E-04  7965   0.746E-02    0.317E-01
DAV:  10    -0.252786864346E+04    0.24887E-04   -0.24834E-04  6555   0.364E-02
   1 F= -.25278686E+04 E0= -.25278686E+04  d E =-.129818E-33

  FREE ENERGIE OF THE ION-ELECTRON SYSTEM (eV)
  ---------------------------------------------------
  free  energy   TOTEN  =     -2527.86864346 eV

  energy  without entropy=    -2527.86864346  energy(sigma->0) =    -2527.86864346

 POSITION                                       TOTAL-FORCE (eV/Angst)
 -----------------------------------------------------------------------------------
      6.37474      0.11844      8.38837        -0.010044      0.015444     -0.004471
      6.26776      8.71418      8.78435         0.001850     -0.021240     -0.038579
     11.11259      5.37599      8.69002         0.010107     -0.001071     -0.017193
      8.41254      1.73739      9.81117         0.012279      0.004637      0.010557
      3.78958      3.62207      9.82564         0.001272      0.001388     -0.013526
     13.19920     11.60259      9.97030        -0.011707      0.013469     -0.015455
      8.47094     10.21853     10.19245         0.004059     -0.015173     -0.006619
      8.46392      7.50003     10.38870        -0.003939     -0.012524     -0.003845
      3.56030      6.38960     10.45716        -0.000199     -0.009899     -0.014348
      5.77452      1.75426     10.57502        -0.009115      0.020894      0.006457
     10.59886      3.32619     10.67616         0.003429      0.013321     -0.007894
      5.89454     10.12043     11.49285        -0.003833     -0.001576      0.011719
     10.65089     11.82071     11.12839         0.014868      0.008897     -0.010437
      1.19938      0.36864     11.08960        -0.020716      0.015060      0.012083
      5.85929      4.75589     11.31258        -0.014010     -0.003146     -0.001857
      5.88944      7.41528     11.32047         0.012475      0.008976     -0.004237
     10.53839      5.99544     11.42285        -0.002211     -0.000517     -0.018719
     10.64220      8.91214     11.73402         0.001912     -0.005784      0.003520
      8.25439      0.41338     12.01761        -0.011426      0.008647     -0.005868
      8.26823      3.40087     12.14347        -0.011251      0.008352      0.022628
      3.49721      1.77228     12.23387        -0.002714     -0.004657     -0.004488
      3.45664      4.56645     12.28662         0.019646      0.009200     -0.005685
      8.13269      8.94746     12.45800         0.013239     -0.001146     -0.012202
     12.86536     10.39179     12.71561        -0.010104     -0.001506     -0.001020
      8.29899     11.84394     12.76611         0.000109      0.009440      0.007587
      8.19372      6.02402     12.88680        -0.003005     -0.021168      0.004210
      3.51438      7.51090     13.07518         0.172490     -0.103479     -0.053067
      5.76103      2.97962     13.17393         0.050191      0.062666      0.034837
      0.89415      1.95450     13.21798         0.149129     -0.300264     -0.363028
      5.59073     11.98968     13.40225         0.317960      0.413776      0.673776
     10.30223     10.41163     13.73211         0.017146     -0.093875      0.189862
      5.58001      5.69123     13.80379        -0.092712      0.020992     -0.185966
     10.35108      7.56917     13.92568        -0.206866     -0.168753     -0.292509
      7.80463      3.98750     14.91534        -0.048188      0.122393     -0.109208
      2.80622      0.82050     14.92771        -0.044685      0.065115     -0.038409
     12.37411      9.21186     15.23722        -0.059913     -0.106885      0.092654
      6.42107      8.85765     16.12357         0.059913      0.106885     -0.092654
      1.77211      4.46533     16.43308         0.044685     -0.065115      0.038409
      6.25234      1.29833     16.44545         0.048188     -0.122393      0.109208
      8.44411     10.50034     17.43511         0.206866      0.168753      0.292509
     13.21517     12.37828     17.55700         0.092712     -0.020992      0.185966
      8.49295      7.65788     17.62868        -0.017146      0.093875     -0.189862
      3.72582      6.07982     17.95854        -0.317960     -0.413776     -0.673776
      3.68418      3.33133     18.14281        -0.149129      0.300264      0.363028
      8.29594      2.30620     18.18686        -0.050191     -0.062666     -0.034837
      5.80216     10.55860     18.28561        -0.172490      0.103479      0.053067
     10.60146     12.04549     18.47398         0.003005      0.021168     -0.004210
     10.49620      6.22556     18.59468        -0.000109     -0.009440     -0.007587
      5.92982      7.67772     18.64518         0.010104      0.001506      0.001020
     10.66249      9.12205     18.90279        -0.013239      0.001146      0.012202
      1.12169      0.71938     19.07417        -0.019646     -0.009200      0.005685
     10.55976      3.51355     19.12692         0.002714      0.004657      0.004488
      5.78874      1.88496     19.21732         0.011251     -0.008352     -0.022628
      5.80258      4.87245     19.34318         0.011426     -0.008647      0.005868
      8.15298      9.15737     19.62677        -0.001912      0.005784     -0.003520
      8.25679     12.07407     19.93794         0.002211      0.000517      0.018719
     12.90574     10.65423     20.04032        -0.012475     -0.008976      0.004237
      8.19768      0.52994     20.04821         0.014010      0.003146      0.001857
      3.37895      4.91719     20.27118         0.020716     -0.015060     -0.012083
      8.14429      6.24879     20.23240        -0.014868     -0.008897      0.010437
      3.42201      7.94908     19.86794         0.003833      0.001576     -0.011719
      3.45811      1.95964     20.68463        -0.003429     -0.013321      0.007894
      8.28245      3.53157     20.78577         0.009115     -0.020894     -0.006457
      5.75624     11.67990     20.90363         0.000199      0.009899      0.014348
     10.33127     10.56947     20.97209         0.003939      0.012524      0.003845
     10.32424      7.85098     21.16834        -0.004059      0.015173      0.006619
      5.59598      6.46692     21.39049         0.011707     -0.013469      0.015455
      0.78875      1.66375     21.53515        -0.001272     -0.001388      0.013526
      5.64443      3.54844     21.54962        -0.012279     -0.004637     -0.010557
      7.68259     12.69351     22.67077        -0.010107      0.001071      0.017193
     12.52742      9.35532     22.57644        -0.001850      0.021240      0.038579
      7.68222      5.16739     22.97242         0.010044     -0.015444      0.004471
      4.10716      1.37929      8.43680         0.005100     -0.003256      0.000043
      8.37549      4.75616      9.83970        -0.000091     -0.006550     -0.001776
     10.65094      4.67507     13.88301        -0.029004     -0.070286     -0.086542
      4.84277     10.94811     15.65745        -0.030408      0.000818     -0.043396
      4.47377      7.12140     15.70334         0.030408     -0.000818      0.043396
      3.40603      0.61076     17.47778         0.029004      0.070286      0.086542
      5.68148      0.52967     21.52109         0.000091      0.006550      0.001776
      9.94981      3.90654     22.92399        -0.005100      0.003256     -0.000043
      5.29912      6.09299      8.53058        -0.000772     -0.007007      0.002591
     11.12215      8.32081      9.09377         0.002462     -0.010539     -0.002435
      6.20248      0.37490     13.91685         0.056673      0.029987     -0.067665
      4.33280      3.27534     15.44543        -0.019157     -0.008690      0.051073
      9.72417      2.01049     15.91536         0.019157      0.008690     -0.051073
      7.85449      4.91093     17.44394        -0.056673     -0.029987      0.067665
      7.67303      9.74870     22.26702        -0.002462      0.010539      0.002435
     13.49606     11.97651     22.83021         0.000772      0.007007     -0.002591
      7.07725      0.34235      9.99942         0.023052     -0.038887     -0.005917
      2.31065      4.85042     10.26069        -0.020382      0.005033      0.029485
      6.95092      8.77553     10.55029        -0.039156      0.073693      0.005116
      9.42758      2.06477     11.49134         0.004602     -0.027220     -0.020261
      4.73396      3.03466     11.51069         0.006233     -0.003651      0.002117
      4.61323     11.54316     11.84799         0.023988     -0.016608     -0.024387
      9.45667     10.64279     11.90458        -0.027299     -0.006072     -0.000100
      4.60507      6.18716     12.11787        -0.009466     -0.002756      0.013866
      9.36114      7.26313     12.13578         0.006137      0.013382      0.035645
      2.32839      0.55415     13.21104        -0.311332      0.469600      0.357330
      7.05248      4.45061     13.35638         0.125383     -0.331256     -0.196494
     11.80811      8.97313     13.48163        -0.072699     -0.015609      0.165851
      6.98707      9.09637     17.87916         0.072699      0.015609     -0.165851
      7.00449      0.83522     18.00441        -0.125383      0.331256      0.196494
      2.24995      4.73167     18.14975         0.311332     -0.469600     -0.357330
      9.43405     10.80637     19.22501        -0.006137     -0.013382     -0.035645
      4.71147     11.88235     19.24292         0.009466      0.002756     -0.013866
      9.33851      7.42671     19.45621         0.027299      0.006072      0.000100
      4.70331      6.52634     19.51280        -0.023988      0.016608      0.024387
      9.32301      2.25116     19.85010        -0.006233      0.003651     -0.002117
      4.62939      3.22106     19.86945        -0.004602      0.027220      0.020261
     11.84426      9.29398     20.81050         0.039156     -0.073693     -0.005116
      2.26768      0.43540     21.10010         0.020382     -0.005033     -0.029485
      6.97972      4.94348     21.36137        -0.023052      0.038887      0.005917
      4.84336     10.18521      9.01020         0.032093     -0.015991      0.050555
      7.29457     11.95970     10.11719         0.001411     -0.010133     -0.001721
      7.22878      8.89355     14.28672         0.051791      0.025054     -0.125025
      9.35555     10.50782     15.57447         0.007792     -0.018077     -0.033874
      9.43963      7.56168     15.78632        -0.007792      0.018077      0.033874
     11.56640      9.17596     17.07407        -0.051791     -0.025054      0.125025
     11.50061      6.10981     21.24360        -0.001411      0.010133      0.001721
      4.47318      7.88429     22.35059        -0.032093      0.015991     -0.050555
 -----------------------------------------------------------------------------------
    total drift:                               -0.001972     -0.001967      0.000399
```

The whole job in r²SCAN+rVV10, with the crystal's run, took 92 minutes on a machine with 60 CPU cores. For each point the relaxation's driver returned the following. Its force is the largest on a free atom, after the crystal's are taken off.

| Point | Energy (eV) | Work added back (eV) | Largest force (eV/Å) | Surface energy (J/m²) | Expected further fall (J/m²) | Electronic cycles |
| --- | --- | --- | --- | --- | --- | --- |
| 1 | −2527.8050 | 0.0128 | 0.299 | 0.7146 | 0.0037 | 11 |
| 2 | −2527.8686 | 0.0145 | 0.077 | 0.7105 | 0.0001 | 10 |

At the lowest point, γ = (E_slab + W − N e_crystal)/2A = (−2527.8686 + (0.0145) − 120 × (−21.15500))/(2 × 121.17) = 0.04434 eV/Å², or 0.710 J/m². PET-MAD gave 0.732. The largest force on a held atom is 0.85 eV/Å. The relaxation ends here, since a further step is expected to gain under 0.004 J/m².

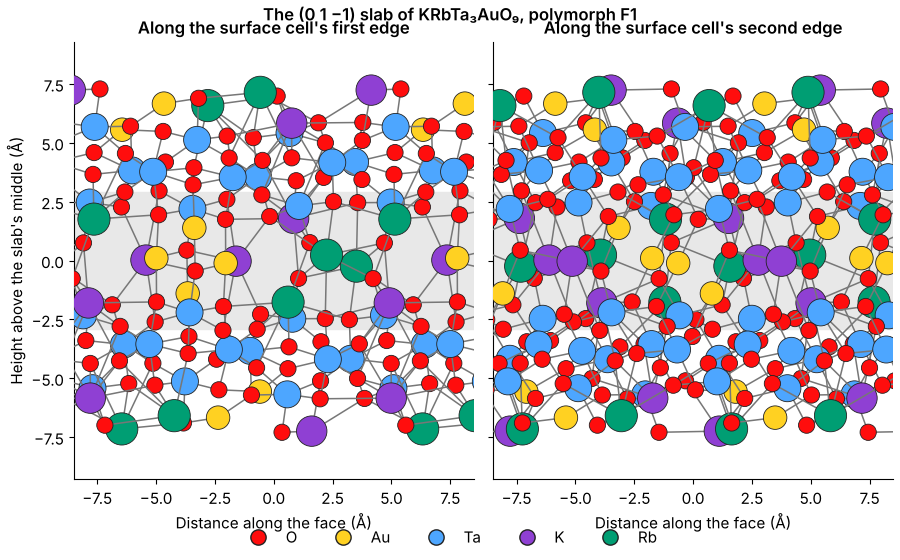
The (0 1 −1) slab at its lowest point in DFT, seen edge on from two directions, with vacuum above and below. The grey band spans the atoms that were held where the crystal has them.

To test the thickness, the same cut is relaxed in PET-MAD with more repeats and a deeper skin of free atoms, in the cut's own symmetry. It returned:

| Atoms | Thickness (Å) | Energy (eV) | Crystal's energy per atom (eV) | γ (J/m²) |
| --- | --- | --- | --- | --- |
| 120 | 15.46 | −1022.4235 | −8.612442 | 0.7318 |
| 180 | 23.17 | −1539.5741 | −8.612442 | 0.7051 |

Once relaxed it has O, K and Rb outermost. The atom that moved most is Rb 87, by 1.76 Å. The atoms are numbered in the order of VASP's output. In the table x and y lie in the face and z is the height above the slab's middle, all in Å. The move is from the atom's place in the crystal, and a positive outward move is away from the middle. Neighbours are counted out to the bonds' cutoffs.

| Atom | x | y | z | Move | Outward | Neighbours in the crystal, as cut and relaxed |
| --- | --- | --- | --- | --- | --- | --- |
| O 1 | 6.375 | 0.118 | −7.292 | 0.085 | +0.028 | 4, 2, 2 |
| O 2 | 6.268 | 8.714 | −6.896 | 0.341 | −0.059 | 4, 2, 3 |
| O 3 | 11.113 | 5.376 | −6.990 | 0.103 | +0.048 | 4, 2, 3 |
| O 4 | 8.413 | 1.737 | −5.869 | 0.111 | −0.084 | 4, 3, 3 |
| O 5 | 3.790 | 3.622 | −5.855 | 0.043 | +0.024 | 4, 4, 4 |
| O 6 | 13.199 | 11.603 | −5.710 | 0.138 | −0.049 | 4, 4, 3 |
| O 7 | 8.471 | 10.219 | −5.488 | 0.104 | +0.059 | 3, 2, 3 |
| O 8 | 8.464 | 7.500 | −5.292 | 0.122 | +0.047 | 4, 3, 4 |
| O 9 | 3.560 | 6.390 | −5.223 | 0.045 | +0.022 | 4, 4, 4 |
| O 10 | 5.775 | 1.754 | −5.105 | 0.098 | +0.003 | 3, 3, 3 |
| O 11 | 10.599 | 3.326 | −5.004 | 0.051 | +0.047 | 4, 4, 4 |
| O 12 | 5.895 | 10.120 | −4.188 | 0.495 | −0.471 | 3, 3, 2 |
| O 13 | 10.651 | 11.821 | −4.552 | 0.092 | −0.080 | 4, 3, 3 |
| O 14 | 1.199 | 0.369 | −4.591 | 0.089 | +0.086 | 3, 3, 3 |
| O 15 | 5.859 | 4.756 | −4.368 | 0.043 | +0.025 | 3, 3, 4 |
| O 16 | 5.889 | 7.415 | −4.360 | 0.175 | +0.081 | 2, 2, 3 |
| O 17 | 10.538 | 5.995 | −4.258 | 0.102 | +0.087 | 4, 4, 5 |
| O 18 | 10.642 | 8.912 | −3.946 | 0.028 | +0.005 | 4, 4, 4 |
| O 19 | 8.254 | 0.413 | −3.663 | 0.132 | −0.104 | 4, 4, 3 |
| O 20 | 8.268 | 3.401 | −3.537 | 0.022 | 0.000 | 4, 4, 4 |
| O 21 | 3.497 | 1.772 | −3.447 | 0.020 | +0.018 | 2, 2, 2 |
| O 22 | 3.457 | 4.566 | −3.394 | 0.036 | +0.029 | 3, 3, 3 |
| O 23 | 8.133 | 8.947 | −3.222 | 0.023 | +0.020 | 3, 3, 3 |
| O 24 | 12.865 | 10.392 | −2.965 | 0.128 | −0.111 | 4, 4, 3 |
| O 25 | 8.299 | 11.844 | −2.914 | 0.141 | −0.135 | 3, 3, 3 |
| O 26 | 8.194 | 6.024 | −2.794 | 0.047 | +0.043 | 4, 4, 4 |
| O 27 | 3.514 | 7.511 | −2.605 | held |  | 3, 3, 3 |
| O 28 | 5.761 | 2.980 | −2.506 | held |  | 4, 4, 4 |
| O 29 | 0.894 | 1.954 | −2.462 | held |  | 4, 4, 4 |
| O 30 | 5.591 | 11.990 | −2.278 | held |  | 3, 3, 3 |
| O 31 | 10.302 | 10.412 | −1.948 | held |  | 4, 4, 4 |
| O 32 | 5.580 | 5.691 | −1.877 | held |  | 4, 4, 4 |
| O 33 | 10.351 | 7.569 | −1.755 | held |  | 4, 4, 4 |
| O 34 | 7.805 | 3.987 | −0.765 | held |  | 4, 4, 4 |
| O 35 | 2.806 | 0.821 | −0.753 | held |  | 4, 4, 4 |
| O 36 | 12.374 | 9.212 | −0.443 | held |  | 4, 4, 4 |
| O 37 | 6.421 | 8.858 | 0.443 | held |  | 4, 4, 4 |
| O 38 | 1.772 | 4.465 | 0.753 | held |  | 4, 4, 4 |
| O 39 | 6.252 | 1.298 | 0.765 | held |  | 4, 4, 4 |
| O 40 | 8.444 | 10.500 | 1.755 | held |  | 4, 4, 4 |
| O 41 | 13.215 | 12.378 | 1.877 | held |  | 4, 4, 4 |
| O 42 | 8.493 | 7.658 | 1.948 | held |  | 4, 4, 4 |
| O 43 | 3.726 | 6.080 | 2.278 | held |  | 3, 3, 3 |
| O 44 | 3.684 | 3.331 | 2.462 | held |  | 4, 4, 4 |
| O 45 | 8.296 | 2.306 | 2.506 | held |  | 4, 4, 4 |
| O 46 | 5.802 | 10.559 | 2.605 | held |  | 3, 3, 3 |
| O 47 | 10.601 | 12.045 | 2.794 | 0.047 | +0.043 | 4, 4, 4 |
| O 48 | 10.496 | 6.226 | 2.914 | 0.141 | −0.135 | 3, 3, 3 |
| O 49 | 5.930 | 7.678 | 2.965 | 0.128 | −0.111 | 4, 4, 3 |
| O 50 | 10.662 | 9.122 | 3.222 | 0.023 | +0.020 | 3, 3, 3 |
| O 51 | 1.122 | 0.719 | 3.394 | 0.036 | +0.029 | 3, 3, 3 |
| O 52 | 10.560 | 3.514 | 3.447 | 0.020 | +0.018 | 2, 2, 2 |
| O 53 | 5.789 | 1.885 | 3.537 | 0.022 | 0.000 | 4, 4, 4 |
| O 54 | 5.803 | 4.872 | 3.663 | 0.132 | −0.104 | 4, 4, 3 |
| O 55 | 8.153 | 9.157 | 3.946 | 0.028 | +0.005 | 4, 4, 4 |
| O 56 | 8.257 | 12.074 | 4.258 | 0.102 | +0.087 | 4, 4, 5 |
| O 57 | 12.906 | 10.654 | 4.360 | 0.175 | +0.081 | 2, 2, 3 |
| O 58 | 8.198 | 0.530 | 4.368 | 0.043 | +0.025 | 3, 3, 4 |
| O 59 | 3.379 | 4.917 | 4.591 | 0.089 | +0.086 | 3, 3, 3 |
| O 60 | 8.144 | 6.249 | 4.552 | 0.092 | −0.080 | 4, 3, 3 |
| O 61 | 3.422 | 7.949 | 4.188 | 0.495 | −0.471 | 3, 3, 2 |
| O 62 | 3.458 | 1.960 | 5.004 | 0.051 | +0.047 | 4, 4, 4 |
| O 63 | 8.282 | 3.532 | 5.105 | 0.098 | +0.003 | 3, 3, 3 |
| O 64 | 5.756 | 11.680 | 5.223 | 0.045 | +0.022 | 4, 4, 4 |
| O 65 | 10.331 | 10.569 | 5.292 | 0.122 | +0.047 | 4, 3, 4 |
| O 66 | 10.324 | 7.851 | 5.488 | 0.104 | +0.059 | 3, 2, 3 |
| O 67 | 5.596 | 6.467 | 5.710 | 0.138 | −0.049 | 4, 4, 3 |
| O 68 | 0.789 | 1.664 | 5.855 | 0.043 | +0.024 | 4, 4, 4 |
| O 69 | 5.644 | 3.548 | 5.869 | 0.111 | −0.084 | 4, 3, 3 |
| O 70 | 7.683 | 12.694 | 6.990 | 0.103 | +0.048 | 4, 2, 3 |
| O 71 | 12.527 | 9.355 | 6.896 | 0.341 | −0.059 | 4, 2, 3 |
| O 72 | 7.682 | 5.167 | 7.292 | 0.085 | +0.028 | 4, 2, 2 |
| K 73 | 4.107 | 1.379 | −7.244 | 1.239 | −0.487 | 6, 3, 3 |
| K 74 | 8.375 | 4.756 | −5.841 | 0.228 | −0.069 | 9, 8, 8 |
| K 75 | 10.651 | 4.675 | −1.797 | held |  | 9, 9, 9 |
| K 76 | 4.843 | 10.948 | −0.023 | held |  | 6, 6, 6 |
| K 77 | 4.474 | 7.121 | 0.023 | held |  | 6, 6, 6 |
| K 78 | 3.406 | 0.611 | 1.797 | held |  | 9, 9, 9 |
| K 79 | 5.681 | 0.530 | 5.841 | 0.228 | −0.069 | 9, 8, 8 |
| K 80 | 9.950 | 3.907 | 7.244 | 1.239 | −0.487 | 6, 3, 3 |
| Rb 81 | 5.299 | 6.093 | −7.150 | 0.430 | −0.323 | 6, 3, 5 |
| Rb 82 | 11.122 | 8.321 | −6.587 | 1.758 | +0.643 | 6, 5, 5 |
| Rb 83 | 6.202 | 0.375 | −1.764 | held |  | 6, 6, 6 |
| Rb 84 | 4.333 | 3.275 | −0.235 | held |  | 6, 6, 6 |
| Rb 85 | 9.724 | 2.010 | 0.235 | held |  | 6, 6, 6 |
| Rb 86 | 7.854 | 4.911 | 1.764 | held |  | 6, 6, 6 |
| Rb 87 | 7.673 | 9.749 | 6.587 | 1.758 | +0.643 | 6, 5, 5 |
| Rb 88 | 13.496 | 11.977 | 7.150 | 0.430 | −0.323 | 6, 3, 5 |
| Ta 89 | 7.077 | 0.342 | −5.681 | 0.184 | +0.172 | 6, 6, 5 |
| Ta 90 | 2.311 | 4.850 | −5.420 | 0.057 | +0.036 | 5, 5, 5 |
| Ta 91 | 6.951 | 8.776 | −5.130 | 0.129 | −0.108 | 5, 5, 5 |
| Ta 92 | 9.428 | 2.065 | −4.189 | 0.060 | +0.035 | 6, 6, 6 |
| Ta 93 | 4.734 | 3.035 | −4.170 | 0.099 | +0.038 | 6, 6, 6 |
| Ta 94 | 4.613 | 11.543 | −3.832 | 0.114 | −0.085 | 6, 6, 6 |
| Ta 95 | 9.457 | 10.643 | −3.776 | 0.084 | −0.015 | 6, 6, 6 |
| Ta 96 | 4.605 | 6.187 | −3.563 | 0.092 | −0.013 | 6, 6, 6 |
| Ta 97 | 9.361 | 7.263 | −3.545 | 0.026 | −0.009 | 6, 6, 6 |
| Ta 98 | 2.328 | 0.554 | −2.469 | held |  | 5, 5, 5 |
| Ta 99 | 7.052 | 4.451 | −2.324 | held |  | 5, 5, 5 |
| Ta 100 | 11.808 | 8.973 | −2.199 | held |  | 6, 6, 6 |
| Ta 101 | 6.987 | 9.096 | 2.199 | held |  | 6, 6, 6 |
| Ta 102 | 7.004 | 0.835 | 2.324 | held |  | 5, 5, 5 |
| Ta 103 | 2.250 | 4.732 | 2.469 | held |  | 5, 5, 5 |
| Ta 104 | 9.434 | 10.806 | 3.545 | 0.026 | −0.009 | 6, 6, 6 |
| Ta 105 | 4.711 | 11.882 | 3.563 | 0.092 | −0.013 | 6, 6, 6 |
| Ta 106 | 9.339 | 7.427 | 3.776 | 0.084 | −0.015 | 6, 6, 6 |
| Ta 107 | 4.703 | 6.526 | 3.832 | 0.114 | −0.085 | 6, 6, 6 |
| Ta 108 | 9.323 | 2.251 | 4.170 | 0.099 | +0.038 | 6, 6, 6 |
| Ta 109 | 4.629 | 3.221 | 4.189 | 0.060 | +0.035 | 6, 6, 6 |
| Ta 110 | 11.844 | 9.294 | 5.130 | 0.129 | −0.108 | 5, 5, 5 |
| Ta 111 | 2.268 | 0.435 | 5.420 | 0.057 | +0.036 | 5, 5, 5 |
| Ta 112 | 6.980 | 4.943 | 5.681 | 0.184 | +0.172 | 6, 6, 5 |
| Au 113 | 4.843 | 10.185 | −6.670 | 1.712 | −0.931 | 2, 1, 2 |
| Au 114 | 2.556 | −0.824 | −5.563 | 1.540 | −0.751 | 2, 1, 2 |
| Au 115 | 7.229 | 8.894 | −1.394 | held |  | 2, 2, 2 |
| Au 116 | 9.356 | 10.508 | −0.106 | held |  | 2, 2, 2 |
| Au 117 | 9.440 | 7.562 | 0.106 | held |  | 2, 2, 2 |
| Au 118 | 11.566 | 9.176 | 1.394 | held |  | 2, 2, 2 |
| Au 119 | 2.022 | 6.110 | 5.563 | 1.540 | −0.751 | 2, 1, 2 |
| Au 120 | 4.473 | 7.884 | 6.670 | 1.712 | −0.931 | 2, 1, 2 |

These are the cut slab's bonds that have an atom within 2 Å of the outermost ones, with the same pairs of atoms after relaxing.

| Bond | Count | Mean and range as cut (Å) | Relaxed (Å) |
| --- | --- | --- | --- |
| Au–O | 4 | 2.048 (2.02 to 2.07) | 2.049 (2.05) |
| K–O | 22 | 2.912 (2.62 to 3.44) | 2.860 (2.59 to 3.31) |
| Ta–O | 34 | 1.978 (1.79 to 2.10) | 2.007 (1.77 to 2.34) |
| Rb–O | 16 | 2.955 (2.70 to 3.24) | 3.511 (2.61 to 5.20) |

No surface stress is taken from this slab, since a held atom is under more than 0.5 eV/Å or has lost a neighbour.

By Tersoff and Hamann's rule, an STM's current follows the density of the states between the Fermi level and the bias, at the tip. The tip is set to follow the density that those states have on average 2.5 Å above the outermost atom, or 8 times their largest near 5 Å if that is more. From VASP's partial densities the program returned:

| States | Window on the slab's zero (eV) | Levels in it | Density followed (e/Å³) | Lowest and highest tip (Å) | Corrugation (Å) |
| --- | --- | --- | --- | --- | --- |
| empty | 2.18 to 2.69 | 36 | 4.73e−04 | −1.40 and 3.49 | at least 4.89 |

The tip is kept between −2.0 and 5 Å. An image that rests on few levels depends on the k-mesh. A crystal with a gap would have to be doped, or be a thin film on a conductor, to be imaged.

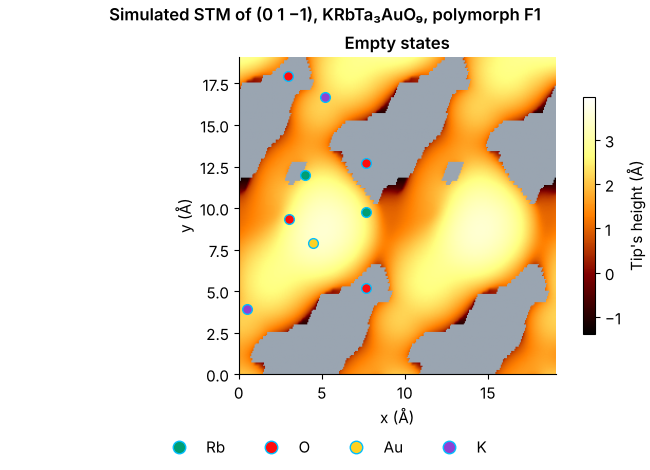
The (0 1 −1) slab's upper side in a simulated constant-current STM, from its empty states within 0.5 eV of the gap. Heights are from the outermost atom, and the atoms within 1.2 Å of that are marked in the left half. In the grey areas the tip came within 1.5 Å of an atom, or within 0.15 Å of its lowest allowed height, before it reached that current, and gaps of under about 1 Å between such areas are grey too.

#### The (001) face

The slab has 60 atoms in 1 repeat of the crystal, and as cut is 11.2 Å thick between its outermost atoms, with 15.9 Å of vacuum. Its surface cell is 9.479 by 9.900 Å at 61.6°, with an area of 82.56 Å², and its k-mesh is 2×2×1. The cut breaks 6 Ta–O bonds, 6 Rb–O bonds and 8 K–O bonds in each surface cell. For speed the projectors are applied in real space, here and in the crystal's run. Its two sides differ, so a dipole correction is applied, and the energy is the mean of the two. The 24 atoms nearest the middle are held.

The crystal itself is calculated first, in a cell with the same surface vectors and a 2×2×2 mesh, so that errors of the mesh cancel. VASP printed:

```
  FREE ENERGIE OF THE ION-ELECTRON SYSTEM (eV)
  ---------------------------------------------------
  free  energy   TOTEN  =     -1269.30089391 eV

  energy  without entropy=    -1269.30089391  energy(sigma->0) =    -1269.30089391

 POSITION                                       TOTAL-FORCE (eV/Angst)
 -----------------------------------------------------------------------------------
      8.31109     -2.26959      9.93288         0.014447     -0.007336     -0.005004
      6.60891      1.41616      8.09516        -0.014469     -0.009119      0.008789
      5.88879      2.64018      5.48989         0.003101     -0.001744      0.005486
      5.91274      4.22984      7.69634         0.008431     -0.006043     -0.007680
     10.41680      6.46143      6.51624        -0.010865     -0.008230     -0.002180
      5.69809      2.49638      0.50176         0.008563      0.001428     -0.002450
      3.65409      3.97369      9.18906        -0.006653     -0.005940      0.011273
      3.85111      0.98733      4.71316         0.001881      0.007922      0.002246
      3.60997     -1.87685     11.04782        -0.001977      0.016229     -0.011104
      8.27470      6.30414      8.35473        -0.000476      0.012163      0.011856
      3.16279      0.29560      9.22485        -0.013774      0.011829     -0.010951
     10.70918      3.91402      6.37040         0.004625      0.005736     -0.002227
      3.50988      2.03965      2.43377        -0.004625     -0.005736      0.002227
     11.08913      2.90206     10.89197         0.013774     -0.011829      0.010951
     10.64195      5.07451      9.06901         0.001977     -0.016229      0.011104
     10.65193      8.35920      0.44944         0.000476     -0.012163     -0.011856
      1.11919     -0.77603     10.92777         0.006653      0.005940     -0.011273
     10.36796      4.96633      4.09101        -0.001881     -0.007922     -0.002246
      3.80226     -0.50776      2.28793         0.010865      0.008230      0.002180
      8.52098      3.45728      8.30240        -0.008563     -0.001428      0.002450
      8.33028      3.31349      3.31428        -0.003101      0.001744     -0.005486
      8.30632      1.72382      1.10783        -0.008431      0.006043      0.007680
      7.61015      4.53750      0.70901         0.014469      0.009119     -0.008789
      5.94084      5.46725     10.18395        -0.014447      0.007336      0.005004
      8.19834      4.53304      5.96094         0.013277     -0.007877     -0.001351
      1.77923     -0.90334      4.35241        -0.015166     -0.012116     -0.005420
      1.16032      0.21773      1.84028        -0.003854      0.004120     -0.009019
     10.71733      1.95661      4.13393         0.008369     -0.001741     -0.003720
      5.65645      3.93949      2.84817        -0.000775      0.001818      0.002984
      0.93817     -1.48150      8.23485        -0.004768      0.005475     -0.006757
      8.56261      2.01418      5.95600         0.000775     -0.001818     -0.002984
     13.28089      7.43517      0.56932         0.004768     -0.005475      0.006757
     13.05874      5.73593      6.96389         0.003854     -0.004120      0.009019
      3.50173      3.99706      4.67024        -0.008369      0.001741      0.003720
     12.43983      6.85701      4.45176         0.015166      0.012116      0.005420
      6.02072      1.42063      2.84322        -0.013277      0.007877      0.001351
      6.00910     -0.93815      9.09719         0.002395     -0.000613     -0.002981
      8.24283      4.13581     11.01964        -0.002395      0.000613      0.002981
      4.90849      6.42027      2.71959        -0.002519     -0.003296      0.006469
      9.31057     -0.46660      6.08458         0.002519      0.003296     -0.006469
      5.08233      2.10130     10.50863        -0.001262      0.007342     -0.001280
      3.21265      2.10317      7.23006        -0.001550     -0.004957     -0.001481
     11.00641      3.85049      1.57411         0.001550      0.004957      0.001481
      9.16960      1.09636      9.60819         0.001262     -0.007342      0.001280
      7.08674      2.81125      7.05997         0.007084      0.011890     -0.019056
      9.43544      5.02260      7.64511         0.002369      0.015191     -0.004469
      4.78362      0.93107      1.15906        -0.002369     -0.015191      0.004469
      2.41064     -1.29965      9.54108         0.025672     -0.012897      0.017593
     11.84129      4.49731     10.57574        -0.025672      0.012897     -0.017593
      9.47531      0.48531      0.26484         0.002277     -0.001998     -0.006101
      9.46379      3.25544      4.79555        -0.005935      0.005620      0.005175
      7.13232      3.14242      1.74420        -0.007084     -0.011890      0.019056
      2.34523      0.53905      3.32353         0.012692      0.005795      0.012586
      4.75527      2.69823      4.00862         0.005935     -0.005620     -0.005175
      4.74376      5.46835      8.53933        -0.002277      0.001998      0.006101
     11.87383      5.41461      5.48063        -0.012692     -0.005795     -0.012586
      4.79779     -0.59822      5.65632        -0.000437     -0.001768     -0.002633
      9.42127      6.55189      3.14785         0.000437      0.001768      0.002633
      7.29450      6.16412      5.17611        -0.001220      0.008708      0.005250
      6.92456     -0.21046      3.62806         0.001220     -0.008708     -0.005250
 -----------------------------------------------------------------------------------
    total drift:                                0.000197     -0.001624      0.001408
```

Its 60 atoms have −1269.3009 eV, or −21.15501 eV each, and its largest force is 0.034 eV/Å. Those leftover forces are taken off the slab's, and the work that they do is added back to its energy, so that only the face moves the atoms.

The slab's point 1:

```
       N       E                     dE             d eps       ncg     rms          rms(c)
DAV:   1    -0.125810678838E+04   -0.12581E+04   -0.12324E-05  2200   0.293E-02    0.140E-01
DAV:   2    -0.125810684262E+04   -0.54242E-04   -0.10720E-05  2048   0.269E-02    0.111E-01
DAV:   3    -0.125810707757E+04   -0.23495E-03   -0.81636E-05  2832   0.329E-02    0.443E-02
DAV:   4    -0.125810705572E+04    0.21851E-04   -0.12005E-05  2160   0.280E-02    0.153E-02
DAV:   5    -0.125810707078E+04   -0.15056E-04   -0.53646E-06  2136   0.147E-02
   1 F= -.12581071E+04 E0= -.12581071E+04  d E =-.118882E-58

  FREE ENERGIE OF THE ION-ELECTRON SYSTEM (eV)
  ---------------------------------------------------
  free  energy   TOTEN  =     -1258.10707078 eV

  energy  without entropy=    -1258.10707078  energy(sigma->0) =    -1258.10707078

 dipolmoment           0.000000      0.000000      0.202309 electrons x Angstroem

 POSITION                                       TOTAL-FORCE (eV/Angst)
 -----------------------------------------------------------------------------------
      3.14060      3.56165      7.90841         0.059975     -0.060526     -0.140333
      7.12212      7.66553      7.03831        -0.052545      0.034507     -0.116382
     12.74108      6.20500      9.00521        -0.201485     -0.058834     -0.160706
      6.04132      5.37280      9.03129        -0.125544     -0.128852     -0.027176
     10.77210      2.97468      9.79037        -0.101735     -0.041397      0.024478
      5.53954      7.96921      9.54975        -0.125553     -0.046147      0.065463
      8.38971      7.01533      9.77124        -0.012205      0.036986      0.052620
     10.58351      5.58083     10.40334         0.153634     -0.288369     -0.278060
     10.45442      8.47156     10.59272        -0.004015      0.045201     -0.043252
      3.93254      4.40966     10.68276         0.011531     -0.051973     -0.048240
      7.65210      1.75169     10.77733         0.041362      0.137864     -0.120351
     13.01973      7.56786     11.36167         0.052309     -0.078563     -0.037848
      5.90074      6.17140     11.91388        -0.074060      0.064826     -0.160008
      8.54269      5.44591     12.36153         0.293635      0.181291     -0.150007
      8.25030      7.99332     12.50737         0.128115     -0.126490      0.017723
     10.76115      7.37429     12.91682        -0.022511     -0.298821     -0.025135
      5.68931      1.18348     12.92177         0.216179     -0.077333     -0.002935
      8.36314      0.55749     13.38788        -0.058459      0.287766      0.051389
     10.40082      2.21033     14.16461         0.023581      0.311129     -0.246243
      5.97912      7.91027     14.20753        -0.224039     -0.006401      0.088690
      6.51966      5.05033     14.42601        -0.228795     -0.200287      0.223226
      2.99405      4.10100     14.52536        -0.021894      0.233795     -0.217293
      3.53459      1.24106     14.74384         0.406477     -0.247426     -0.197424
      8.59153      6.94100     14.78676         0.072189     -0.079396      0.272048
     10.62921      8.59384     15.56349         0.161812      0.357878      0.475655
     13.23136      8.04988     16.02358        -0.014900     -0.014287      0.008468
      8.31354      1.89449     16.18723         0.005947     -0.149152     -0.079175
      1.36654      1.05767     16.33348        -0.046458      0.030059      0.057970
     10.51937      3.64797     16.58202         0.014273     -0.042348      0.085673
      3.80630      3.07840     16.90144        -0.020172     -0.007793      0.028836
      5.38141      0.91392     18.14448         0.124817     -0.096426     -0.040638
     11.46609      7.09120     17.93897         0.020636     -0.032702      0.017360
      4.27105      3.43565     19.67593         0.037777      0.034745      0.004040
      8.46736      0.68573     18.41793        -0.043234      0.002091      0.009987
      9.19321      3.42751     18.88163        -0.071762      0.029288      0.123355
      2.08879      1.70765     18.70800        -0.166876      0.014847     -0.078221
      8.37516      4.01329     10.09361         0.015588      0.010031      0.047142
      4.94135      3.66426     12.79319         0.237885     -0.181600      0.451887
      4.41175      5.58207     16.27161         0.043633     -0.001425     -0.071093
     11.28711      4.88768     19.32088         0.017455     -0.016111      0.013119
      1.32490      1.55867      7.39949        -0.028113     -0.058226     -0.074374
      5.37794      2.20062      8.96252         0.084975     -0.039016      0.015561
      1.56064      1.09449     11.64771        -0.178042     -0.152093      0.022544
      7.80294      7.67861     17.34970        -0.042249     -0.027390     -0.033923
      6.87062      7.00140      8.67779         0.301655      0.000373     -0.099353
      2.49455      4.32016      9.41279         0.025181      0.571469      0.206182
      4.52622      6.34757     10.34809         0.241531      0.077282      0.125672
      9.62432      6.88190     11.25439        -0.212750      0.078678      0.136292
      7.16518      0.38641     11.81780        -0.089444      0.140772      0.335757
      7.08565      6.49272     13.39714        -0.647102      0.129751     -0.881547
      9.49569      8.65189     14.08222        -0.286622      0.494334      0.365497
      9.49665      0.49943     14.86915        -0.024602     -0.027813      0.325523
      2.42806      2.65861     15.55423        -0.727536     -0.115853     -1.354478
     11.74791      8.69421     17.25264        -0.184863      0.138467     -0.019951
      9.64781      2.08813     17.83026         0.183515      0.047365     -0.012365
      3.94383      2.14873     18.51938         0.103882      0.087706      0.089439
      9.45413      3.79588     13.22145         0.060425     -0.053049      0.157686
     11.66499      5.74321     13.70166         0.043143     -0.187026      0.045683
      7.32736      3.40812     15.24971         0.459462      0.027828      0.572804
      9.53822      5.35544     15.72992         0.394986     -0.613203      0.198744
 -----------------------------------------------------------------------------------
    total drift:                               -0.006794      0.005481     -0.040223
```

The slab's point 2, which is its lowest:

```
       N       E                     dE             d eps       ncg     rms          rms(c)
DAV:   1    -0.125635454717E+04   -0.12564E+04   -0.30728E+02  2984   0.555E+01    0.749E+00
DAV:   2    -0.125807628258E+04   -0.17217E+01   -0.15160E+01  4144   0.176E+01    0.303E+00
DAV:   3    -0.125815918301E+04   -0.82900E-01   -0.99104E-01  4712   0.411E+00    0.182E+00
DAV:   4    -0.125815546796E+04    0.37150E-02   -0.90251E-02  4904   0.116E+00    0.169E+00
DAV:   5    -0.125814875253E+04    0.67154E-02   -0.18479E-02  4760   0.465E-01    0.101E+00
DAV:   6    -0.125814685277E+04    0.18998E-02   -0.12846E-02  4288   0.341E-01    0.517E-01
DAV:   7    -0.125814798996E+04   -0.11372E-02   -0.87821E-03  4480   0.269E-01    0.290E-01
DAV:   8    -0.125814843699E+04   -0.44703E-03   -0.23889E-03  4872   0.169E-01    0.282E-01
DAV:   9    -0.125814845820E+04   -0.21210E-04   -0.30259E-04  4024   0.480E-02    0.336E-01
DAV:  10    -0.125814851663E+04   -0.58432E-04   -0.12805E-04  3304   0.588E-02    0.289E-01
DAV:  11    -0.125814861982E+04   -0.10319E-03   -0.31912E-04  4208   0.701E-02    0.203E-01
DAV:  12    -0.125814867400E+04   -0.54180E-04   -0.48448E-05  2568   0.367E-02    0.169E-01
DAV:  13    -0.125814880128E+04   -0.12727E-03   -0.46962E-05  2480   0.328E-02    0.961E-02
DAV:  14    -0.125814883502E+04   -0.33742E-04   -0.20594E-05  2176   0.324E-02    0.722E-02
DAV:  15    -0.125814886292E+04   -0.27896E-04   -0.18818E-05  2192   0.228E-02    0.513E-02
DAV:  16    -0.125814887551E+04   -0.12594E-04   -0.12479E-05  2152   0.233E-02
   1 F= -.12581489E+04 E0= -.12581489E+04  d E =-.177770E-58

  FREE ENERGIE OF THE ION-ELECTRON SYSTEM (eV)
  ---------------------------------------------------
  free  energy   TOTEN  =     -1258.14887551 eV

  energy  without entropy=    -1258.14887551  energy(sigma->0) =    -1258.14887551

 dipolmoment           0.000000      0.000000      0.168332 electrons x Angstroem

 POSITION                                       TOTAL-FORCE (eV/Angst)
 -----------------------------------------------------------------------------------
      3.12290      3.60427      7.88432        -0.011730      0.012320     -0.002161
      7.12428      7.66088      6.99578        -0.012465      0.011014      0.007860
     12.74011      6.23539      8.99937         0.013905      0.002421      0.002394
      6.05551      5.36530      8.99638        -0.030910      0.004395      0.007855
     10.78941      2.99474      9.79660         0.010249     -0.007316      0.016264
      5.54821      7.95828      9.51790         0.005226     -0.004632      0.000153
      8.36877      7.05354      9.78025        -0.002357      0.023481      0.008187
     10.55277      5.59486     10.33940        -0.023753      0.011746      0.010338
     10.45135      8.47553     10.59490         0.005161     -0.013301      0.007700
      3.95142      4.42547     10.65879         0.000437      0.001772      0.001499
      7.64305      1.75646     10.77313         0.012867      0.001824     -0.000414
     13.03498      7.57433     11.35365        -0.011723      0.010704      0.015654
      5.90074      6.17140     11.91388        -0.023939      0.091333     -0.169981
      8.54269      5.44591     12.36153         0.329257      0.200970     -0.186938
      8.25030      7.99332     12.50737         0.116901     -0.120746      0.013627
     10.76115      7.37429     12.91682        -0.046226     -0.335161     -0.126193
      5.68931      1.18348     12.92177         0.206401     -0.084221      0.017762
      8.36314      0.55749     13.38788        -0.072948      0.284735      0.006961
     10.40082      2.21033     14.16461         0.079320      0.382056     -0.227411
      5.97912      7.91027     14.20753        -0.142387     -0.088362      0.075089
      6.51966      5.05033     14.42601        -0.220915     -0.179949      0.220710
      2.99405      4.10100     14.52536        -0.042536      0.232940     -0.233448
      3.53459      1.24106     14.74384         0.365256     -0.190968     -0.155699
      8.59153      6.94100     14.78676         0.059258     -0.089698      0.263504
     10.62921      8.59384     15.56349         0.119609      0.367915      0.413439
     13.23493      8.04908     16.02321         0.001442     -0.002574      0.005376
      8.30973      1.88161     16.17005         0.017314      0.011176      0.027001
      1.36389      1.06575     16.33803        -0.000012      0.009675      0.010455
     10.52001      3.65124     16.59472        -0.003582     -0.007918      0.002611
      3.80526      3.08690     16.90295         0.006351     -0.000010      0.014853
      5.38850      0.92572     18.14029        -0.010735      0.001290      0.000002
     11.48144      7.11266     17.94862        -0.014758     -0.008109      0.015212
      4.30342      3.45227     19.67008         0.001693      0.015769      0.004047
      8.46544      0.71403     18.41248        -0.000066      0.011298      0.009479
      9.18646      3.44158     18.90539         0.001284     -0.007059      0.010861
      2.08349      1.74337     18.70541         0.011228      0.013463      0.005792
      8.38977      4.00624     10.09965        -0.000358      0.004256      0.002309
      4.94135      3.66426     12.79319         0.202218     -0.165207      0.357418
      4.44284      5.58196     16.21486         0.017060      0.011104     -0.011113
     11.30255      4.90315     19.32355         0.002087     -0.002487     -0.004529
      1.33532      1.56653      7.37134         0.002752      0.003849     -0.006207
      5.39248      2.21188      8.95836         0.005480      0.007651      0.000444
      1.56064      1.09449     11.64771        -0.174724     -0.135923     -0.055467
      7.75347      7.67161     17.33289        -0.009478      0.003959     -0.012923
      6.88550      6.99539      8.63893         0.043393     -0.006026     -0.028155
      2.49574      4.36165      9.40321        -0.011305     -0.001807     -0.010620
      4.54711      6.36197     10.33545        -0.003804      0.000501     -0.025697
      9.61145      6.88734     11.24856         0.031621     -0.035583     -0.025733
      7.16518      0.38641     11.81780         0.011485      0.172827      0.219119
      7.08565      6.49272     13.39714        -0.654800      0.151555     -0.901835
      9.49569      8.65189     14.08222        -0.199252      0.487305      0.392757
      9.49665      0.49943     14.86915        -0.162250      0.010773      0.454361
      2.42806      2.65861     15.55423        -0.753232     -0.198344     -1.327607
      7.03884      0.00492     17.25150        -0.002847     -0.000501     -0.042515
      9.65888      2.11410     17.84234        -0.004246      0.001809     -0.021463
      3.95454      2.16462     18.52270        -0.002064     -0.012188     -0.001613
      9.45413      3.79588     13.22145         0.070929     -0.050433      0.154591
     11.66499      5.74321     13.70166         0.012931     -0.163582      0.009844
      7.32736      3.40812     15.24971         0.485775     -0.046526      0.567256
      9.53822      5.35544     15.72992         0.400511     -0.599254      0.224943
 -----------------------------------------------------------------------------------
    total drift:                               -0.001748      0.010274     -0.081542
```

The whole job in r²SCAN+rVV10, with the crystal's run, took 95 minutes on a machine with 16 CPU cores. For each point the relaxation's driver returned the following. Its force is the largest on a free atom, after the crystal's are taken off.

| Point | Energy (eV) | Work added back (eV) | Largest force (eV/Å) | Surface energy (J/m²) | Expected further fall (J/m²) | Electronic cycles |
| --- | --- | --- | --- | --- | --- | --- |
| 1 | −1258.1071 | −0.0064 | 0.607 | 1.0856 | 0.0039 | 5 |
| 2 | −1258.1489 | −0.0051 | 0.050 | 1.0817 | 0.0001 | 16 |

At the lowest point, γ = (E_slab + W − N e_crystal)/2A = (−1258.1489 + (−0.0051) − 60 × (−21.15501))/(2 × 82.56) = 0.06751 eV/Å², or 1.082 J/m². PET-MAD gave 1.089. The largest force on a held atom is 1.54 eV/Å. The relaxation ends here, since a further step is expected to gain under 0.004 J/m².

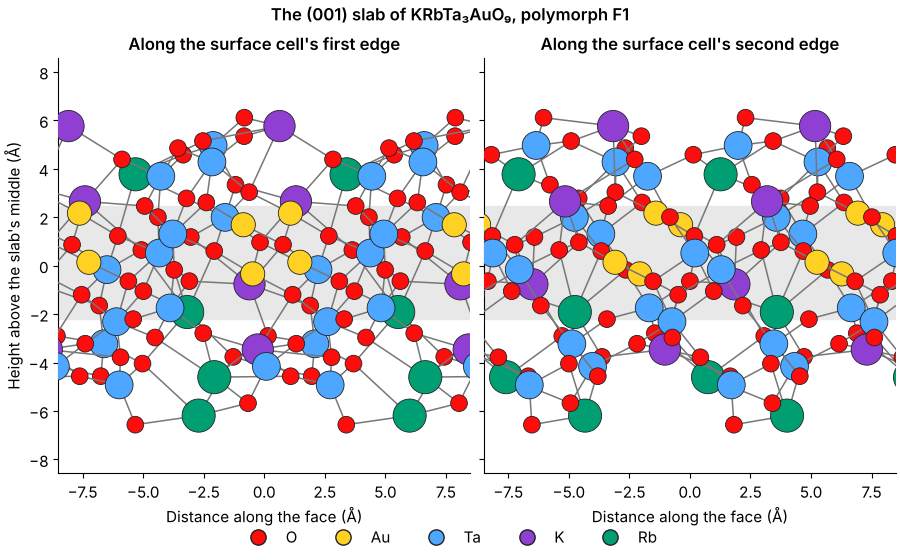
The (001) slab at its lowest point in DFT, seen edge on from two directions, with vacuum above and below. The grey band spans the atoms that were held where the crystal has them.

To test the thickness, the same cut is relaxed in PET-MAD with more repeats and a deeper skin of free atoms, in the cut's own symmetry. It returned:

| Atoms | Thickness (Å) | Energy (eV) | Crystal's energy per atom (eV) | γ (J/m²) |
| --- | --- | --- | --- | --- |
| 60 | 11.22 | −505.5673 | −8.613162 | 1.0890 |
| 120 | 22.53 | −1023.0613 | −8.613162 | 1.0206 |
| 180 | 33.85 | −1539.9222 | −8.613162 | 1.0137 |

To test the mesh, the first point is run again on 3×3×1, with the crystal on 3×3×2. The crystal's energy and then the slab's:

```
  FREE ENERGIE OF THE ION-ELECTRON SYSTEM (eV)
  ---------------------------------------------------
  free  energy   TOTEN  =     -1269.30105855 eV

  energy  without entropy=    -1269.30105855  energy(sigma->0) =    -1269.30105855

  FREE ENERGIE OF THE ION-ELECTRON SYSTEM (eV)
  ---------------------------------------------------
  free  energy   TOTEN  =     -1258.10750095 eV

  energy  without entropy=    -1258.10750095  energy(sigma->0) =    -1258.10750095
```

With −0.0065 eV of work added back, they give 1.0856 J/m² against 1.0856, a change of 0.0000.

Once relaxed it has O and K outermost on top and O and Rb below. The atom that moved most is O 33, by 2.19 Å. The atoms are numbered in the order of VASP's output. In the table x and y lie in the face and z is the height above the slab's middle, all in Å. The move is from the atom's place in the crystal, and a positive outward move is away from the middle. Neighbours are counted out to the bonds' cutoffs.

| Atom | x | y | z | Move | Outward | Neighbours in the crystal, as cut and relaxed |
| --- | --- | --- | --- | --- | --- | --- |
| O 1 | 3.123 | 3.604 | −5.676 | 0.650 | +0.066 | 4, 2, 3 |
| O 2 | 2.417 | −1.049 | −6.565 | 1.829 | +0.990 | 4, 2, 2 |
| O 3 | 3.261 | 6.235 | −4.561 | 0.461 | −0.306 | 3, 1, 2 |
| O 4 | 6.056 | 5.365 | −4.564 | 0.162 | −0.051 | 3, 2, 3 |
| O 5 | 1.311 | 2.995 | −3.764 | 0.345 | −0.144 | 4, 4, 4 |
| O 6 | 5.548 | 7.958 | −4.042 | 0.328 | +0.171 | 4, 4, 4 |
| O 7 | 8.369 | 7.054 | −3.780 | 0.228 | +0.029 | 4, 3, 3 |
| O 8 | 10.553 | 5.595 | −3.221 | 0.226 | +0.184 | 4, 3, 3 |
| O 9 | 10.451 | 8.476 | −2.965 | 0.035 | −0.020 | 4, 3, 3 |
| O 10 | 3.951 | 4.425 | −2.902 | 0.280 | −0.016 | 4, 4, 4 |
| O 11 | 7.643 | 1.756 | −2.787 | 0.027 | +0.009 | 4, 4, 3 |
| O 12 | 13.035 | 7.574 | −2.207 | 0.201 | −0.172 | 2, 2, 2 |
| O 13 | 5.901 | 6.171 | −1.647 | held |  | 3, 3, 3 |
| O 14 | 8.543 | 5.446 | −1.199 | held |  | 4, 4, 4 |
| O 15 | 8.250 | 7.993 | −1.053 | held |  | 4, 4, 4 |
| O 16 | 10.761 | 7.374 | −0.644 | held |  | 3, 3, 3 |
| O 17 | 5.689 | 1.183 | −0.639 | held |  | 3, 3, 3 |
| O 18 | 8.363 | 0.557 | −0.173 | held |  | 3, 3, 3 |
| O 19 | 10.401 | 2.210 | 0.604 | held |  | 4, 4, 4 |
| O 20 | 5.979 | 7.910 | 0.647 | held |  | 4, 4, 4 |
| O 21 | 6.520 | 5.050 | 0.866 | held |  | 4, 4, 4 |
| O 22 | 2.994 | 4.101 | 0.965 | held |  | 4, 4, 4 |
| O 23 | 3.535 | 1.241 | 1.183 | held |  | 4, 4, 3 |
| O 24 | 8.592 | 6.941 | 1.226 | held |  | 4, 4, 4 |
| O 25 | 10.629 | 8.594 | 2.003 | held |  | 3, 3, 2 |
| O 26 | 13.235 | 8.049 | 2.463 | 0.106 | −0.006 | 3, 3, 3 |
| O 27 | 8.310 | 1.882 | 2.610 | 0.188 | +0.136 | 3, 3, 3 |
| O 28 | 1.364 | 1.066 | 2.778 | 0.173 | −0.106 | 4, 4, 4 |
| O 29 | 10.520 | 3.651 | 3.034 | 0.089 | +0.005 | 4, 4, 4 |
| O 30 | 3.805 | 3.087 | 3.343 | 0.258 | −0.135 | 3, 3, 3 |
| O 31 | 5.388 | 0.926 | 4.580 | 0.865 | +0.370 | 2, 2, 3 |
| O 32 | 11.481 | 7.113 | 4.388 | 0.363 | −0.220 | 4, 2, 3 |
| O 33 | 4.303 | 3.452 | 6.110 | 2.188 | +1.362 | 4, 2, 2 |
| O 34 | 8.465 | 0.714 | 4.852 | 0.096 | +0.036 | 4, 2, 2 |
| O 35 | 9.186 | 3.442 | 5.345 | 1.006 | +0.477 | 4, 2, 2 |
| O 36 | 11.562 | 1.743 | 5.145 | 1.144 | −0.437 | 4, 2, 4 |
| K 37 | 8.390 | 4.006 | −3.461 | 0.374 | −0.319 | 9, 6, 6 |
| K 38 | 4.941 | 3.664 | −0.767 | held |  | 6, 6, 6 |
| K 39 | 4.443 | 5.582 | 2.654 | 0.170 | +0.057 | 6, 6, 6 |
| K 40 | 11.303 | 4.903 | 5.763 | 0.585 | +0.153 | 9, 4, 5 |
| Rb 41 | 10.814 | 1.567 | −6.189 | 1.980 | +0.998 | 6, 3, 4 |
| Rb 42 | 5.392 | 2.212 | −4.602 | 0.453 | +0.311 | 6, 5, 5 |
| Rb 43 | 1.561 | 1.094 | −1.913 | held |  | 6, 6, 6 |
| Rb 44 | 7.753 | 7.672 | 3.772 | 0.435 | +0.029 | 6, 4, 4 |
| Ta 45 | 6.886 | 6.995 | −4.921 | 0.583 | −0.337 | 5, 3, 4 |
| Ta 46 | 11.974 | 4.362 | −4.157 | 0.201 | −0.067 | 5, 4, 5 |
| Ta 47 | 4.547 | 6.362 | −3.225 | 0.205 | +0.003 | 6, 6, 5 |
| Ta 48 | 9.611 | 6.887 | −2.312 | 0.089 | −0.016 | 6, 6, 6 |
| Ta 49 | 7.165 | 0.386 | −1.743 | held |  | 5, 5, 5 |
| Ta 50 | 7.086 | 6.493 | −0.163 | held |  | 6, 6, 6 |
| Ta 51 | 9.496 | 8.652 | 0.522 | held |  | 6, 6, 6 |
| Ta 52 | 9.497 | 0.499 | 1.309 | held |  | 6, 6, 6 |
| Ta 53 | 2.428 | 2.659 | 1.994 | held |  | 6, 6, 6 |
| Ta 54 | 7.039 | 0.005 | 3.691 | 0.152 | +0.118 | 5, 5, 5 |
| Ta 55 | 9.659 | 2.114 | 4.282 | 0.274 | +0.124 | 6, 6, 6 |
| Ta 56 | 3.955 | 2.165 | 4.962 | 0.992 | −0.090 | 6, 3, 4 |
| Au 57 | 9.454 | 3.796 | −0.339 | held |  | 2, 2, 2 |
| Au 58 | 11.665 | 5.743 | 0.141 | held |  | 2, 2, 2 |
| Au 59 | 7.327 | 3.408 | 1.689 | held |  | 2, 2, 2 |
| Au 60 | 9.538 | 5.355 | 2.170 | held |  | 2, 2, 2 |

These are the cut slab's bonds that have an atom within 2 Å of the outermost ones, with the same pairs of atoms after relaxing.

| Bond | Count | Mean and range as cut (Å) | Relaxed (Å) |
| --- | --- | --- | --- |
| K–O | 5 | 2.761 (2.62 to 2.94) | 3.122 (2.61 to 4.06) |
| Ta–O | 16 | 1.961 (1.79 to 2.15) | 1.940 (1.76 to 2.18) |
| Rb–O | 8 | 2.893 (2.70 to 3.18) | 3.425 (2.81 to 4.83) |

No surface stress is taken from this slab, since a held atom is under more than 0.5 eV/Å or has lost a neighbour.

By Tersoff and Hamann's rule, an STM's current follows the density of the states between the Fermi level and the bias, at the tip. The tip is set to follow the density that those states have on average 2.5 Å above the outermost atom, or 8 times their largest near 5 Å if that is more. From VASP's partial densities the program returned:

| States | Window on the slab's zero (eV) | Levels in it | Density followed (e/Å³) | Lowest and highest tip (Å) | Corrugation (Å) |
| --- | --- | --- | --- | --- | --- |
| filled | −1.88 to −1.37 | 8 | 2.68e−06 | −1.64 and 1.80 | at least 3.44 |
| empty | 1.20 to 1.71 | 18 | 1.76e−05 | 0.47 and 3.44 | at least 2.97 |

The tip is kept between −2.0 and 5 Å. An image that rests on few levels depends on the k-mesh. A crystal with a gap would have to be doped, or be a thin film on a conductor, to be imaged.

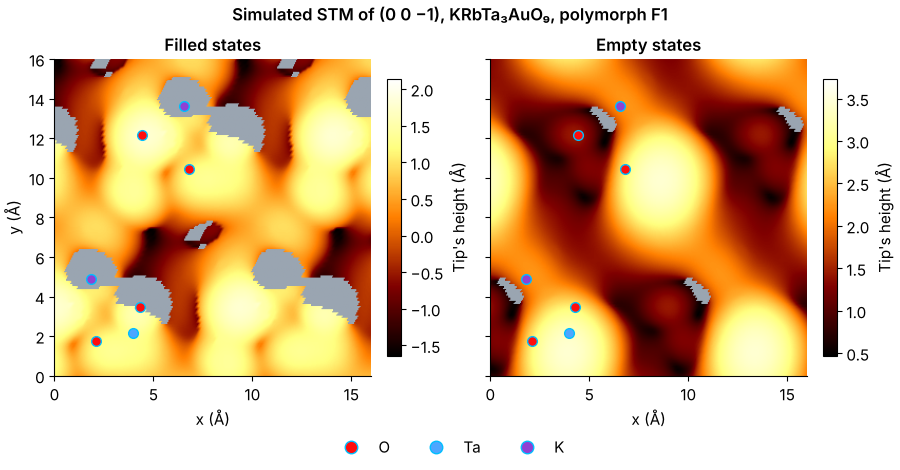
The (001) slab's upper side, which is (0 0 −1), in a simulated constant-current STM, from its filled and empty states within 0.5 eV of the gap. Heights are from the outermost atom, and the atoms within 1.2 Å of that are marked in the left half. In the grey areas the tip came within 1.5 Å of an atom, or within 0.15 Å of its lowest allowed height, before it reached that current, and gaps of under about 1 Å between such areas are grey too.

### What the slabs give

| Face | DFT (J/m²) | PET-MAD (J/m²) | Ratio | 2γ in DFT (meV/Å²) |
| --- | --- | --- | --- | --- |
| (0 1 −1) | 0.710 | 0.732 | 0.97 | 88.7 |
| (001) | 1.082 | 1.089 | 0.99 | 135.0 |

The errors of (0 1 −1) in J/m² are 0.000 for further relaxation, 0.027 for the thickness and 0.000 for the mesh, which combine as √(0.000² + 0.027² + 0.000²) = 0.027. The errors of (001) in J/m² are 0.000 for further relaxation, 0.075 for the thickness and 0.000 for the mesh, which combine as √(0.000² + 0.075² + 0.000²) = 0.075. The mesh's was found on (001), and is taken for every face. The error bars cover further relaxation, the thickness and the mesh. They don't cover the functional's own error.

The least work that parts the crystal along (0 1 −1) is that of making two faces, 2γ = 1.421 J/m². A real crack takes more.

### Other orderings of this polymorph

Each of these is ranked in the same way, and the faces below are calculated in DFT. Its indices refer to its own conventional cell, so they needn't name the same plane.

#### F1-8

It stands for 28% of the weight, and its P1 cell has a = 9.484, b = 9.946 and c = 11.601 Å, α = 77.9°, β = 89.9° and γ = 61.7°. In PET-MAD its faces have (011) 0.777, (1 1 −1) 0.833, (101) 0.837, (110) 0.914, (100) 0.944, (010) 1.008, (111) 1.020, (001) 1.073, (1 0 −1) 1.079, (0 1 −1) 1.090, (1 1 −2) 1.237 and (210) 1.398 J/m².

##### The (011) face of F1-8

The slab has 120 atoms in 2 repeats of the crystal, and as cut is 15.6 Å thick between its outermost atoms, with 15.9 Å of vacuum. Its surface cell is 9.484 by 13.613 Å at 69.8°, with an area of 121.20 Å², and its k-mesh is 2×2×1. The cut breaks 4 Au–O bonds, 8 K–O bonds and 8 Rb–O bonds in each surface cell. For speed the projectors are applied in real space, here and in the crystal's run. Its two sides differ, so a dipole correction is applied, and the energy is the mean of the two. The 38 atoms nearest the middle are held.

The crystal itself is calculated first, in a cell with the same surface vectors and a 2×2×3 mesh, so that errors of the mesh cancel. VASP printed:

```
  FREE ENERGIE OF THE ION-ELECTRON SYSTEM (eV)
  ---------------------------------------------------
  free  energy   TOTEN  =     -1269.23033460 eV

  energy  without entropy=    -1269.23033460  energy(sigma->0) =    -1269.23033460

 POSITION                                       TOTAL-FORCE (eV/Angst)
 -----------------------------------------------------------------------------------
      8.25933      8.52196      3.24967         0.012397      0.000744     -0.001290
      6.59493      8.40577      7.41602        -0.007495     -0.004816     -0.006694
      5.90150      1.47541      1.99293         0.005417     -0.005973     -0.002794
      5.93239     -1.22800      2.36329         0.005799      0.009068     -0.000145
      0.95631     -1.23737      4.87763        -0.012771      0.005262     -0.010562
      5.72821      5.96150      4.14920         0.004667     -0.008437      0.001005
      8.38324     10.33140      1.41778        -0.007231     -0.002615     -0.006457
      3.84822      2.91455      0.88666        -0.001223      0.001041      0.006190
      3.56240      7.34110      3.13889         0.000194     -0.001154      0.011779
      3.52705      9.97008      3.86770         0.002334     -0.006681      0.004019
      3.05774      7.98441      5.90119        -0.010963      0.005142      0.009224
      1.24975      0.09231      2.70376         0.005442     -0.003130      0.003815
      3.49709      4.44474      2.89060         0.001262      0.002643     -0.009003
      1.72173      5.14856      7.31644         0.003491     -0.008708     -0.005119
      5.88164      9.95794      2.39170         0.000721      0.000038     -0.008470
      5.92013      7.32176      1.65846        -0.000218      0.004034     -0.001782
      1.06664      6.93162      4.12862         0.006448      0.000349      0.006148
      0.93975      1.64175      4.69862        -0.002376     -0.000943     -0.004322
      3.81325      5.73443      0.68238         0.017139     -0.010454      0.016588
      3.74761     11.40674      1.39620        -0.002862      0.003415     -0.001893
      8.34031      3.04905      3.61348        -0.003902      0.014577      0.003448
      8.30836      5.72087      3.10360        -0.014141     -0.004625      0.017145
      7.67734      4.88683      5.80635        -0.014719     -0.017307     -0.009312
     10.66512      8.76840      2.31531        -0.010940     -0.003199      0.000346
     -1.25499      0.15555      3.45009         0.015684      0.004640     -0.002740
     -2.94260     -0.02304      7.10533        -0.012707      0.015549     -0.007041
     10.66779      5.84589      1.50804        -0.003770     -0.004755      0.011490
      1.23645      3.00045      2.03286         0.012665      0.001520     -0.004155
      5.66005      3.21311      4.36546         0.005602     -0.006166     -0.002929
     10.35506      9.66608      4.75672        -0.004550      0.006220      0.004384
      8.57909      1.35379      1.22112        -0.000950      0.004722      0.003087
      8.58218      7.62919      0.78648         0.003407     -0.005722     -0.004200
      3.59216     -1.30066      4.02349        -0.000435      0.002031     -0.007372
      3.52523      1.53647      3.56856        -0.007978     -0.004130     -0.000871
      2.99521      0.38093      6.20017         0.015433     -0.010296      0.003075
      6.00893      4.36726      2.12256        -0.008005     -0.004487      0.020016
      6.01546      8.66879      4.82982        -0.001012      0.004933      0.000231
      1.45683      4.37818      4.80198        -0.005944     -0.006337      0.005735
      4.96668      2.08594      6.60908        -0.012643     -0.002928     -0.014407
      4.55899     -1.71632      6.67328         0.003786      0.003570      0.003703
      4.98835      5.97606      6.79332         0.002965     -0.004995      0.001407
      3.25018      0.16983      0.72071         0.001610      0.007447     -0.001323
      9.24266      7.24684      6.46581         0.000449      0.005024      0.003008
      3.42787      8.65789      0.66474        -0.005008     -0.004980     -0.000454
      7.09632      0.00954      1.40661         0.004797      0.003978      0.012418
     -0.01344     -1.56562      3.06932        -0.001913     -0.006441      0.014452
      4.77612      6.08797      2.48696        -0.005021      0.009251     -0.019115
      2.34606      8.42777      4.31770         0.012208     -0.001177     -0.012844
      7.09915      8.85372      1.20138        -0.010558      0.012107      0.007283
      9.47484      7.07991      2.49197         0.002829      0.009098     -0.010429
      0.00156      1.78278      2.86206        -0.007391     -0.003968      0.007345
      7.14830      4.54280      4.12531         0.015695      0.008997     -0.011409
      2.34314      4.35735      1.12925         0.010055     -0.009365     -0.002083
      4.75305      2.75138      2.73052         0.004615      0.006393     -0.007822
      9.45446     10.21926      3.05312         0.001692     -0.012550     -0.002117
      2.41645      0.16719      4.44629        -0.010159      0.007966      0.006818
      0.06735     -1.27771      6.75566        -0.001974     -0.007265     -0.003130
     -0.00110      1.67371      6.54194         0.006690      0.012692     -0.003448
     -2.14303      0.05243      5.26398        -0.004797     -0.009020      0.004395
      6.90545      4.45084      0.31123         0.008159      0.010173     -0.002822
 -----------------------------------------------------------------------------------
    total drift:                                0.008355     -0.001784      0.010319
```

Its 60 atoms have −1269.2303 eV, or −21.15384 eV each, and its largest force is 0.026 eV/Å. Those leftover forces are taken off the slab's, and the work that they do is added back to its energy, so that only the face moves the atoms.

The slab's point 1:

```
       N       E                     dE             d eps       ncg     rms          rms(c)
DAV:   1    -0.252582695175E+04   -0.25258E+04   -0.83648E-04  6315   0.719E-02    0.583E-01
DAV:   2    -0.252583025450E+04   -0.33027E-02   -0.11607E-02  7245   0.264E-01    0.136E+00
DAV:   3    -0.252582722005E+04    0.30344E-02   -0.22403E-02  7215   0.277E-01    0.124E+00
DAV:   4    -0.252582718819E+04    0.31867E-04   -0.13087E-02  7140   0.160E-01    0.941E-01
DAV:   5    -0.252582701019E+04    0.17799E-03   -0.16011E-02  7425   0.165E-01    0.455E-01
DAV:   6    -0.252582787608E+04   -0.86589E-03   -0.28830E-03  7530   0.932E-02    0.361E-01
DAV:   7    -0.252582792211E+04   -0.46022E-04   -0.16779E-03  5115   0.731E-02    0.204E-01
DAV:   8    -0.252582807328E+04   -0.15118E-03   -0.44425E-04  4515   0.532E-02    0.162E-01
DAV:   9    -0.252582813401E+04   -0.60726E-04   -0.19922E-04  4665   0.341E-02    0.545E-02
DAV:  10    -0.252582823373E+04   -0.99720E-04   -0.33836E-05  3900   0.213E-02    0.212E-02
DAV:  11    -0.252582826021E+04   -0.26483E-04   -0.18407E-05  3945   0.196E-02
   1 F= -.25258283E+04 E0= -.25258126E+04  d E =-.312859E-01

  FREE ENERGIE OF THE ION-ELECTRON SYSTEM (eV)
  ---------------------------------------------------
  free  energy   TOTEN  =     -2525.82826021 eV

  energy  without entropy=    -2525.79697435  energy(sigma->0) =    -2525.81261728

 dipolmoment           0.000000      0.000000      0.321661 electrons x Angstroem

 POSITION                                       TOTAL-FORCE (eV/Angst)
 -----------------------------------------------------------------------------------
      1.84352      4.10372      8.49782        -0.176529     -0.118098     -0.365156
      6.55174      9.29921      8.70807        -0.054084     -0.028478     -0.115880
     10.99907     12.49633      8.93387        -0.044981      0.035069      0.070091
      3.72969      5.72562      9.92766        -0.010196     -0.114744     -0.344174
      8.62509      7.64182      9.88316         0.052951     -0.077196      0.032029
      3.66570      2.76792     10.11412        -0.159419     -0.114218      0.115023
      8.46470      1.49410     10.32440         0.121403     -0.071889      0.271074
     13.21069     11.48289     10.50061        -0.007509      0.152320      0.240840
      8.40222     10.37483     10.54080        -0.001136     -0.012573      0.106883
     10.57641      5.82425     10.60656         0.071979     -0.174852     -0.065056
      5.92167      7.31851     10.74271        -0.083509     -0.109630      0.029357
      5.85471      1.48289     11.17941         0.002410      0.049565      0.041422
      1.17930      3.04484     11.23786         0.097540      0.010694     -0.024252
      5.91846      4.36498     11.27916         0.032940     -0.198549     -0.059205
     10.66891      8.77121     11.42321         0.001147      0.096920      0.034548
     10.65579     11.54068     11.58131        -0.027900      0.016823      0.128364
      5.85419      9.98377     11.47680        -0.080612      0.078583      0.116444
      1.23352      0.11637     11.82997         0.028388      0.095857      0.227856
      3.48167      4.42638     12.13222        -0.055569     -0.087021      0.034299
      8.31044      5.72506     12.23423        -0.161406     -0.196189      0.108206
      3.58701      7.38147     12.28040         0.064817     -0.058351     -0.050809
      8.25005      8.53719     12.35553         0.072580      0.018419      0.003924
      8.22617      0.17650     12.58391        -0.261936      0.042774      0.410994
      3.51014      1.53865     12.78309        -0.083957     -0.095272      0.094671
      8.33854      3.03524     12.81859         0.007949     -0.121268      0.034054
     12.99052     10.01206     12.99234        -0.092998      0.014749      0.172002
      8.28208     11.47926     13.15880        -0.236949      0.165307      0.233919
     10.55030      6.93162     13.26392         0.008855      0.138329     -0.102991
      5.72821      5.96150     13.28451         0.287021     -0.055135      0.279961
      5.66005      3.21311     13.50076         0.463690     -0.307646      1.378028
      0.93975      1.64175     13.83392        -0.248113      0.123322      0.563059
     10.35506      9.66608     13.89202        -0.122820      0.146143      0.150644
      5.64623     11.54255     14.01294        -0.329637     -0.047319      0.294032
      7.67734      4.88683     14.94165         0.045464     -0.082507      0.070588
      3.05774      7.98441     15.03650        -0.036944      0.153940     -0.014948
      2.99521      0.38093     15.33547         0.070320      0.019949      0.883609
     11.23099     12.75688     16.24064        -0.080330     -0.053068     -0.968082
     11.20540      5.14856     16.45174        -0.067353     -0.127009     -0.126201
      6.59493      8.40577     16.55132        -0.045509      0.012649     -0.082440
      8.58724      1.60767     17.54493         0.342363      0.075734     -0.280145
      3.87250      3.50244     17.64903        -0.007035     -0.129787     -0.182983
     13.31213     11.56771     17.74921         0.120778     -0.012400     -0.630189
      8.55933     10.00696     18.08368        -0.562567     -0.065097     -0.338804
      8.52160      7.27999     18.25875        -0.487477      0.386889      0.089450
      3.67356      6.20465     18.28034        -0.265354     -0.182553     -0.292476
      5.95811      1.71914     18.37060         0.222235     -0.312295     -0.122120
      1.22458      3.16284     18.54078         0.038672     -0.090041     -0.167636
      5.86272     10.16687     18.72454        -0.015165      0.071389     -0.128357
     10.74612     11.64031     18.81972        -0.061835      0.054005     -0.093268
      1.30375      0.23664     18.98927         0.327883     -0.098985     -0.412440
      5.96322      4.63160     19.19739        -0.009749     -0.031167     -0.035710
      5.91150      7.43554     19.24010         0.246151      0.309552     -0.131229
     10.62851      5.77791     19.24860        -0.059039     -0.017320     -0.022942
     10.63986      8.72693     19.40298        -0.053148      0.079955     -0.146240
      8.28254      0.29235     19.76384         0.048194     -0.052658     -0.275628
      3.57504      1.65064     19.92995        -0.045991     -0.116639     -0.118244
      8.37284      3.18674     20.08268         0.108202     -0.126953     -0.153323
      3.54365      4.41205     20.12708         0.042438     -0.117961     -0.053976
      8.21935      8.80829     20.42152         0.059524      0.085225     -0.139935
     13.03053     10.15565     20.36920         0.149683      0.106691     -0.147801
      8.42599     11.79861     20.37189        -0.155802     -0.056775     -0.021898
      8.30566      5.84084     20.76155         0.028614      0.086619     -0.049007
      3.63896      7.41997     20.85609        -0.061820      0.201467      0.075168
      5.82002      2.79299     21.02078        -0.001417     -0.027844     -0.068318
      1.04625      1.77037     21.05588        -0.029581     -0.167237     -0.211703
      5.74815     11.76131     21.28839        -0.173853      0.112864     -0.150251
     10.51911     10.33233     21.41046        -0.093121      0.069757     -0.023976
      5.61184      5.57825     21.63659         0.012387      0.000247     -0.081842
     10.49640      7.41027     21.62374        -0.033920      0.049204      0.082583
      3.29493      0.79912     22.60309         0.007650     -0.077956     -0.146890
      7.67867      3.93426     22.83814        -0.096904      0.008360     -0.130483
     12.48661      9.00174     23.09116         0.179485      0.019155      0.095509
      9.60273      5.87181      8.18443        -0.022482      0.044596     -0.068740
     10.94050      4.37818     13.93729         0.058916      0.119715     -0.049240
      6.01546      8.66879     13.96512        -0.041625     -0.105759     -0.144949
      4.96668      2.08594     15.74438        -0.051467      0.181232     -0.002631
      9.24890     11.06361     15.80858         0.016418     -0.199865      0.074655
      6.24771      0.18436     21.63194        -0.005698     -0.001601      0.032626
     10.57518      4.44565     21.68071        -0.016540      0.004468      0.008266
      5.29463      7.84739     23.00072        -0.000661     -0.129749      0.070918
      9.92861     10.05762      8.46658         0.053990     -0.052635     -0.080762
      3.67353      8.75611      9.71560        -0.074071     -0.013346     -0.028596
      2.94318      0.15073      9.66390         0.026372     -0.036032     -0.040313
      9.24266      7.24684     15.60112        -0.011591      0.002771      0.112091
      4.98835      5.97606     15.92862         0.001734      0.005467     -0.013197
      8.20186      4.53113     17.52730         0.009324      0.075967      0.253049
     12.71410      8.82299     17.58326        -0.059098     -0.138825      0.156935
      4.46723      3.21272     23.24087        -0.051146      0.081063      0.096637
      2.34622      4.36895     10.18435         0.010793      0.297959      0.368259
      7.12157      8.83923     10.32928         0.010351      0.044873      0.100845
      6.99359      0.02343     10.55397        -0.016115     -0.237974     -0.319271
      4.77150      6.03798     11.59080         0.107048      0.445991      0.207354
      9.49630      7.05390     11.61308         0.000496      0.272882      0.006657
      4.71925      2.82944     11.91736        -0.062119     -0.005128     -0.152895
      9.49756      1.82953     12.01223        -0.007867     -0.088758     -0.364674
      9.44343     10.20875     12.19960        -0.113084     -0.322920     -0.254593
      4.64700     11.23543     12.17011         0.199393     -0.265116     -0.669533
      7.14830      4.54280     13.26061        -0.788301      0.894764     -0.395409
     11.82973      8.42777     13.45301         0.639726     -0.562895     -0.542965
      2.41645      0.16719     13.58160         0.352534      0.034520     -1.004123
      7.11713      0.23060     17.99181        -0.003826      0.367682      0.834000
      2.38947      4.72697     18.06393         0.003365      0.413061      0.473699
      7.07656      8.66271     18.26916         0.759659     -0.710171     -0.379347
      9.58004      1.94266     19.39188        -0.303005      0.322115      0.686691
      4.80063      3.00228     19.35686        -0.004147      0.440246      0.202969
      4.70607     11.36169     19.59335        -0.238068      0.012736      0.528623
      9.55637     10.38967     19.70201         0.594257     -0.342997      0.180859
      4.69194      6.15662     19.94942        -0.049683     -0.410525      0.086536
      9.48750      7.10504     19.95468         0.161647     -0.345538      0.121309
      2.55056      0.45804     21.01889        -0.041052      0.483254      0.479974
      7.10250      4.33895     21.20515         0.069914      0.051283      0.277023
     11.80871      8.83863     21.46495        -0.219092     -0.107290     -0.005663
      6.67003      5.13579      7.93019         0.117049     -0.073177      0.024117
      4.98038      3.41800      8.69705         0.355476      0.043358     -0.034483
      7.61431      3.07483      9.25640        -0.170810      0.263032     -0.267707
      7.34063      0.05243     14.39929         0.692937      0.116173      0.096109
      9.48257      1.67371     15.67725        -0.041415     -0.280320      0.152152
      4.75727     11.50222     15.89097         0.074072      0.282299     -0.003521
      2.19578      0.32408     17.17379        -0.813763     -0.087211      0.086714
      6.84766     10.00446     21.35027         0.210716      0.062479     -0.288075
 -----------------------------------------------------------------------------------
    total drift:                               -0.009496     -0.005557      0.036802
```

The whole job in r²SCAN+rVV10, with the crystal's run, took 372 minutes on a machine with 60 CPU cores. For each point the relaxation's driver returned the following. Its force is the largest on a free atom, after the crystal's are taken off.

| Point | Energy (eV) | Work added back (eV) | Largest force (eV/Å) | Surface energy (J/m²) | Expected further fall (J/m²) | Electronic cycles |
| --- | --- | --- | --- | --- | --- | --- |
| 1 | −2525.8126 | 0.0015 | 0.827 | 0.8361 | 0.0135 | 11 |

At the lowest point, γ = (E_slab + W − N e_crystal)/2A = (−2525.8126 + (0.0015) − 120 × (−21.15384))/(2 × 121.20) = 0.05218 eV/Å², or 0.836 J/m². PET-MAD gave 0.777. The largest force on a held atom is 1.49 eV/Å. No step was taken in DFT, so this is its energy at PET-MAD's geometry, and a step is expected to gain 0.0135 J/m².

The crystal has a gap of 2.45 eV, but this slab has none. Its sides differ, so charge may pass between them, which PET-MAD can't test. So this γ is rough and has no error bar.

Once relaxed it has Rb, O and K outermost on top and Au, K, Rb and O below. The atom that moved most is Au 113, by 2.07 Å. The atoms are numbered in the order of VASP's output. In the table x and y lie in the face and z is the height above the slab's middle, all in Å. The move is from the atom's place in the crystal, and a positive outward move is away from the middle. Neighbours are counted out to the bonds' cutoffs.

| Atom | x | y | z | Move | Outward | Neighbours in the crystal, as cut and relaxed |
| --- | --- | --- | --- | --- | --- | --- |
| O 1 | 1.844 | 4.104 | −7.245 | 0.078 | +0.016 | 4, 2, 2 |
| O 2 | 6.552 | 9.299 | −7.035 | 0.124 | +0.016 | 4, 2, 2 |
| O 3 | 10.999 | 12.496 | −6.809 | 0.327 | −0.110 | 4, 2, 2 |
| O 4 | 3.730 | 5.726 | −5.815 | 0.138 | −0.110 | 4, 4, 3 |
| O 5 | 8.625 | 7.642 | −5.860 | 0.059 | +0.039 | 4, 4, 4 |
| O 6 | 3.666 | 2.768 | −5.629 | 0.252 | −0.092 | 4, 4, 4 |
| O 7 | 8.465 | 1.494 | −5.419 | 0.184 | +0.032 | 3, 2, 3 |
| O 8 | 13.211 | 11.483 | −5.242 | 0.085 | +0.031 | 4, 3, 3 |
| O 9 | 8.402 | 10.375 | −5.202 | 0.049 | +0.012 | 4, 4, 4 |
| O 10 | 10.576 | 5.824 | −5.136 | 0.101 | +0.037 | 3, 3, 3 |
| O 11 | 5.922 | 7.319 | −5.000 | 0.051 | +0.051 | 4, 4, 4 |
| O 12 | 5.855 | 1.483 | −4.564 | 0.070 | −0.051 | 3, 3, 2 |
| O 13 | 1.179 | 3.045 | −4.505 | 0.100 | −0.070 | 4, 3, 3 |
| O 14 | 5.918 | 4.365 | −4.464 | 0.093 | −0.021 | 3, 3, 2 |
| O 15 | 10.669 | 8.771 | −4.320 | 0.028 | +0.027 | 3, 3, 4 |
| O 16 | 10.656 | 11.541 | −4.162 | 0.090 | −0.083 | 2, 2, 2 |
| O 17 | 5.854 | 9.984 | −4.266 | 0.063 | +0.050 | 4, 4, 4 |
| O 18 | 1.234 | 0.116 | −3.913 | 0.030 | +0.009 | 4, 4, 4 |
| O 19 | 3.482 | 4.426 | −3.611 | 0.109 | −0.106 | 4, 4, 3 |
| O 20 | 8.310 | 5.725 | −3.509 | 0.007 | +0.005 | 3, 3, 3 |
| O 21 | 3.587 | 7.381 | −3.463 | 0.048 | −0.006 | 4, 4, 4 |
| O 22 | 8.250 | 8.537 | −3.387 | 0.034 | +0.029 | 3, 3, 3 |
| O 23 | 8.226 | 0.176 | −3.159 | 0.021 | +0.001 | 3, 3, 3 |
| O 24 | 3.510 | 1.539 | −2.960 | 0.081 | −0.079 | 4, 4, 3 |
| O 25 | 8.339 | 3.035 | −2.924 | 0.071 | −0.070 | 3, 3, 3 |
| O 26 | 12.991 | 10.012 | −2.751 | 0.048 | +0.011 | 3, 3, 3 |
| O 27 | 8.282 | 11.479 | −2.584 | held |  | 3, 3, 3 |
| O 28 | 10.550 | 6.932 | −2.479 | held |  | 4, 4, 4 |
| O 29 | 5.728 | 5.962 | −2.458 | held |  | 4, 4, 4 |
| O 30 | 5.660 | 3.213 | −2.242 | held |  | 3, 3, 3 |
| O 31 | 0.940 | 1.642 | −1.909 | held |  | 4, 4, 4 |
| O 32 | 10.355 | 9.666 | −1.851 | held |  | 4, 4, 4 |
| O 33 | 5.646 | 11.543 | −1.730 | held |  | 4, 4, 4 |
| O 34 | 7.677 | 4.887 | −0.801 | held |  | 5, 5, 5 |
| O 35 | 3.058 | 7.984 | −0.706 | held |  | 4, 4, 4 |
| O 36 | 2.995 | 0.381 | −0.407 | held |  | 4, 4, 4 |
| O 37 | 11.231 | 12.757 | 0.498 | held |  | 4, 4, 4 |
| O 38 | 11.205 | 5.149 | 0.709 | held |  | 4, 4, 4 |
| O 39 | 6.595 | 8.406 | 0.808 | held |  | 4, 4, 4 |
| O 40 | 8.587 | 1.608 | 1.802 | held |  | 4, 4, 4 |
| O 41 | 3.873 | 3.502 | 1.906 | held |  | 4, 4, 4 |
| O 42 | 13.312 | 11.568 | 2.006 | held |  | 4, 4, 4 |
| O 43 | 8.559 | 10.007 | 2.341 | held |  | 3, 3, 3 |
| O 44 | 8.522 | 7.280 | 2.516 | held |  | 4, 4, 4 |
| O 45 | 3.674 | 6.205 | 2.537 | held |  | 4, 4, 4 |
| O 46 | 5.958 | 1.719 | 2.628 | held |  | 3, 3, 3 |
| O 47 | 1.225 | 3.163 | 2.798 | 0.040 | +0.020 | 4, 4, 4 |
| O 48 | 5.863 | 10.167 | 2.982 | 0.138 | −0.131 | 3, 3, 3 |
| O 49 | 10.746 | 11.640 | 3.077 | 0.089 | −0.076 | 4, 4, 4 |
| O 50 | 1.304 | 0.237 | 3.246 | 0.007 | +0.004 | 3, 3, 3 |
| O 51 | 5.963 | 4.632 | 3.454 | 0.023 | +0.020 | 3, 3, 3 |
| O 52 | 5.912 | 7.436 | 3.497 | 0.018 | +0.014 | 2, 2, 2 |
| O 53 | 10.629 | 5.778 | 3.506 | 0.060 | −0.006 | 4, 4, 4 |
| O 54 | 10.640 | 8.727 | 3.660 | 0.180 | −0.163 | 4, 4, 3 |
| O 55 | 8.283 | 0.292 | 4.021 | 0.030 | +0.011 | 4, 4, 4 |
| O 56 | 3.575 | 1.651 | 4.187 | 0.071 | −0.036 | 3, 3, 3 |
| O 57 | 8.373 | 3.187 | 4.340 | 0.093 | +0.081 | 4, 4, 4 |
| O 58 | 3.544 | 4.412 | 4.384 | 0.023 | +0.015 | 3, 3, 3 |
| O 59 | 8.219 | 8.808 | 4.679 | 0.109 | +0.109 | 3, 3, 3 |
| O 60 | 13.031 | 10.156 | 4.626 | 0.082 | −0.062 | 4, 3, 3 |
| O 61 | 8.426 | 11.799 | 4.629 | 0.177 | −0.104 | 3, 3, 3 |
| O 62 | 8.306 | 5.841 | 5.019 | 0.032 | +0.031 | 3, 3, 3 |
| O 63 | 3.639 | 7.420 | 5.113 | 0.099 | −0.030 | 3, 3, 3 |
| O 64 | 5.820 | 2.793 | 5.278 | 0.038 | +0.030 | 4, 4, 4 |
| O 65 | 1.046 | 1.770 | 5.313 | 0.083 | +0.044 | 4, 3, 3 |
| O 66 | 5.748 | 11.761 | 5.545 | 0.162 | +0.060 | 3, 2, 3 |
| O 67 | 10.519 | 10.332 | 5.668 | 0.193 | −0.151 | 4, 3, 3 |
| O 68 | 5.612 | 5.578 | 5.894 | 0.054 | +0.017 | 4, 4, 4 |
| O 69 | 10.496 | 7.410 | 5.881 | 0.139 | −0.116 | 4, 3, 3 |
| O 70 | 3.295 | 0.799 | 6.860 | 0.336 | −0.066 | 5, 3, 3 |
| O 71 | 7.679 | 3.934 | 7.095 | 0.187 | +0.074 | 4, 2, 3 |
| O 72 | 12.487 | 9.002 | 7.348 | 0.051 | +0.028 | 4, 2, 2 |
| K 73 | 9.603 | 5.872 | −7.558 | 0.387 | −0.167 | 6, 3, 3 |
| K 74 | 10.941 | 4.378 | −1.806 | held |  | 8, 8, 8 |
| K 75 | 6.015 | 8.669 | −1.778 | held |  | 9, 9, 9 |
| K 76 | 4.967 | 2.086 | 0.001 | held |  | 6, 6, 6 |
| K 77 | 9.249 | 11.064 | 0.066 | held |  | 6, 6, 6 |
| K 78 | 6.248 | 0.184 | 5.889 | 0.076 | −0.033 | 8, 7, 7 |
| K 79 | 10.575 | 4.446 | 5.938 | 0.235 | −0.012 | 9, 8, 8 |
| K 80 | 5.295 | 7.847 | 7.258 | 1.298 | −0.535 | 6, 3, 3 |
| Rb 81 | 9.929 | 10.058 | −7.276 | 0.354 | −0.265 | 6, 3, 4 |
| Rb 82 | 3.674 | 8.756 | −6.027 | 0.278 | +0.084 | 8, 7, 7 |
| Rb 83 | 2.943 | 0.151 | −6.079 | 0.363 | +0.192 | 6, 5, 3 |
| Rb 84 | 9.243 | 7.247 | −0.142 | held |  | 6, 6, 6 |
| Rb 85 | 4.988 | 5.976 | 0.186 | held |  | 6, 6, 6 |
| Rb 86 | 8.202 | 4.531 | 1.784 | held |  | 8, 8, 8 |
| Rb 87 | 12.714 | 8.823 | 1.840 | held |  | 6, 6, 6 |
| Rb 88 | 4.467 | 3.213 | 7.498 | 0.143 | −0.087 | 6, 3, 4 |
| Ta 89 | 2.346 | 4.369 | −5.559 | 0.081 | +0.080 | 6, 6, 5 |
| Ta 90 | 7.122 | 8.839 | −5.414 | 0.028 | +0.007 | 5, 5, 5 |
| Ta 91 | 6.994 | 0.023 | −5.189 | 0.104 | −0.012 | 5, 5, 5 |
| Ta 92 | 4.771 | 6.038 | −4.152 | 0.059 | +0.031 | 6, 6, 6 |
| Ta 93 | 9.496 | 7.054 | −4.130 | 0.037 | +0.014 | 6, 6, 6 |
| Ta 94 | 4.719 | 2.829 | −3.826 | 0.099 | −0.052 | 6, 6, 6 |
| Ta 95 | 9.498 | 1.830 | −3.731 | 0.051 | −0.015 | 6, 6, 6 |
| Ta 96 | 9.443 | 10.209 | −3.543 | 0.019 | −0.011 | 6, 6, 6 |
| Ta 97 | 4.647 | 11.235 | −3.573 | 0.050 | +0.035 | 6, 6, 6 |
| Ta 98 | 7.148 | 4.543 | −2.482 | held |  | 5, 5, 5 |
| Ta 99 | 11.830 | 8.428 | −2.290 | held |  | 5, 5, 5 |
| Ta 100 | 2.416 | 0.167 | −2.161 | held |  | 6, 6, 6 |
| Ta 101 | 7.117 | 0.231 | 2.249 | held |  | 6, 6, 6 |
| Ta 102 | 2.389 | 4.727 | 2.321 | held |  | 5, 5, 5 |
| Ta 103 | 7.077 | 8.663 | 2.526 | held |  | 5, 5, 5 |
| Ta 104 | 9.580 | 1.943 | 3.649 | 0.055 | +0.042 | 6, 6, 6 |
| Ta 105 | 4.801 | 3.002 | 3.614 | 0.061 | +0.002 | 6, 6, 6 |
| Ta 106 | 4.706 | 11.362 | 3.850 | 0.051 | 0.000 | 6, 6, 6 |
| Ta 107 | 9.556 | 10.390 | 3.959 | 0.104 | −0.023 | 6, 6, 6 |
| Ta 108 | 4.692 | 6.157 | 4.207 | 0.090 | +0.034 | 6, 6, 6 |
| Ta 109 | 9.488 | 7.105 | 4.212 | 0.047 | +0.023 | 6, 6, 6 |
| Ta 110 | 2.551 | 0.458 | 5.276 | 0.124 | +0.031 | 5, 5, 5 |
| Ta 111 | 7.103 | 4.339 | 5.462 | 0.049 | +0.025 | 5, 5, 5 |
| Ta 112 | 11.809 | 8.839 | 5.722 | 0.173 | +0.156 | 6, 6, 5 |
| Au 113 | 6.670 | 5.136 | −7.813 | 2.071 | +0.020 | 2, 1, 0 |
| Au 114 | 4.980 | 3.418 | −7.046 | 0.806 | −0.533 | 2, 1, 1 |
| Au 115 | 7.614 | 3.075 | −6.487 | 1.559 | +0.190 | 2, 1, 1 |
| Au 116 | 7.341 | 0.052 | −1.344 | held |  | 2, 2, 2 |
| Au 117 | 9.483 | 1.674 | −0.066 | held |  | 2, 2, 2 |
| Au 118 | 4.757 | 11.502 | 0.148 | held |  | 2, 2, 2 |
| Au 119 | 2.196 | 0.324 | 1.431 | held |  | 2, 2, 2 |
| Au 120 | 6.848 | 10.004 | 5.607 | 1.585 | −0.776 | 2, 1, 2 |

These are the cut slab's bonds that have an atom within 2 Å of the outermost ones, with the same pairs of atoms after relaxing.

| Bond | Count | Mean and range as cut (Å) | Relaxed (Å) |
| --- | --- | --- | --- |
| Au–O | 4 | 2.049 (2.02 to 2.08) | 2.656 (2.04 to 3.60) |
| K–O | 21 | 2.939 (2.61 to 3.45) | 2.879 (2.49 to 3.49) |
| Ta–O | 21 | 1.964 (1.79 to 2.10) | 1.958 (1.77 to 2.37) |
| Rb–O | 18 | 2.964 (2.70 to 3.27) | 2.945 (2.59 to 3.54) |

Over the orderings F1-1 and F1-8, which stand for 96% of the weight at 300 K, the lowest face in DFT averages roughly 0.75 J/m². No spread is given, since the mean includes a slab with no error bar. The weighted mean is (0.678 × 0.710 + 0.282 × 0.836)/0.960 = 0.747 J/m².

### Result

Of the 2 faces calculated in r²SCAN+rVV10, the lowest is (0 1 −1) at 0.71 ± 0.03 J/m², with O, K and Rb outermost. Its cut breaks 8 K–O bonds, 4 Au–O bonds and 8 Rb–O bonds in each surface cell. Making two such faces takes 2γ = 1.42 J/m², or 89 meV/Å². Next comes (001) at 1.08 ± 0.07 J/m². PET-MAD gives 0.73 and 1.09 for these. The error bars cover further relaxation, the thickness and the mesh. They don't cover the functional's own error. In PET-MAD the 11 faces run from 0.73 to 1.33 J/m².

By PET-MAD's energies the equilibrium crystal has the most area on (0 1 −1) (29% of its area), (101) (21%) and (−1 1 1) (20%), with a mean of 0.85 J/m².

### Limits

The faces are clean, in vacuum and at 0 K, and have the crystal's own composition. A rearrangement that one shake missed, a reconstruction in a larger cell, another termination or adsorbed molecules could lower them. The two sides of (001) differ, so its energy is their mean. The shape lacks (5 −3 5), which gave no usable slab and might take a share of it. In PET-MAD an atom moves over 2 Å on (010) and (2 −1 0), which may be a reaction. DFT didn't check that, and the ranking depends on it. Spin–orbit coupling is left out, though it is strong in Ta and Au.

Further known sources of error: the slab's atoms that were held still.

## Band edges against the vacuum of KRbTa₃AuO₉, polymorph F1

### Set-up

The slabs are cut from F1-1, the ordering of polymorph F1 that stands for the most weight at 300 K, 68%. The slabs are those of the surface energies, with the same indices.

A crystal's levels have no zero of their own, so a slab ties them to the vacuum. A thin slab's own levels are moved by its faces and by confinement, so the crystal's edges are carried into it instead, by the potential at the cores of the atoms in its middle. The ionisation energy runs from the valence top to the vacuum, and the electron affinity from the conduction bottom. Both depend on the face, through its dipole.

### The crystal

In r²SCAN+rVV10 on a 3×3×2 mesh, VASP printed the potential at each atom's core, and the levels at the k-points of the two edges:

```
 average (electrostatic) potential at core
       1-119.2556       2-119.2225       3-119.8717       4-119.6715       5-120.0027
       6-119.5941       7-119.3051       8-119.9364       9-119.7768      10-119.7274
      11-118.9894      12-119.8230      13-119.8230      14-118.9894      15-119.7768
      16-119.7274      17-119.3051      18-119.9364      19-120.0027      20-119.5941
      21-119.8717      22-119.6715      23-119.2225      24-119.2556      25-120.1020
      26-120.1548      27-119.8578      28-120.1072      29-119.6752      30-119.3893
      31-119.6752      32-119.3893      33-119.8578      34-120.1072      35-120.1548
      36-120.1020      37 -81.2019      38 -81.2019      39 -81.1839      40 -81.1839
      41 -56.1541      42 -55.8308      43 -55.8308      44 -56.1541      45 -96.6404
      46 -96.9545      47 -96.9545      48 -96.3863      49 -96.3863      50 -96.9393
      51 -97.1815      52 -96.6404      53 -97.2415      54 -97.1815      55 -96.9393
      56 -97.2415      57 -94.3861      58 -94.3861      59 -94.4332      60 -94.4332

 k-point     6 :       0.0000    0.0000    0.5000
  band No.  band energies     occupation 
    258       2.9803      2.00000
    259       3.5159      2.00000
    260       3.8622      2.00000
    261       6.4067      0.00000
    262       6.5191      0.00000
    263       6.5965      0.00000

 k-point     5 :      -0.3333    0.3333    0.0000
  band No.  band energies     occupation 
    258       2.9807      2.00000
    259       3.5199      2.00000
    260       3.8294      2.00000
    261       6.3065      0.00000
    262       6.4969      0.00000
    263       6.7004      0.00000
```

The highest filled level is 3.862 eV and the lowest empty one 6.306, on the crystal's own zero. The band structure of this state, which has more k-points and is given with its DFT results, found its top 0.000 eV above the mesh's, so at 3.862 eV, and a gap of 2.445.

### The (0 1 −1) face

The slab has 120 atoms in 2 repeats of the crystal, and as cut is 15.5 Å thick. No thicker one was run in DFT.

This is VASP's electrostatic energy of an electron, averaged over planes, on the slab's own zero. Each pair is a height above the slab's middle in Å and the energy in eV.

```
−15.18 3.999; −14.68 3.999; −14.18 3.999; −13.68 4.000; −13.18 4.000; −12.68 4.001; −12.18 4.002; −11.68 4.003; −11.18 4.004; −10.68 4.004; −10.18 4.005; −9.68 4.003; −9.18 3.993; −8.68 3.943; −8.18 3.646; −7.68 1.950; −7.18 −1.509; −6.68 −1.433; −6.18 −2.527; −5.68 −6.135; −5.18 −5.785; −4.68 −5.241; −4.18 −7.895; −3.68 −7.984; −3.18 −6.126; −2.68 −5.633; −2.18 −5.577; −1.68 −3.560; −1.18 0.003; −0.68 −1.498; −0.18 −3.289; 0.32 −2.955; 0.82 −0.853; 1.32 −0.443; 1.82 −4.597; 2.32 −5.602; 2.82 −5.476; 3.32 −6.801; 3.82 −7.987; 4.32 −7.490; 4.82 −4.831; 5.32 −6.230; 5.82 −5.473; 6.32 −1.540; 6.82 −1.826; 7.32 −0.634; 7.82 2.700; 8.32 3.787; 8.82 3.966; 9.32 3.998; 9.82 4.004; 10.32 4.005; 10.82 4.004; 11.32 4.003; 11.82 4.003; 12.32 4.002; 12.82 4.001; 13.32 4.000; 13.82 4.000; 14.32 3.999; 14.82 3.999; 15.32 3.999
```

The vacuum level, read 1.5 Å from the cell's edge, is 3.999 eV. It changes by 0.001 eV over the next 0.7 Å inward.

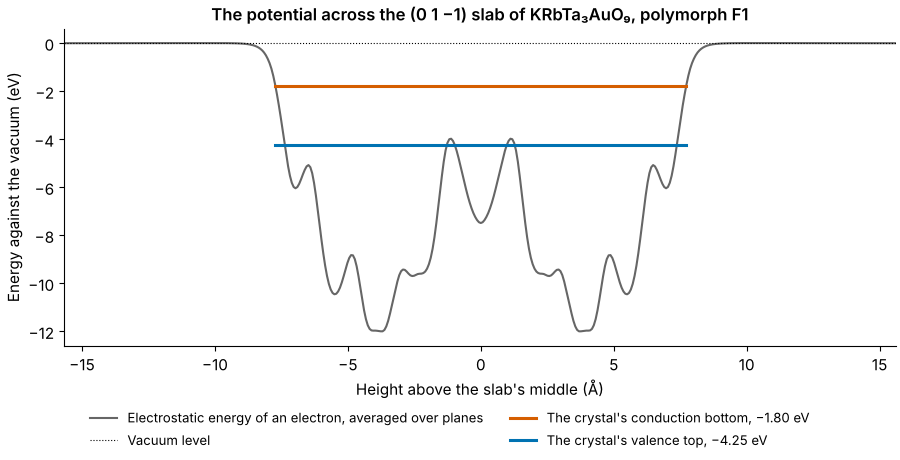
The potential across the (0 1 −1) slab in r²SCAN+rVV10, with the crystal's band edges placed on it.

VASP printed the potential at each atom's core, and the levels at the k-points of the slab's highest filled one and its lowest empty one:

```
 average (electrostatic) potential at core
       1-122.9300       2-124.1214       3-123.0324       4-123.2932       5-123.5357
       6-124.1514       7-124.3698       8-123.8743       9-123.3995      10-123.7689
      11-123.6678      12-123.8318      13-123.9280      14-123.9898      15-123.3508
      16-123.9670      17-123.9284      18-124.0471      19-123.5088      20-123.7110
      21-123.6793      22-123.4703      23-124.2816      24-124.3416      25-123.9283
      26-124.0027      27-124.1080      28-123.4583      29-123.3197      30-123.7267
      31-124.1210      32-123.5518      33-124.2808      34-123.1374      35-123.2746
      36-124.2856      37-124.2856      38-123.2746      39-123.1374      40-124.2808
      41-123.5518      42-124.1210      43-123.7267      44-123.3196      45-123.4583
      46-124.1081      47-124.0026      48-123.9283      49-124.3417      50-124.2816
      51-123.4703      52-123.6793      53-123.7110      54-123.5088      55-124.0471
      56-123.9285      57-123.9670      58-123.3508      59-123.9898      60-123.9280
      61-123.8318      62-123.6678      63-123.7689      64-123.3995      65-123.8742
      66-124.3696      67-124.1515      68-123.5358      69-123.2932      70-123.0325
      71-124.1214      72-122.9301      73 -86.1342      74 -86.0232      75 -85.3745
      76 -85.3183      77 -85.3183      78 -85.3745      79 -86.0232      80 -86.1343
      81 -61.4618      82 -60.8725      83 -59.7954      84 -60.2102      85 -60.2102
      86 -59.7954      87 -60.8725      88 -61.4618      89-100.5404      90-100.4891
      91-101.2669      92-100.9287      93-100.9564      94-101.2486      95-101.2731
      96-101.1760      97-101.2173      98-100.6706      99-100.5481     100-101.3696
     101-101.3697     102-100.5481     103-100.6706     104-101.2173     105-101.1761
     106-101.2731     107-101.2487     108-100.9565     109-100.9287     110-101.2668
     111-100.4891     112-100.5404     113 -98.8738     114 -98.7987     115 -98.5592
     116 -98.5482     117 -98.5482     118 -98.5592     119 -98.7986     120 -98.8738

 k-point     1 :       0.0000    0.0000    0.0000
  band No.  band energies     occupation 
    518      -1.0945      2.00000
    519      -0.6421      2.00000
    520      -0.3138      2.00000
    521       2.1989      0.00000
    522       2.2421      0.00000
    523       2.2560      0.00000

 k-point     2 :       0.5000    0.0000    0.0000
  band No.  band energies     occupation 
    518      -1.0914      2.00000
    519      -0.6424      2.00000
    520      -0.3377      2.00000
    521       2.1868      0.00000
    522       2.2335      0.00000
    523       2.2770      0.00000
```

The potential at each atom's core, in eV, is compared with that at the same site of the crystal. The atoms marked as inner give the shift between the two zeros, and the others show how far the face's influence reaches.

| Atom | Height (Å) | In the slab | In the crystal | Shift | Inner |
| --- | --- | --- | --- | --- | --- |
| O 1 | −7.29 | −122.930 | −120.155 | −2.775 |  |
| K 73 | −7.24 | −86.134 | −81.184 | −4.950 |  |
| Rb 81 | −7.15 | −61.462 | −56.154 | −5.308 |  |
| O 3 | −6.99 | −123.032 | −118.989 | −4.043 |  |
| O 2 | −6.90 | −124.121 | −119.222 | −4.899 |  |
| Au 113 | −6.67 | −98.874 | −94.386 | −4.488 |  |
| Rb 82 | −6.59 | −60.873 | −55.831 | −5.042 |  |
| O 4 | −5.87 | −123.293 | −120.003 | −3.290 |  |
| O 5 | −5.85 | −123.536 | −119.389 | −4.146 |  |
| K 74 | −5.84 | −86.023 | −81.202 | −4.821 |  |
| O 6 | −5.71 | −124.151 | −119.936 | −4.215 |  |
| Ta 89 | −5.68 | −100.540 | −97.242 | −3.299 |  |
| Au 114 | −5.56 | −98.799 | −94.433 | −4.365 |  |
| O 7 | −5.49 | −124.370 | −119.675 | −4.695 |  |
| Ta 90 | −5.42 | −100.489 | −96.386 | −4.103 |  |
| O 8 | −5.29 | −123.874 | −119.594 | −4.280 |  |
| O 9 | −5.22 | −123.400 | −119.305 | −4.094 |  |
| Ta 91 | −5.13 | −101.267 | −96.640 | −4.627 |  |
| O 10 | −5.11 | −123.769 | −119.858 | −3.911 |  |
| O 11 | −5.00 | −123.668 | −119.727 | −3.940 |  |
| O 14 | −4.59 | −123.990 | −120.102 | −3.888 |  |
| O 13 | −4.55 | −123.928 | −120.107 | −3.821 |  |
| O 15 | −4.37 | −123.351 | −119.256 | −4.095 |  |
| O 16 | −4.36 | −123.967 | −119.671 | −4.296 |  |
| O 17 | −4.26 | −123.928 | −119.777 | −4.152 |  |
| Ta 92 | −4.19 | −100.929 | −96.954 | −3.974 |  |
| O 12 | −4.19 | −123.832 | −119.872 | −3.960 |  |
| Ta 93 | −4.17 | −100.956 | −96.939 | −4.017 |  |
| O 18 | −3.95 | −124.047 | −119.823 | −4.224 |  |
| Ta 94 | −3.83 | −101.249 | −97.181 | −4.067 |  |
| Ta 95 | −3.78 | −101.273 | −97.181 | −4.092 |  |
| O 19 | −3.66 | −123.509 | −119.823 | −3.686 |  |
| Ta 96 | −3.56 | −101.176 | −96.939 | −4.237 |  |
| Ta 97 | −3.54 | −101.217 | −96.954 | −4.263 |  |
| O 20 | −3.54 | −123.711 | −119.777 | −3.934 |  |
| O 21 | −3.45 | −123.679 | −119.671 | −4.008 |  |
| O 22 | −3.39 | −123.470 | −119.256 | −4.215 |  |
| O 23 | −3.22 | −124.282 | −120.102 | −4.180 |  |
| O 24 | −2.96 | −124.342 | −120.107 | −4.234 |  |
| O 25 | −2.91 | −123.928 | −119.872 | −4.057 |  |
| O 26 | −2.79 | −124.003 | −119.727 | −4.275 |  |
| O 27 | −2.61 | −124.108 | −119.858 | −4.250 | yes |
| O 28 | −2.51 | −123.458 | −119.305 | −4.153 | yes |
| Ta 98 | −2.47 | −100.671 | −96.640 | −4.030 | yes |
| O 29 | −2.46 | −123.320 | −119.594 | −3.726 | yes |
| Ta 99 | −2.32 | −100.548 | −96.386 | −4.162 | yes |
| O 30 | −2.28 | −123.727 | −119.675 | −4.051 | yes |
| Ta 100 | −2.20 | −101.370 | −97.242 | −4.128 | yes |
| O 31 | −1.95 | −124.121 | −119.936 | −4.185 | yes |
| O 32 | −1.88 | −123.552 | −119.389 | −4.162 | yes |
| K 75 | −1.80 | −85.374 | −81.202 | −4.173 | yes |
| Rb 83 | −1.76 | −59.795 | −55.831 | −3.965 | yes |
| O 33 | −1.75 | −124.281 | −120.003 | −4.278 | yes |
| Au 115 | −1.39 | −98.559 | −94.433 | −4.126 | yes |
| O 34 | −0.77 | −123.137 | −118.989 | −4.148 | yes |
| O 35 | −0.75 | −123.275 | −119.222 | −4.052 | yes |
| O 36 | −0.44 | −124.286 | −120.155 | −4.131 | yes |
| Rb 84 | −0.23 | −60.210 | −56.154 | −4.056 | yes |
| Au 116 | −0.11 | −98.548 | −94.386 | −4.162 | yes |
| K 76 | −0.02 | −85.318 | −81.184 | −4.134 | yes |
| K 77 | 0.02 | −85.318 | −81.184 | −4.134 | yes |
| Au 117 | 0.11 | −98.548 | −94.386 | −4.162 | yes |
| Rb 85 | 0.23 | −60.210 | −56.154 | −4.056 | yes |
| O 37 | 0.44 | −124.286 | −120.155 | −4.131 | yes |
| O 38 | 0.75 | −123.275 | −119.222 | −4.052 | yes |
| O 39 | 0.77 | −123.137 | −118.989 | −4.148 | yes |
| Au 118 | 1.39 | −98.559 | −94.433 | −4.126 | yes |
| O 40 | 1.75 | −124.281 | −120.003 | −4.278 | yes |
| Rb 86 | 1.76 | −59.795 | −55.831 | −3.965 | yes |
| K 78 | 1.80 | −85.374 | −81.202 | −4.173 | yes |
| O 41 | 1.88 | −123.552 | −119.389 | −4.162 | yes |
| O 42 | 1.95 | −124.121 | −119.936 | −4.185 | yes |
| Ta 101 | 2.20 | −101.370 | −97.242 | −4.128 | yes |
| O 43 | 2.28 | −123.727 | −119.675 | −4.051 | yes |
| Ta 102 | 2.32 | −100.548 | −96.386 | −4.162 | yes |
| O 44 | 2.46 | −123.320 | −119.594 | −3.725 | yes |
| Ta 103 | 2.47 | −100.671 | −96.640 | −4.030 | yes |
| O 45 | 2.51 | −123.458 | −119.305 | −4.153 | yes |
| O 46 | 2.61 | −124.108 | −119.858 | −4.250 | yes |
| O 47 | 2.79 | −124.003 | −119.727 | −4.275 |  |
| O 48 | 2.91 | −123.928 | −119.872 | −4.057 |  |
| O 49 | 2.96 | −124.342 | −120.107 | −4.234 |  |
| O 50 | 3.22 | −124.282 | −120.102 | −4.180 |  |
| O 51 | 3.39 | −123.470 | −119.256 | −4.215 |  |
| O 52 | 3.45 | −123.679 | −119.671 | −4.008 |  |
| O 53 | 3.54 | −123.711 | −119.777 | −3.934 |  |
| Ta 104 | 3.54 | −101.217 | −96.954 | −4.263 |  |
| Ta 105 | 3.56 | −101.176 | −96.939 | −4.237 |  |
| O 54 | 3.66 | −123.509 | −119.823 | −3.686 |  |
| Ta 106 | 3.78 | −101.273 | −97.181 | −4.092 |  |
| Ta 107 | 3.83 | −101.249 | −97.181 | −4.067 |  |
| O 55 | 3.95 | −124.047 | −119.823 | −4.224 |  |
| Ta 108 | 4.17 | −100.957 | −96.939 | −4.017 |  |
| O 61 | 4.19 | −123.832 | −119.872 | −3.960 |  |
| Ta 109 | 4.19 | −100.929 | −96.954 | −3.974 |  |
| O 56 | 4.26 | −123.928 | −119.777 | −4.152 |  |
| O 57 | 4.36 | −123.967 | −119.671 | −4.296 |  |
| O 58 | 4.37 | −123.351 | −119.256 | −4.095 |  |
| O 60 | 4.55 | −123.928 | −120.107 | −3.821 |  |
| O 59 | 4.59 | −123.990 | −120.102 | −3.888 |  |
| O 62 | 5.00 | −123.668 | −119.727 | −3.940 |  |
| O 63 | 5.11 | −123.769 | −119.858 | −3.911 |  |
| Ta 110 | 5.13 | −101.267 | −96.640 | −4.626 |  |
| O 64 | 5.22 | −123.400 | −119.305 | −4.094 |  |
| O 65 | 5.29 | −123.874 | −119.594 | −4.280 |  |
| Ta 111 | 5.42 | −100.489 | −96.386 | −4.103 |  |
| O 66 | 5.49 | −124.370 | −119.675 | −4.694 |  |
| Au 119 | 5.56 | −98.799 | −94.433 | −4.365 |  |
| Ta 112 | 5.68 | −100.540 | −97.242 | −3.299 |  |
| O 67 | 5.71 | −124.151 | −119.936 | −4.215 |  |
| K 79 | 5.84 | −86.023 | −81.202 | −4.821 |  |
| O 68 | 5.85 | −123.536 | −119.389 | −4.146 |  |
| O 69 | 5.87 | −123.293 | −120.003 | −3.290 |  |
| Rb 87 | 6.59 | −60.873 | −55.831 | −5.042 |  |
| Au 120 | 6.67 | −98.874 | −94.386 | −4.488 |  |
| O 71 | 6.90 | −124.121 | −119.222 | −4.899 |  |
| O 70 | 6.99 | −123.032 | −118.989 | −4.043 |  |
| Rb 88 | 7.15 | −61.462 | −56.154 | −5.308 |  |
| K 80 | 7.24 | −86.134 | −81.184 | −4.950 |  |
| O 72 | 7.29 | −122.930 | −120.155 | −2.775 |  |

The 38 inner atoms' mean shift is −4.109 eV, with a scatter of 0.116.

So the crystal's valence top lies at 3.862 + (−4.109) = −0.247 eV on the slab's zero. The ionisation energy is 3.999 − (−0.247) = 4.246 eV. The electron affinity is that less the gap, 4.246 − 2.445 = 1.801 eV.

At each point of the relaxation the driver returned the mean vacuum level and the held cores' mean potential, in eV.

| Point | Vacuum | Cores | Difference |
| --- | --- | --- | --- |
| 1 | 4.003 | −106.728 | 110.731 |
| 2 | 3.999 | −106.719 | 110.718 |

For both energies the error in eV is 0.116 for the inner cores' scatter, 0.013 for the last step of the relaxation and 0.004 for the mesh, which combine as √(0.116² + 0.013² + 0.004²) = 0.117, with the mesh's taken from (001). The slab's highest filled level lies 0.07 eV below the crystal's valence top. Within the atoms' spheres it is 69% Au d, 16% O p and 10% Au s, with 2% on the 33% of the atoms that lie within 2.5 Å of the outermost. The slab's lowest empty level lies 0.01 eV below the crystal's conduction bottom. Within the atoms' spheres it is 73% Ta d, 11% O p and 6% Au d, with 20% on the 33% of the atoms that lie within 2.5 Å of the outermost.

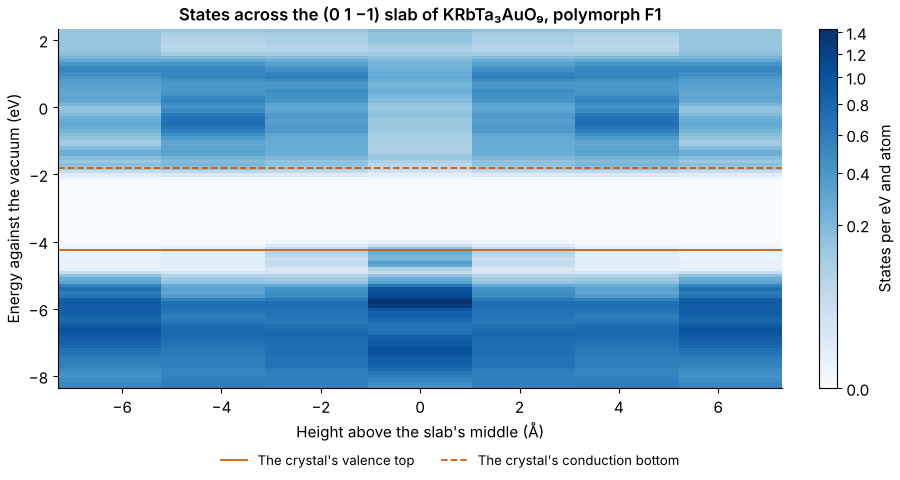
The density of states in slices across the (0 1 −1) slab in r²SCAN+rVV10, counting only what lies within the atoms' spheres, with each atom shared between its two nearest slices. It comes from a 2×2×1 mesh with each level broadened by a Gaussian of 0.1 eV, so edges are blurred and a wide band can show false dips. The colour scale is stretched at its low end, so that faint states show.

These are the states per eV and atom near the edges, by slices of height in Å, for the upper half of the slab. Energies are in eV from the crystal's valence top.

| Energy | −1.0 to 1.0 | 1.0 to 3.1 | 3.1 to 5.2 | 5.2 to 7.3 |
| --- | --- | --- | --- | --- |
| −2.47 | 0.701 | 0.766 | 0.788 | 0.980 |
| −2.27 | 0.669 | 0.698 | 0.737 | 0.926 |
| −2.07 | 0.792 | 0.633 | 0.620 | 0.791 |
| −1.87 | 0.854 | 0.668 | 0.644 | 0.867 |
| −1.67 | 1.263 | 0.713 | 0.709 | 0.877 |
| −1.47 | 1.291 | 0.626 | 0.578 | 0.881 |
| −1.27 | 1.061 | 0.461 | 0.295 | 0.591 |
| −1.07 | 0.652 | 0.276 | 0.264 | 0.558 |
| −0.87 | 0.255 | 0.112 | 0.130 | 0.259 |
| −0.67 | 0.043 | 0.017 | 0.020 | 0.039 |
| −0.47 | 0.287 | 0.040 | 0.005 | 0.002 |
| −0.27 | 0.211 | 0.036 | 0.004 | 0.002 |
| −0.07 | 0.284 | 0.079 | 0.007 | 0.002 |
| 0.13 | 0.031 | 0.008 | 0.001 | 0.000 |
| 0.33 | 0.000 | 0.000 | 0.000 | 0.000 |
| 0.53 | 0.000 | 0.000 | 0.000 | 0.000 |
| 0.73 | 0.000 | 0.000 | 0.000 | 0.000 |
| 0.93 | 0.000 | 0.000 | 0.000 | 0.000 |
| 1.13 | 0.000 | 0.000 | 0.000 | 0.000 |
| 1.33 | 0.000 | 0.000 | 0.000 | 0.000 |
| 1.53 | 0.000 | 0.000 | 0.000 | 0.000 |
| 1.73 | 0.000 | 0.000 | 0.000 | 0.000 |
| 1.93 | 0.000 | 0.000 | 0.000 | 0.000 |
| 2.13 | 0.000 | 0.001 | 0.001 | 0.000 |
| 2.33 | 0.026 | 0.051 | 0.060 | 0.044 |
| 2.53 | 0.066 | 0.157 | 0.208 | 0.169 |
| 2.73 | 0.131 | 0.199 | 0.225 | 0.171 |
| 2.93 | 0.090 | 0.262 | 0.338 | 0.250 |
| 3.13 | 0.095 | 0.268 | 0.286 | 0.119 |
| 3.33 | 0.095 | 0.277 | 0.381 | 0.150 |
| 3.53 | 0.126 | 0.376 | 0.583 | 0.212 |
| 3.73 | 0.127 | 0.368 | 0.705 | 0.284 |
| 3.93 | 0.149 | 0.366 | 0.685 | 0.232 |
| 4.13 | 0.149 | 0.323 | 0.510 | 0.154 |
| 4.33 | 0.144 | 0.325 | 0.466 | 0.207 |
| 4.53 | 0.199 | 0.440 | 0.512 | 0.310 |
| 4.73 | 0.253 | 0.457 | 0.403 | 0.289 |
| 4.93 | 0.224 | 0.407 | 0.402 | 0.350 |

### The (001) face

The slab has 60 atoms in 1 repeat of the crystal, and as cut is 11.2 Å thick. No thicker one was run in DFT.

This is VASP's electrostatic energy of an electron, averaged over planes, on the slab's own zero. Each pair is a height above the slab's middle in Å and the energy in eV.

```
−13.06 3.578; −12.56 3.578; −12.06 3.578; −11.56 3.578; −11.06 3.579; −10.56 3.579; −10.06 3.580; −9.56 3.581; −9.06 3.582; −8.56 3.581; −8.06 3.566; −7.56 3.470; −7.06 2.845; −6.56 1.026; −6.06 0.666; −5.56 −0.540; −5.06 −1.826; −4.56 −4.890; −4.06 −5.022; −3.56 −5.231; −3.06 −5.662; −2.56 −4.341; −2.06 −4.279; −1.56 −3.739; −1.06 −4.497; −0.56 −6.367; −0.06 −5.941; 0.44 −5.984; 0.94 −7.274; 1.44 −5.802; 1.94 −5.833; 2.44 −6.212; 2.94 −4.620; 3.44 −3.475; 3.94 −3.753; 4.44 −5.023; 4.94 −3.930; 5.44 −1.791; 5.94 0.377; 6.44 2.627; 6.94 3.754; 7.44 3.916; 7.94 3.942; 8.44 3.946; 8.94 3.947; 9.44 3.947; 9.94 3.947; 10.44 3.946; 10.94 3.946; 11.44 3.946; 11.94 3.946; 12.44 3.946; 12.94 3.946
```

The vacuum level, read 1.5 Å from the cell's edge, is 3.578 eV below the slab and 3.946 above it. It changes by 0.000 eV over the next 0.7 Å inward.

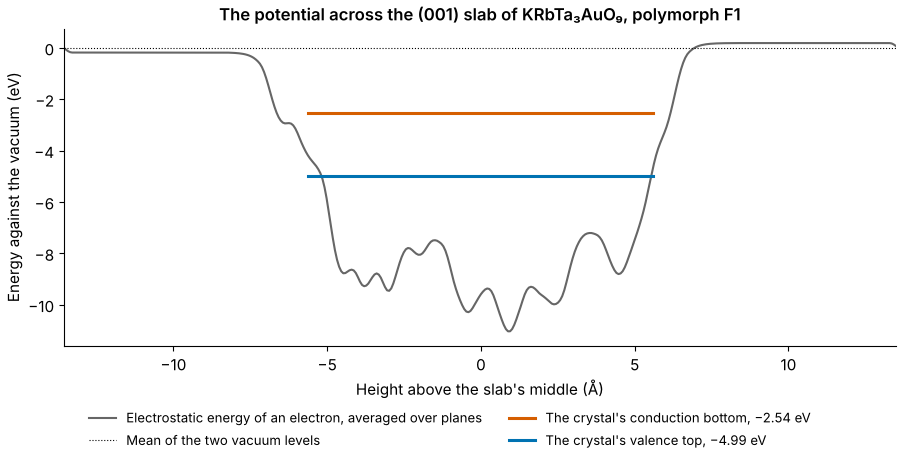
The potential across the (001) slab in r²SCAN+rVV10, with the crystal's band edges placed on it. The step at the cell's edge is the dipole correction.

VASP printed the potential at each atom's core, and the levels at the k-points of the slab's highest filled one and its lowest empty one:

```
 average (electrostatic) potential at core
       1-123.5339       2-123.9408       3-124.3299       4-124.8327       5-123.4255
       6-125.4502       7-125.5198       8-124.8151       9-124.6736      10-125.1088
      11-124.2574      12-124.8865      13-124.5617      14-125.1369      15-124.7750
      16-125.5691      17-124.7441      18-124.8264      19-125.0219      20-125.1369
      21-125.2441      22-125.3314      23-125.1196      24-125.1494      25-124.8448
      26-124.5905      27-124.9254      28-124.7525      29-125.0042      30-125.7267
      31-124.8595      32-124.4123      33-124.3787      34-124.6196      35-123.9122
      36-124.9654      37 -86.3267      38 -86.1383      39 -86.8562      40 -86.7899
      41 -61.8741      42 -62.1321      43 -60.9864      44 -62.3101      45-101.2812
      46-101.0207      47-102.2014      48-102.2791      49-101.6430      50-102.2283
      51-102.2329      52-102.0892      53-102.4135      54-101.9615      55-101.7910
      56-101.6943      57 -99.6124      58 -99.7777      59 -99.6383      60 -99.5888

 k-point     1 :       0.0000    0.0000    0.0000
  band No.  band energies     occupation 
    258      -1.9987      2.00000
    259      -1.7027      2.00000
    260      -1.3849      2.00000
    261       1.2698      0.00000
    262       1.4388      0.00000
    263       1.5072      0.00000

 k-point     2 :       0.5000    0.0000    0.0000
  band No.  band energies     occupation 
    258      -1.9876      2.00000
    259      -1.6940      2.00000
    260      -1.4108      2.00000
    261       1.2140      0.00000
    262       1.5233      0.00000
    263       1.5617      0.00000
```

The potential at each atom's core, in eV, is compared with that at the same site of the crystal. The atoms marked as inner give the shift between the two zeros, and the others show how far the face's influence reaches.

| Atom | Height (Å) | In the slab | In the crystal | Shift | Inner |
| --- | --- | --- | --- | --- | --- |
| O 2 | −6.56 | −123.941 | −118.989 | −4.951 |  |
| Rb 41 | −6.19 | −61.874 | −56.154 | −5.720 |  |
| O 1 | −5.68 | −123.534 | −119.305 | −4.229 |  |
| Ta 45 | −4.92 | −101.281 | −96.386 | −4.895 |  |
| Rb 42 | −4.60 | −62.132 | −56.154 | −5.978 |  |
| O 4 | −4.56 | −124.833 | −119.256 | −5.577 |  |
| O 3 | −4.56 | −124.330 | −119.256 | −5.074 |  |
| Ta 46 | −4.16 | −101.021 | −96.386 | −4.634 |  |
| O 6 | −4.04 | −125.450 | −119.305 | −6.145 |  |
| O 7 | −3.78 | −125.520 | −119.777 | −5.743 |  |
| O 5 | −3.76 | −123.425 | −118.989 | −4.436 |  |
| K 37 | −3.46 | −86.327 | −81.202 | −5.125 |  |
| Ta 47 | −3.22 | −102.201 | −96.939 | −5.262 |  |
| O 8 | −3.22 | −124.815 | −119.727 | −5.088 |  |
| O 9 | −2.97 | −124.674 | −119.594 | −5.079 |  |
| O 10 | −2.90 | −125.109 | −119.389 | −5.719 |  |
| O 11 | −2.79 | −124.257 | −119.222 | −5.035 |  |
| Ta 48 | −2.31 | −102.279 | −96.954 | −5.325 |  |
| O 12 | −2.21 | −124.886 | −119.671 | −5.215 |  |
| Rb 43 | −1.91 | −60.986 | −55.831 | −5.156 | yes |
| Ta 49 | −1.74 | −101.643 | −96.640 | −5.003 | yes |
| O 13 | −1.65 | −124.562 | −119.858 | −4.704 | yes |
| O 14 | −1.20 | −125.137 | −120.003 | −5.134 | yes |
| O 15 | −1.05 | −124.775 | −119.823 | −4.952 | yes |
| K 38 | −0.77 | −86.138 | −81.184 | −4.954 | yes |
| O 16 | −0.64 | −125.569 | −120.102 | −5.467 | yes |
| O 17 | −0.64 | −124.744 | −119.675 | −5.069 | yes |
| Au 57 | −0.34 | −99.612 | −94.386 | −5.226 | yes |
| O 18 | −0.17 | −124.826 | −119.872 | −4.955 | yes |
| Ta 50 | −0.16 | −102.228 | −97.242 | −4.987 | yes |
| Au 58 | 0.14 | −99.778 | −94.433 | −5.344 | yes |
| Ta 51 | 0.52 | −102.233 | −97.181 | −5.051 | yes |
| O 19 | 0.60 | −125.022 | −119.936 | −5.085 | yes |
| O 20 | 0.65 | −125.137 | −120.107 | −5.030 | yes |
| O 21 | 0.87 | −125.244 | −120.155 | −5.089 | yes |
| O 22 | 0.96 | −125.331 | −120.155 | −5.177 | yes |
| O 23 | 1.18 | −125.120 | −120.107 | −5.012 | yes |
| O 24 | 1.23 | −125.149 | −119.936 | −5.213 | yes |
| Ta 52 | 1.31 | −102.089 | −97.181 | −4.908 | yes |
| Au 59 | 1.69 | −99.638 | −94.433 | −5.205 | yes |
| Ta 53 | 1.99 | −102.413 | −97.242 | −5.172 | yes |
| O 25 | 2.00 | −124.845 | −119.872 | −4.973 | yes |
| Au 60 | 2.17 | −99.589 | −94.386 | −5.203 | yes |
| O 26 | 2.46 | −124.591 | −119.675 | −4.915 |  |
| O 27 | 2.61 | −124.925 | −120.102 | −4.823 |  |
| K 39 | 2.65 | −86.856 | −81.184 | −5.672 |  |
| O 28 | 2.78 | −124.752 | −119.823 | −4.930 |  |
| O 29 | 3.03 | −125.004 | −120.003 | −5.001 |  |
| O 30 | 3.34 | −125.727 | −119.858 | −5.869 |  |
| Ta 54 | 3.69 | −101.962 | −96.640 | −5.321 |  |
| Rb 44 | 3.77 | −62.310 | −55.831 | −6.479 |  |
| Ta 55 | 4.28 | −101.791 | −96.954 | −4.837 |  |
| O 32 | 4.39 | −124.412 | −119.222 | −5.190 |  |
| O 31 | 4.58 | −124.859 | −119.671 | −5.188 |  |
| O 34 | 4.85 | −124.620 | −119.594 | −5.026 |  |
| Ta 56 | 4.96 | −101.694 | −96.939 | −4.755 |  |
| O 36 | 5.15 | −124.965 | −119.777 | −5.189 |  |
| O 35 | 5.34 | −123.912 | −119.727 | −4.185 |  |
| K 40 | 5.76 | −86.790 | −81.202 | −5.588 |  |
| O 33 | 6.11 | −124.379 | −119.389 | −4.989 |  |

The 24 inner atoms' mean shift is −5.086 eV, with a scatter of 0.151 about a slope that, if it went on, would drop 0.14 eV from the middle to a side.

So the crystal's valence top lies at 3.862 + (−5.086) = −1.224 eV on the slab's zero. The ionisation energy is 3.762 − (−1.224) = 4.986 eV, as the mean of 4.80 below and 5.17 above. The electron affinity is that less the gap, 4.986 − 2.445 = 2.541 eV.

To test the mesh, the slab's starting geometry is run on 2×2×1 and on 3×3×1. The cores' potentials and the planar averages, on each in turn:

```
 average (electrostatic) potential at core
       1-123.6502       2-123.9409       3-124.3926       4-124.8584       5-123.5557
       6-125.4179       7-125.4893       8-124.8172       9-124.6488      10-125.1594
      11-124.2557      12-124.8912      13-124.5216      14-125.0844      15-124.7204
      16-125.5442      17-124.7186      18-124.8158      19-124.9906      20-125.1035
      21-125.1937      22-125.2802      23-125.0676      24-125.1073      25-124.8297
      26-124.6330      27-124.9566      28-124.7472      29-124.9348      30-125.6752
      31-124.7958      32-124.4534      33-124.2983      34-124.6378      35-123.9060
      36-124.8963      37 -86.3651      38 -86.0940      39 -86.8618      40 -86.7526
      41 -61.8724      42 -62.1444      43 -60.9732      44 -62.2547      45-101.2341
      46-101.0984      47-102.2064      48-102.2014      49-101.6042      50-102.1837
      51-102.1996      52-102.0986      53-102.3496      54-101.9797      55-101.7711
      56-101.5997      57 -99.5742      58 -99.7310      59 -99.6027      60 -99.5506

−12.06 3.528; −10.56 3.529; −9.06 3.534; −7.56 3.441; −6.06 0.651; −4.56 −4.943; −3.06 −5.711; −1.56 −3.732; −0.06 −5.904; 1.44 −5.741; 2.94 −4.751; 4.44 −5.019; 5.94 0.442; 7.44 3.944; 8.94 3.971; 10.44 3.970; 11.94 3.970

 average (electrostatic) potential at core
       1-123.6469       2-123.9376       3-124.3882       4-124.8563       5-123.5544
       6-125.4161       7-125.4872       8-124.8152       9-124.6467      10-125.1579
      11-124.2537      12-124.8896      13-124.5207      14-125.0828      15-124.7188
      16-125.5421      17-124.7171      18-124.8145      19-124.9888      20-125.1024
      21-125.1921      22-125.2789      23-125.0666      24-125.1055      25-124.8284
      26-124.6312      27-124.9545      28-124.7452      29-124.9330      30-125.6734
      31-124.7938      32-124.4510      33-124.2954      34-124.6352      35-123.9035
      36-124.8940      37 -86.3635      38 -86.0927      39 -86.8604      40 -86.7509
      41 -61.8718      42 -62.1435      43 -60.9721      44 -62.2534      45-101.2325
      46-101.0967      47-102.2050      48-102.2001      49-101.6031      50-102.1826
      51-102.1984      52-102.0974      53-102.3485      54-101.9780      55-101.7694
      56-101.5976      57 -99.5719      58 -99.7287      59 -99.6003      60 -99.5483

−12.06 3.522; −10.56 3.524; −9.06 3.529; −7.56 3.439; −6.06 0.652; −4.56 −4.941; −3.06 −5.709; −1.56 −3.730; −0.06 −5.902; 1.44 −5.739; 2.94 −4.749; 4.44 −5.017; 5.94 0.444; 7.44 3.945; 8.94 3.971; 10.44 3.970; 11.94 3.971
```

The vacuum level less the inner cores' mean is 3.749 − (−111.706) = 115.455 eV on the first, and 3.747 − (−111.704) = 115.451 on the second.

At each point of the relaxation the driver returned the mean vacuum level and the held cores' mean potential, in eV.

| Point | Vacuum | Cores | Difference |
| --- | --- | --- | --- |
| 1 | 3.749 | −111.706 | 115.455 |
| 2 | 3.762 | −111.742 | 115.504 |

For both energies the error in eV is 0.151 for the inner cores' scatter, 0.141 for the field inside, 0.049 for the last step of the relaxation and 0.004 for the mesh, which combine as √(0.151² + 0.141² + 0.049² + 0.004²) = 0.212. The slab's highest filled level lies 0.16 eV below the crystal's valence top. Within the atoms' spheres it is 67% Au d, 18% O p and 11% Au s, with 1% on the 32% of the atoms that lie within 2.5 Å of the outermost. The slab's lowest empty level lies 0.01 eV below the crystal's conduction bottom. Within the atoms' spheres it is 68% Ta d, 12% O p and 8% Au d, with 15% on the 32% of the atoms that lie within 2.5 Å of the outermost.

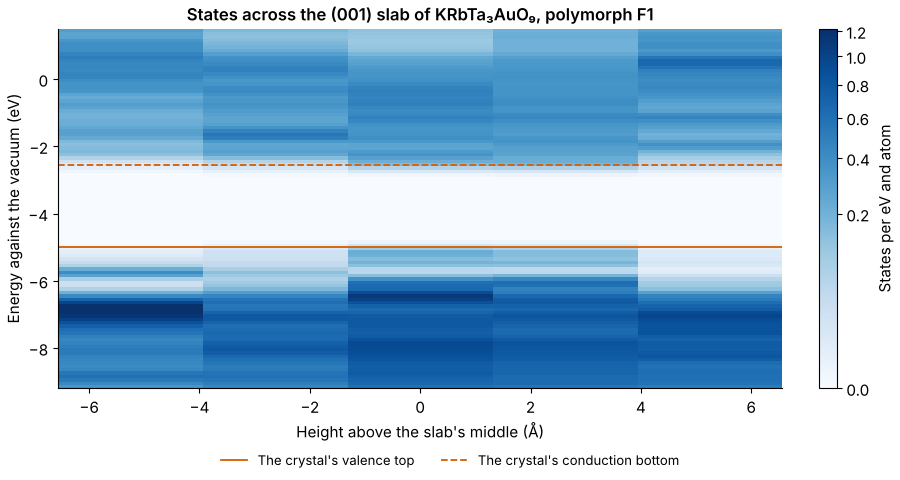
The density of states in slices across the (001) slab in r²SCAN+rVV10, counting only what lies within the atoms' spheres, with each atom shared between its two nearest slices. It comes from a 2×2×1 mesh with each level broadened by a Gaussian of 0.1 eV, so edges are blurred and a wide band can show false dips. The colour scale is stretched at its low end, so that faint states show.

These are the states per eV and atom near the edges, by slices of height in Å. Energies are in eV from the crystal's valence top.

| Energy | −6.6 to −3.9 | −3.9 to −1.3 | −1.3 to 1.3 | 1.3 to 3.9 | 3.9 to 6.6 |
| --- | --- | --- | --- | --- | --- |
| −2.36 | 0.727 | 0.612 | 0.793 | 0.693 | 0.839 |
| −2.16 | 1.019 | 0.791 | 0.798 | 0.784 | 0.914 |
| −1.96 | 1.208 | 0.696 | 0.689 | 0.760 | 0.923 |
| −1.76 | 1.191 | 0.548 | 0.718 | 0.717 | 0.696 |
| −1.56 | 0.686 | 0.578 | 1.048 | 0.766 | 0.527 |
| −1.36 | 0.204 | 0.302 | 0.914 | 0.503 | 0.293 |
| −1.16 | 0.028 | 0.124 | 0.643 | 0.595 | 0.108 |
| −0.96 | 0.081 | 0.074 | 0.369 | 0.441 | 0.062 |
| −0.76 | 0.404 | 0.139 | 0.052 | 0.051 | 0.006 |
| −0.56 | 0.069 | 0.044 | 0.143 | 0.140 | 0.011 |
| −0.36 | 0.018 | 0.026 | 0.154 | 0.133 | 0.009 |
| −0.16 | 0.005 | 0.025 | 0.223 | 0.158 | 0.007 |
| 0.04 | 0.000 | 0.002 | 0.018 | 0.013 | 0.001 |
| 0.24 | 0.000 | 0.000 | 0.000 | 0.000 | 0.000 |
| 0.44 | 0.000 | 0.000 | 0.000 | 0.000 | 0.000 |
| 0.64 | 0.000 | 0.000 | 0.000 | 0.000 | 0.000 |
| 0.84 | 0.000 | 0.000 | 0.000 | 0.000 | 0.000 |
| 1.04 | 0.000 | 0.000 | 0.000 | 0.000 | 0.000 |
| 1.24 | 0.000 | 0.000 | 0.000 | 0.000 | 0.000 |
| 1.44 | 0.000 | 0.000 | 0.000 | 0.000 | 0.000 |
| 1.64 | 0.000 | 0.000 | 0.000 | 0.000 | 0.000 |
| 1.84 | 0.000 | 0.000 | 0.000 | 0.000 | 0.000 |
| 2.04 | 0.000 | 0.000 | 0.000 | 0.000 | 0.000 |
| 2.24 | 0.000 | 0.002 | 0.011 | 0.013 | 0.004 |
| 2.44 | 0.007 | 0.034 | 0.160 | 0.187 | 0.047 |
| 2.64 | 0.068 | 0.151 | 0.287 | 0.224 | 0.091 |
| 2.84 | 0.169 | 0.288 | 0.325 | 0.281 | 0.196 |
| 3.04 | 0.145 | 0.255 | 0.268 | 0.328 | 0.380 |
| 3.24 | 0.239 | 0.506 | 0.387 | 0.350 | 0.216 |
| 3.44 | 0.283 | 0.467 | 0.358 | 0.326 | 0.243 |
| 3.64 | 0.218 | 0.293 | 0.378 | 0.351 | 0.323 |
| 3.84 | 0.198 | 0.265 | 0.474 | 0.441 | 0.463 |
| 4.04 | 0.224 | 0.314 | 0.410 | 0.363 | 0.277 |
| 4.24 | 0.309 | 0.370 | 0.487 | 0.396 | 0.272 |
| 4.44 | 0.227 | 0.335 | 0.464 | 0.383 | 0.348 |
| 4.64 | 0.356 | 0.415 | 0.488 | 0.362 | 0.408 |
| 4.84 | 0.363 | 0.357 | 0.424 | 0.358 | 0.420 |

### The hybrid's correction

A semilocal functional usually puts a crystal's filled levels too high and its gap too narrow. The effect of the hybrid HSE06 is found on a thin slab of 60 atoms cut on (0 1 −1) and relaxed in PET-MAD, and on the crystal. Each is run in both functionals at one geometry, cutoff (500 eV) and mesh, so that those errors cancel. The slab gives the move of the valence top against the vacuum, and the crystal the change of the gap.

The thin slab in r²SCAN+rVV10, with its cycles, its levels at the two edges and its planar average:

```
       N       E                     dE             d eps       ncg     rms          rms(c)
DAV:   1    -0.126498103983E+04   -0.12650E+04   -0.51499E+01   990   0.240E+01    0.147E+02
DAV:   2    -0.126102818358E+04    0.39529E+01   -0.97106E+00  1080   0.136E+01    0.106E+02
DAV:   3    -0.125994940376E+04    0.10788E+01   -0.23631E+01  1050   0.166E+01    0.226E+01
DAV:   4    -0.125921958861E+04    0.72982E+00   -0.36608E+00  1065   0.745E+00    0.171E+01
DAV:   5    -0.125851505107E+04    0.70454E+00   -0.34171E+00  1155   0.602E+00    0.297E+00
DAV:   6    -0.125849289264E+04    0.22158E-01   -0.33017E-01  1035   0.211E+00    0.165E+00
DAV:   7    -0.125848636563E+04    0.65270E-02   -0.10608E-01  1125   0.132E+00    0.219E+00
DAV:   8    -0.125848416715E+04    0.21985E-02   -0.14896E-02  1080   0.449E-01    0.148E+00
DAV:   9    -0.125848260680E+04    0.15603E-02   -0.14958E-02  1020   0.380E-01    0.123E+00
DAV:  10    -0.125848081065E+04    0.17962E-02   -0.15102E-02   960   0.408E-01    0.316E-01
DAV:  11    -0.125847825124E+04    0.25594E-02   -0.12429E-02  1155   0.368E-01    0.791E-01
DAV:  12    -0.125847699925E+04    0.12520E-02   -0.28658E-03  1110   0.164E-01    0.803E-01
DAV:  13    -0.125847700324E+04   -0.39828E-05   -0.10150E-03   990   0.908E-02    0.844E-01
DAV:  14    -0.125847898994E+04   -0.19867E-02   -0.29063E-02   840   0.336E-01    0.859E-01
DAV:  15    -0.125847873296E+04    0.25698E-03   -0.51678E-03  1095   0.202E-01    0.477E-01
DAV:  16    -0.125847871347E+04    0.19489E-04   -0.56570E-04  1020   0.827E-02    0.402E-01
DAV:  17    -0.125847881736E+04   -0.10389E-03   -0.33410E-04   990   0.786E-02    0.409E-01
DAV:  18    -0.125847891776E+04   -0.10040E-03   -0.11822E-03   840   0.777E-02    0.264E-01
DAV:  19    -0.125847872375E+04    0.19401E-03   -0.18669E-03  1110   0.141E-01    0.160E-01
DAV:  20    -0.125847804820E+04    0.67555E-03   -0.10017E-03  1095   0.935E-02    0.275E-01
DAV:  21    -0.125847790964E+04    0.13856E-03   -0.18897E-04   825   0.432E-02    0.203E-01
DAV:  22    -0.125847776859E+04    0.14105E-03   -0.29003E-04   900   0.626E-02    0.147E-01
DAV:  23    -0.125847763569E+04    0.13291E-03   -0.11176E-04   705   0.333E-02    0.102E-01
DAV:  24    -0.125847776817E+04   -0.13248E-03   -0.24091E-05   495   0.280E-02    0.649E-02
DAV:  25    -0.125847796328E+04   -0.19511E-03   -0.10856E-04   780   0.316E-02    0.278E-02
DAV:  26    -0.125847801211E+04   -0.48826E-04   -0.83997E-05   660   0.368E-02    0.749E-02
DAV:  27    -0.125847814931E+04   -0.13720E-03   -0.11579E-04   765   0.315E-02    0.118E-01
DAV:  28    -0.125847838810E+04   -0.23879E-03   -0.17935E-05   495   0.285E-02    0.852E-02
DAV:  29    -0.125847868079E+04   -0.29269E-03   -0.36145E-05   585   0.208E-02    0.453E-02
DAV:  30    -0.125847900935E+04   -0.32856E-03   -0.17538E-05   465   0.234E-02    0.198E-02
DAV:  31    -0.125847920375E+04   -0.19440E-03   -0.33141E-05   585   0.200E-02    0.171E-02
DAV:  32    -0.125847955097E+04   -0.34723E-03   -0.24284E-05   495   0.204E-02    0.300E-02
DAV:  33    -0.125847974533E+04   -0.19435E-03   -0.16060E-05   480   0.193E-02    0.426E-02
DAV:  34    -0.125847976716E+04   -0.21829E-04   -0.95488E-06   495   0.189E-02    0.410E-02
DAV:  35    -0.125847988426E+04   -0.11711E-03   -0.94581E-06   465   0.162E-02    0.246E-02
DAV:  36    -0.125847992474E+04   -0.40474E-04   -0.75486E-06   495   0.151E-02    0.124E-02
DAV:  37    -0.125847992425E+04    0.49265E-06   -0.50842E-06   480   0.123E-02
   1 F= -.12584799E+04 E0= -.12584799E+04  d E =-.139745E-29

 k-point     1 :       0.0000    0.0000    0.0000
  band No.  band energies     occupation 
    258      -2.5064      2.00000
    259      -2.0028      2.00000
    260      -1.8640      2.00000
    261       0.4476      0.00000
    262       0.7907      0.00000
    263       1.1092      0.00000

−11.33 2.677; −10.83 2.677; −10.33 2.677; −9.83 2.677; −9.33 2.677; −8.83 2.677; −8.33 2.677; −7.83 2.677; −7.33 2.677; −6.83 2.677; −6.33 2.676; −5.83 2.674; −5.33 2.663; −4.83 2.607; −4.33 2.284; −3.83 0.433; −3.33 −3.141; −2.83 −2.806; −2.33 −3.754; −1.83 −8.013; −1.33 −6.681; −0.83 −6.817; −0.33 −9.101; 0.17 −8.735; 0.67 −7.879; 1.17 −6.135; 1.67 −8.160; 2.17 −5.239; 2.67 −2.445; 3.17 −3.549; 3.67 −0.664; 4.17 1.994; 4.67 2.560; 5.17 2.654; 5.67 2.672; 6.17 2.676; 6.67 2.677; 7.17 2.677; 7.67 2.677; 8.17 2.677; 8.67 2.677; 9.17 2.677; 9.67 2.677; 10.17 2.677; 10.67 2.677; 11.17 2.677
```

The crystal in r²SCAN+rVV10:

```
       N       E                     dE             d eps       ncg     rms          rms(c)
DAV:   1    -0.126927581177E+04   -0.12693E+04   -0.17235E+01  3225   0.170E+01    0.122E+02
DAV:   2    -0.126922844374E+04    0.47368E-01   -0.10337E+00  4470   0.452E+00    0.783E+01
DAV:   3    -0.126924495368E+04   -0.16510E-01   -0.37463E-01  4560   0.266E+00    0.115E+01
DAV:   4    -0.126923483922E+04    0.10114E-01   -0.20407E-01  4485   0.199E+00    0.474E+00
DAV:   5    -0.126922793085E+04    0.69084E-02   -0.28830E-02  4290   0.751E-01    0.151E+00
DAV:   6    -0.126922792936E+04    0.14918E-05   -0.94288E-03  4725   0.352E-01    0.231E-01
DAV:   7    -0.126922799783E+04   -0.68469E-04   -0.10943E-03  4245   0.127E-01    0.211E-01
DAV:   8    -0.126922798117E+04    0.16658E-04   -0.14890E-04  3855   0.619E-02
   1 F= -.12692280E+04 E0= -.12692280E+04  d E =-.142681E-22

 k-point     1 :       0.0000    0.0000    0.0000
  band No.  band energies     occupation 
    258       2.9777      2.00000
    259       3.5167      2.00000
    260       3.8615      2.00000
    261       6.4074      0.00000
    262       6.4763      0.00000
    263       6.5899      0.00000

 k-point     4 :       0.5000    0.5000    0.0000
  band No.  band energies     occupation 
    258       2.9830      2.00000
    259       3.5237      2.00000
    260       3.8199      2.00000
    261       6.2822      0.00000
    262       6.4945      0.00000
    263       6.7386      0.00000
```

The thin slab in HSE06, with its cycles, its levels at the two edges and its planar average:

```
       N       E                     dE             d eps       ncg     rms          rms(c)
DAV:   1    -0.616830421652E+03   -0.61683E+03   -0.19376E+01  1170   0.155E+01    0.209E+02
DAV:   2    -0.616914963871E+03   -0.84542E-01   -0.18725E+00  1230   0.430E+00    0.253E+02
DAV:   3    -0.620477794217E+03   -0.35628E+01   -0.68345E+00  1050   0.762E+00    0.583E+02
DAV:   4    -0.616082042057E+03    0.43958E+01   -0.77808E+00   930   0.104E+01    0.143E+02
DAV:   5    -0.616723711509E+03   -0.64167E+00   -0.30777E+00  1230   0.433E+00    0.114E+02
DAV:   6    -0.616969285793E+03   -0.24557E+00   -0.56984E-01  1230   0.177E+00    0.125E+02
DAV:   7    -0.617003172229E+03   -0.33886E-01   -0.90450E-02  1230   0.929E-01    0.828E+01
DAV:   8    -0.616735182230E+03    0.26799E+00   -0.21584E-01  1140   0.175E+00    0.591E+01
DAV:   9    -0.616682719088E+03    0.52463E-01   -0.19907E-01  1170   0.109E+00    0.494E+01
DAV:  10    -0.616682723746E+03   -0.46578E-05   -0.97184E-02  1200   0.730E-01    0.317E+01
DAV:  11    -0.616695436426E+03   -0.12713E-01   -0.76300E-02  1110   0.709E-01    0.682E+00
DAV:  12    -0.616701234611E+03   -0.57982E-02   -0.13050E-02  1290   0.280E-01    0.313E+00
DAV:  13    -0.616702292016E+03   -0.10574E-02   -0.21047E-03  1290   0.113E-01    0.786E+00
DAV:  14    -0.616698854584E+03    0.34374E-02   -0.73152E-04  1230   0.768E-02    0.912E+00
DAV:  15    -0.616691516543E+03    0.73380E-02   -0.13704E-02  1020   0.329E-01    0.736E+00
DAV:  16    -0.616691419752E+03    0.96791E-04   -0.55749E-03  1200   0.195E-01    0.200E+00
DAV:  17    -0.616691677093E+03   -0.25734E-03   -0.11778E-03  1170   0.817E-02    0.271E+00
DAV:  18    -0.616691740396E+03   -0.63302E-04   -0.35801E-04  1140   0.443E-02    0.244E+00
DAV:  19    -0.616691795870E+03   -0.55474E-04   -0.41469E-05   930   0.237E-02    0.881E-01
DAV:  20    -0.616691852328E+03   -0.56458E-04   -0.22997E-05   780   0.173E-02    0.114E+00
DAV:  21    -0.616691923117E+03   -0.70788E-04   -0.72254E-06   510   0.233E-02    0.119E-01
DAV:  22    -0.616691961918E+03   -0.38801E-04   -0.34577E-05   810   0.199E-02    0.149E-01
DAV:  23    -0.616691964235E+03   -0.23169E-05   -0.43943E-06   600   0.116E-02
   1 F= -.61669196E+03 E0= -.61669196E+03  d E =-.139449E-94

 k-point     1 :       0.0000    0.0000    0.0000
  band No.  band energies     occupation 
    258      -3.1570      2.00000
    259      -2.5850      2.00000
    260      -2.4013      2.00000
    261       0.8655      0.00000
    262       1.2128      0.00000
    263       1.4622      0.00000

−11.33 2.669; −10.83 2.669; −10.33 2.669; −9.83 2.669; −9.33 2.669; −8.83 2.669; −8.33 2.669; −7.83 2.669; −7.33 2.668; −6.83 2.667; −6.33 2.666; −5.83 2.663; −5.33 2.652; −4.83 2.595; −4.33 2.273; −3.83 0.430; −3.33 −3.130; −2.83 −2.783; −2.33 −3.728; −1.83 −7.990; −1.33 −6.653; −0.83 −6.790; −0.33 −9.093; 0.17 −8.730; 0.67 −7.858; 1.17 −6.105; 1.67 −8.137; 2.17 −5.214; 2.67 −2.420; 3.17 −3.534; 3.67 −0.663; 4.17 1.985; 4.67 2.548; 5.17 2.643; 5.67 2.661; 6.17 2.666; 6.67 2.667; 7.17 2.668; 7.67 2.668; 8.17 2.669; 8.67 2.669; 9.17 2.669; 9.67 2.669; 10.17 2.669; 10.67 2.669; 11.17 2.669
```

The crystal in HSE06:

```
       N       E                     dE             d eps       ncg     rms          rms(c)
DAV:   1    -0.624561743263E+03   -0.62456E+03   -0.17616E+01  4335   0.164E+01    0.181E+02
DAV:   2    -0.624673043910E+03   -0.11130E+00   -0.20650E+00  4785   0.501E+00    0.224E+02
DAV:   3    -0.627605774905E+03   -0.29327E+01   -0.49823E+00  4440   0.749E+00    0.520E+02
DAV:   4    -0.623978854574E+03    0.36269E+01   -0.57227E+00  4245   0.108E+01    0.182E+02
DAV:   5    -0.624491817730E+03   -0.51296E+00   -0.21952E+00  4650   0.400E+00    0.143E+02
DAV:   6    -0.624750223257E+03   -0.25841E+00   -0.58759E-01  4740   0.207E+00    0.170E+02
DAV:   7    -0.624553091249E+03    0.19713E+00   -0.95628E-02  4410   0.169E+00    0.119E+02
DAV:   8    -0.624439414219E+03    0.11368E+00   -0.32358E-01  4350   0.192E+00    0.635E+01
DAV:   9    -0.624460142370E+03   -0.20728E-01   -0.59396E-02  4680   0.650E-01    0.518E+01
DAV:  10    -0.624461937189E+03   -0.17948E-02   -0.15995E-02  4770   0.380E-01    0.279E+01
DAV:  11    -0.624462990649E+03   -0.10535E-02   -0.44789E-03  4920   0.205E-01    0.146E+01
DAV:  12    -0.624463032019E+03   -0.41370E-04   -0.90444E-04  4890   0.123E-01    0.667E+00
DAV:  13    -0.624463255619E+03   -0.22360E-03   -0.18060E-03  4635   0.175E-01    0.211E+00
DAV:  14    -0.624463198813E+03    0.56806E-04   -0.33686E-04  4485   0.717E-02    0.264E+00
DAV:  15    -0.624463056771E+03    0.14204E-03   -0.97103E-04  4290   0.138E-01    0.695E-01
DAV:  16    -0.624463063836E+03   -0.70644E-05   -0.15344E-04  3615   0.553E-02    0.593E-01
DAV:  17    -0.624463076272E+03   -0.12437E-04   -0.11065E-04  3855   0.417E-02    0.733E-01
DAV:  18    -0.624463066525E+03    0.97477E-05   -0.55247E-05  3585   0.470E-02    0.309E-01
DAV:  19    -0.624463072819E+03   -0.62938E-05   -0.36772E-05  3060   0.180E-02    0.210E-01
DAV:  20    -0.624463066193E+03    0.66252E-05   -0.31775E-06  1605   0.163E-02    0.319E-02
DAV:  21    -0.624463063349E+03    0.28445E-05   -0.68485E-06  1635   0.177E-02
   1 F= -.62446306E+03 E0= -.62446306E+03  d E =-.985893E-96

 k-point     1 :       0.0000    0.0000    0.0000
  band No.  band energies     occupation 
    258       2.4434      2.00000
    259       3.0394      2.00000
    260       3.4380      2.00000
    261       6.7637      0.00000
    262       6.8451      0.00000
    263       6.9726      0.00000

 k-point     4 :       0.5000    0.5000    0.0000
  band No.  band energies     occupation 
    258       2.4516      2.00000
    259       3.0486      2.00000
    260       3.3937      2.00000
    261       6.6384      0.00000
    262       6.8442      0.00000
    263       7.0970      0.00000
```

| eV | r²SCAN+rVV10 | HSE06 |
| --- | --- | --- |
| Slab (1×1×1): vacuum level | 2.677 | 2.669 |
| Slab: highest filled level | −1.864 | −2.401 |
| Slab: their difference | 4.541 | 5.070 |
| Crystal (2×2×1): highest filled level | 3.861 | 3.438 |
| Crystal: lowest empty level | 6.282 | 6.638 |
| Crystal: gap on that mesh | 2.421 | 3.200 |

HSE06 changes the ionisation energy by 5.070 − 4.541 = +0.529 eV, and the gap by +0.779 eV, to 3.22. The electron affinity therefore changes by −0.250 eV. These changes are applied to every face, which assumes that the thin slab's levels respond as the crystal's do. As a test, the thin slab's own gap goes from 2.312 to 3.267 eV, a change that differs from the crystal's by 0.176 eV. That is taken as the error of the shift, though it tests the gap and not the valence top alone.

### The alignment

| Face | Ionisation energy, r²SCAN+rVV10 (eV) | Electron affinity (eV) | Ionisation energy, shifted by HSE06 (eV) | Electron affinity (eV) |
| --- | --- | --- | --- | --- |
| (0 1 −1) | 4.25 | 1.80 | 4.78 | 1.55 |
| (001) | 4.99 | 2.54 | 5.51 | 2.29 |

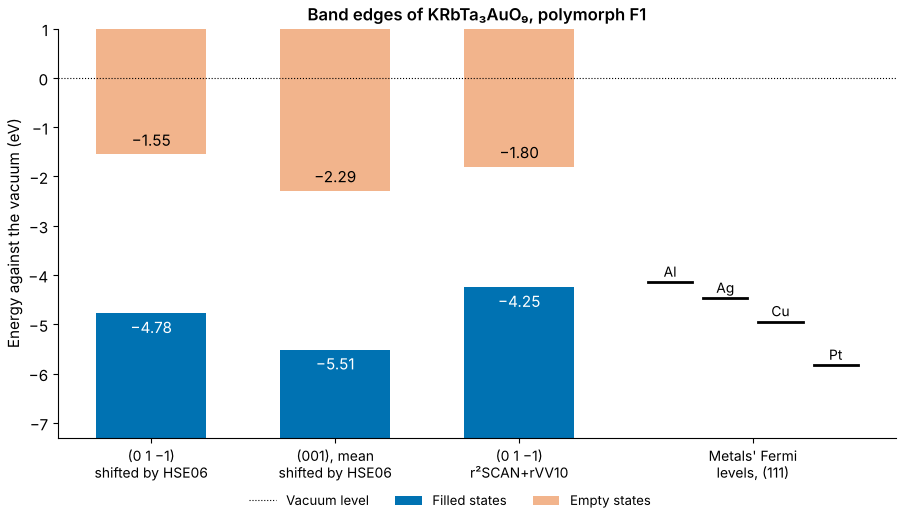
The band edges against the vacuum, face by face, beside the Fermi levels of metals as calculated in r²SCAN+rVV10. A mean is that of a slab's two unlike sides.

In r²SCAN+rVV10 the (0 1 −1) slab has no state as much as 0.15 eV inside the crystal's gap, on its k-mesh.

By the Schottky–Mott rule a metal of work function Φ has a barrier of Φ less the affinity for electrons, and of the ionisation energy less Φ for holes. A negative barrier means that carriers spill in. Real interfaces have states of their own, which draw the barriers toward a common value. The metals' work functions come from (111) slabs, calculated in r²SCAN+rVV10 by the same method. For each, the Fermi level and the planar average were:

```
Al, 9 layers, 20×20×1 mesh

 E-fermi :   4.0038     XC(G=0):  -7.6679     alpha+bet : -9.9940

−14.64 8.146; −13.14 8.146; −11.64 8.032; −10.14 3.371; −8.64 −3.695; −7.14 −11.490; −5.64 3.044; −4.14 −6.661; −2.64 −9.401; −1.14 3.188; 0.36 −9.142; 1.86 −6.858; 3.36 3.047; 4.86 −11.383; 6.36 −4.547; 7.86 2.814; 9.36 −13.411; 10.86 7.278; 12.36 8.130; 13.86 8.147; 15.36 8.145
```

So Al has 8.146 − (4.004) = 4.14 eV.

```
Ag, 9 layers, 20×20×1 mesh

 E-fermi :   3.0705     XC(G=0):  -8.9833     alpha+bet : -6.3007

−15.12 7.538; −13.62 7.537; −12.12 7.489; −10.62 5.384; −9.12 −10.134; −7.62 −4.396; −6.12 2.654; −4.62 −13.264; −3.12 0.235; −1.62 −0.237; −0.12 −13.071; 1.38 2.918; 2.88 −5.026; 4.38 −9.917; 5.88 3.656; 7.38 −9.875; 8.88 −4.741; 10.38 3.585; 11.88 7.450; 13.38 7.536; 14.88 7.538
```

So Ag has 7.538 − (3.070) = 4.47 eV.

```
Cu, 10 layers, 22×22×1 mesh

 E-fermi :   1.7365     XC(G=0):  -9.4817     alpha+bet : -7.3724

−14.81 6.679; −13.31 6.674; −11.81 6.627; −10.31 4.255; −8.81 −5.879; −7.31 −8.695; −5.81 −1.137; −4.31 0.255; −2.81 −7.567; −1.31 −7.301; 0.19 0.661; 1.69 −1.623; 3.19 −9.003; 4.69 −5.147; 6.19 1.355; 7.69 −3.765; 9.19 −9.046; 10.69 5.743; 12.19 6.656; 13.69 6.675; 15.19 6.680
```

So Cu has 6.679 − (1.736) = 4.94 eV.

```
Pt, 9 layers, 20×20×1 mesh

 E-fermi :   4.3449     XC(G=0): -10.1580     alpha+bet : -9.2344

−14.69 10.172; −13.19 10.170; −11.69 10.127; −10.19 6.765; −8.69 −10.223; −7.19 −10.721; −5.69 3.965; −4.19 −12.144; −2.69 −10.215; −1.19 3.995; 0.31 −12.902; 1.81 −9.117; 3.31 3.831; 4.81 −13.684; 6.31 −8.427; 7.81 4.113; 9.31 −14.334; 10.81 9.616; 12.31 10.164; 13.81 10.171; 15.31 10.172
```

So Pt has 10.172 − (4.345) = 5.83 eV.

The barriers are those on (0 1 −1) in the HSE06-shifted levels, whose ionisation energy is 4.78 eV and affinity 1.55 eV. Another face's differ as its edges do.

| Metal | Φ on (111) (eV) | Barrier for electrons (eV) | Barrier for holes (eV) |
| --- | --- | --- | --- |
| Al | 4.14 | 2.59 | 0.63 |
| Ag | 4.47 | 2.92 | 0.31 |
| Cu | 4.94 | 3.39 | −0.17 |
| Pt | 5.83 | 4.28 | −1.05 |

### Other orderings of this polymorph

#### F1-8

It stands for 28% of the weight at 300 K. For its crystal VASP printed:

```
 average (electrostatic) potential at core
       1-119.2607       2-119.2478       3-119.8886       4-119.6946       5-120.0497
       6-119.6059       7-119.3282       8-119.9532       9-119.7891      10-119.7547
      11-119.0197      12-119.8624      13-119.8270      14-119.0335      15-119.7786
      16-119.7444      17-119.3165      18-119.9705      19-120.0219      20-119.6167
      21-119.8979      22-119.7081      23-119.2090      24-119.2977      25-120.0895
      26-120.1626      27-119.8569      28-120.1370      29-119.7027      30-119.4016
      31-119.6927      32-119.4103      33-119.8868      34-120.1435      35-120.1949
      36-120.1460      37 -81.2905      38 -81.2835      39 -81.2100      40 -81.2228
      41 -56.2043      42 -55.8456      43 -56.1943      44 -55.7574      45 -96.6631
      46 -96.9836      47 -96.9585      48 -96.4332      49 -96.4391      50 -96.9328
      51 -97.2075      52 -96.6173      53 -97.2541      54 -97.2101      55 -96.9682
      56 -97.2823      57 -94.4172      58 -94.4229      59 -94.4618      60 -94.4634

 k-point     6 :       0.0000    0.0000    0.5000
  band No.  band energies     occupation 
    258       2.9572      2.00000
    259       3.4686      2.00000
    260       3.8319      2.00000
    261       6.3732      0.00000
    262       6.4940      0.00000
    263       6.5609      0.00000

 k-point     5 :      -0.3333    0.3333    0.0000
  band No.  band energies     occupation 
    258       2.9569      2.00000
    259       3.4741      2.00000
    260       3.7964      2.00000
    261       6.2787      0.00000
    262       6.4835      0.00000
    263       6.6690      0.00000
```

With the k-points of its band structure as well, its valence top is 3.832 eV, and its gap is 2.447 eV.

##### The (011) face of F1-8

The slab has 120 atoms in 2 repeats of the crystal, and as cut is 15.6 Å thick. No thicker one was run in DFT.

This is VASP's electrostatic energy of an electron, averaged over planes, on the slab's own zero. Each pair is a height above the slab's middle in Å and the energy in eV.

```
−15.24 3.826; −14.74 3.826; −14.24 3.826; −13.74 3.826; −13.24 3.827; −12.74 3.828; −12.24 3.828; −11.74 3.829; −11.24 3.830; −10.74 3.830; −10.24 3.827; −9.74 3.811; −9.24 3.742; −8.74 3.427; −8.24 2.204; −7.74 −0.172; −7.24 −2.277; −6.74 −1.960; −6.24 −1.981; −5.74 −4.935; −5.24 −5.536; −4.74 −4.654; −4.24 −7.593; −3.74 −8.168; −3.24 −6.718; −2.74 −5.647; −2.24 −5.827; −1.74 −4.794; −1.24 −0.473; −0.74 −1.344; −0.24 −3.506; 0.26 −3.758; 0.76 −1.744; 1.26 −0.380; 1.76 −3.840; 2.26 −5.685; 2.76 −5.456; 3.26 −6.245; 3.76 −7.860; 4.26 −7.620; 4.76 −5.597; 5.26 −6.264; 5.76 −6.615; 6.26 −1.042; 6.76 1.243; 7.26 0.492; 7.76 2.576; 8.26 3.888; 8.76 4.238; 9.26 4.291; 9.76 4.300; 10.26 4.301; 10.76 4.302; 11.26 4.302; 11.76 4.303; 12.26 4.304; 12.76 4.304; 13.26 4.304; 13.76 4.305; 14.26 4.305; 14.76 4.305; 15.26 4.305
```

The vacuum level, read 1.5 Å from the cell's edge, is 3.826 eV below the slab and 4.305 above it. It changes by 0.001 eV over the next 0.7 Å inward.

```
 E-fermi :  -1.3257     XC(G=0):  -5.4712     alpha+bet : -7.2246
```

The slab's Fermi level is −1.326 eV, so its work function is 5.15 and 5.63 eV below and above. The crystal has a gap and this slab has none, so the face's own states hold the Fermi level, and it gives no band edges.

### Wall times

VASP, r²SCAN+rVV10: the crystal of 60 atoms on a 3×3×2 mesh took 25 minutes on a machine with 16 CPU cores. VASP, HSE06 and r²SCAN+rVV10 together: the crystal of 60 atoms on a 2×2×1 mesh took 85 minutes on a machine with 60 CPU cores. VASP, HSE06 and r²SCAN+rVV10 together: the thin slab of 60 atoms on a 1×1×1 mesh took 38 minutes on half of a machine with 60 CPU cores.

### Result

On (0 1 −1), the lowest of the faces that give band edges in DFT, the ionisation energy is 4.78 ± 0.21 eV and the electron affinity 1.55 ± 0.21 eV in the HSE06-shifted levels, with a gap of 3.22 eV. The error in eV is 0.116 for the inner cores' scatter, 0.013 for the last step of the relaxation, 0.004 for the mesh and 0.176 for the hybrid's shift, which combine as √(0.116² + 0.013² + 0.004² + 0.176²) = 0.211, and leaves out the functional's own. In r²SCAN+rVV10 they are 4.25 and 1.80 eV, which shows how much the functional matters. In the HSE06-shifted levels they are 5.51 and 2.29 eV on (001).

By the Schottky–Mott rule, which ignores the interface's own states, the barrier for electrons from Al is 2.59 eV, and that for holes from Pt is none. Water's redox levels weren't simulated, so nothing is claimed about splitting it.

### Limits

The faces are clean and in vacuum. Water, adsorbates or another termination add dipoles, which would move these levels. Spin–orbit coupling is left out, and would move an edge that lies on a heavy element. The (0 1 −1) slab's highest filled level is 69% Au d, so spin–orbit coupling could move that edge, and the gap and barriers that rest on it. The (0 1 −1) slab's lowest empty level is 73% Ta d, so spin–orbit coupling could move that edge, and the gap and barriers that rest on it. No other ordering gave band edges, so these are for F1-1 alone.

The electronic cycles of (0 1 −1) met their limit on the energy while the density's residual was still 0.032, so its levels against the vacuum are less sure than an error bar would say.

## Adsorption of small molecules on KRbTa₃AuO₉, polymorph F1

### Set-up

The slabs are cut from F1-1, the ordering of polymorph F1 that stands for the most weight at 300 K, 68%. Its indices are those of the surface energies.

The adsorption energy is E = E_both − E_slab − E_molecule, which is negative where the molecule binds. It bears on how the crystal takes to air, and on its use as a sensor or a catalyst.

The face is (0 0 −1), on its best cut. It is the upper side of the (001) slab, whose other side differs and isn't searched. It is in a slab of 60 atoms whose surface cell is 9.48 by 9.90 Å at 61.6°, with one molecule in it. The sites are searched in PET-MAD, an open machine-learned potential trained on r²SCAN, with the D3 dispersion correction added. In each try the molecule is turned at random, lowered at a random place until it touches, and relaxed together with 18 of the slab's atoms. Those over 4 Å under the top are held. Water is also started split, as OH and H. A molecule counts as split if its own bonds have changed. After each try the molecule is taken away and the face relaxed again. If that lies over 0.05 eV under the clean face, the molecule has also set off a change of the face, and E_slab is the changed face's energy. A try doesn't count if it gains over 6 eV, if it only swaps an H with the slab, or if the molecule or a piece of it ends over 4.5 Å from the slab.

### The search

PET-MAD returned −505.5402 eV for the clean slab, and the following for the molecules alone.

| Molecule | Energy (eV) | Bonds (Å) |
| --- | --- | --- |
| H₂O | −15.3019 | O–H 0.96, O–H 0.96 |
| CO₂ | −24.7570 | C–O 1.16, C–O 1.16 |
| CO | −16.0395 | O–C 1.13 |
| NH₃ | −20.7768 | N–H 1.01, N–H 1.01, N–H 1.01 |

#### H₂O

The contacts are the shortest distance from each of the molecule's elements to the slab, and name the molecule's atom first. The height is its mean above the face's outermost atom.

| Started | Ended | Energy (eV) | E_slab (eV) | Adsorption energy (eV) | Its bonds (Å) | Closest contacts (Å) | Height (Å) | Face's largest move (Å) | Counts |
| --- | --- | --- | --- | --- | --- | --- | --- | --- | --- |
| split | split | −523.3679 | −505.5402 | −2.526 | O–H 1.01 | H–O 1.00, O–Ta 1.88 | −0.83 | 2.32 | yes |
| split | split | −523.0781 | −505.5402 | −2.236 | O–H 0.96 | H–O 0.96, O–Ta 1.98 | 0.04 | 0.55 | yes |
| split | split | −522.6031 | −505.5402 | −1.761 | O–H 1.00 | H–O 0.96, O–Ta 1.91 | −0.41 | 1.45 | yes |
| split | split | −522.4702 | −505.5402 | −1.628 | O–H 0.96 | H–O 0.96, O–Ta 1.94 | 1.28 | 2.54 | yes |
| split | split | −522.4673 | −505.5402 | −1.625 | O–H 0.98 | H–O 0.96, O–Ta 1.95 | −0.77 | 0.94 | yes |
| split | split | −522.2022 | −505.5402 | −1.360 | O–H 0.97 | H–O 0.96, O–Ta 1.93 | −1.08 | 1.85 | yes |
| whole | whole | −522.1807 | −505.5402 | −1.339 | O–H 0.97, O–H 0.98 | H–O 1.88, O–O 2.86 | −1.01 | 0.33 | yes |
| split | split | −521.8455 | −505.5402 | −1.003 | O–H 0.96 | H–O 0.96, O–Ta 1.94 | −1.52 | 2.26 | yes |
| whole | whole | −521.8097 | −505.5402 | −0.968 | O–H 0.97, O–H 0.99 | H–O 1.80, O–O 2.78 | −0.80 | 0.18 | yes, though still falling |
| whole | whole | −521.7829 | −505.5402 | −0.941 | O–H 0.96, O–H 0.97 | H–O 2.08, O–Ta 2.32 | 0.72 | 0.25 | yes |
| split | whole | −521.7791 | −505.5402 | −0.937 | O–H 0.96, O–H 0.98 | H–O 1.85, O–Ta 2.32 | 0.74 | 0.24 | yes |
| whole | whole | −521.7790 | −505.5402 | −0.937 | O–H 0.96, O–H 0.98 | H–O 1.86, O–Ta 2.32 | 0.74 | 0.25 | yes |
| split | whole | −521.7528 | −505.5402 | −0.911 | O–H 0.96, O–H 0.96 | O–Ta 2.31, H–O 2.69 | 0.86 | 0.19 | yes |
| split | whole | −521.6013 | −505.5402 | −0.759 | O–H 0.96, O–H 0.99 | H–O 1.70, O–O 2.66 | 0.12 | 0.14 | yes |
| split | whole | −521.6009 | −505.5402 | −0.759 | O–H 0.96, O–H 0.99 | H–O 1.70, O–O 2.66 | 0.11 | 0.15 | yes |
| whole | whole | −521.6007 | −505.5402 | −0.759 | O–H 0.96, O–H 0.99 | H–O 1.71, O–O 2.67 | 0.09 | 0.15 | yes |
| whole | whole | −521.6004 | −505.5402 | −0.758 | O–H 0.96, O–H 0.99 | H–O 1.69, O–O 2.65 | 0.12 | 0.14 | yes |
| whole | whole | −521.4863 | −505.5402 | −0.644 | O–H 0.96, O–H 0.98 | H–O 1.80, O–O 2.68 | 0.55 | 0.15 | yes |
| whole | whole | −521.4702 | −505.5402 | −0.628 | O–H 0.96, O–H 0.98 | H–O 1.71, O–K 2.64 | 1.95 | 0.27 | yes |
| whole | whole | −521.4524 | −505.5402 | −0.610 | O–H 0.96, O–H 0.98 | H–O 1.73, O–K 2.65 | 2.03 | 0.26 | yes |
| whole | whole | −521.4306 | −505.5402 | −0.588 | O–H 0.96, O–H 0.97 | H–O 1.97, O–K 2.69 | 0.92 | 0.26 | yes |
| whole | whole | −521.4292 | −505.5402 | −0.587 | O–H 0.96, O–H 0.98 | H–O 1.79, O–K 2.67 | 1.60 | 0.15 | yes |
| whole | whole | −521.4274 | −505.5402 | −0.585 | O–H 0.96, O–H 0.97 | H–O 2.09, O–K 2.70 | 0.96 | 0.22 | yes |
| whole | whole | −521.3954 | −505.5402 | −0.553 | O–H 0.96, O–H 0.97 | H–O 2.02, O–K 2.67 | 1.43 | 0.29 | yes |
| whole | whole | −521.1545 | −505.5402 | −0.312 | O–H 0.96, O–H 0.97 | H–O 1.82, O–O 2.72 | 2.34 | 0.17 | yes |
| split | whole | −521.0293 | −505.5402 | −0.187 | O–H 0.95, O–H 1.00 | H–O 1.66, O–K 2.60 | −0.18 | 1.84 | yes, though still falling |
| split | split | −520.3939 | −505.5402 | 0.448 | O–H 0.96 | H–O 0.98, O–Ta 1.99 | −1.08 | 1.48 | yes |
| split | split | −517.9450 | −505.5402 | 2.897 | H–H 0.74 | O–O 1.50, H–K 2.96 | 1.94 | 0.66 | yes |

#### CO₂

| Started | Ended | Energy (eV) | E_slab (eV) | Adsorption energy (eV) | Its bonds (Å) | Closest contacts (Å) | Height (Å) | Face's largest move (Å) | Counts |
| --- | --- | --- | --- | --- | --- | --- | --- | --- | --- |
| whole | whole | −531.0511 | −505.5402 | −0.754 | C–O 1.15, C–O 1.17 | C–O 2.75, O–O 3.00 | −0.05 | 0.12 | yes |
| whole | whole | −530.8173 | −505.5402 | −0.520 | C–O 1.16, C–O 1.16 | O–Ta 2.69, C–O 3.01 | 1.07 | 0.09 | yes |
| whole | whole | −530.8111 | −505.5402 | −0.514 | C–O 1.15, C–O 1.16 | O–O 2.89, C–O 3.07 | 0.88 | 0.14 | yes |
| whole | whole | −530.8088 | −505.5402 | −0.512 | C–O 1.15, C–O 1.17 | C–O 2.80, O–O 2.95 | 1.10 | 0.10 | yes |
| whole | whole | −530.8026 | −505.5402 | −0.505 | C–O 1.15, C–O 1.17 | O–Ta 2.59, C–O 2.80 | 2.06 | 0.11 | yes |
| whole | whole | −530.7770 | −505.5402 | −0.480 | C–O 1.16, C–O 1.16 | C–O 2.88, O–K 2.92 | 1.87 | 0.06 | yes |
| whole | whole | −530.7463 | −505.5402 | −0.449 | C–O 1.15, C–O 1.17 | O–Ta 2.65, C–O 2.85 | 1.09 | 0.11 | yes |
| whole | whole | −530.7456 | −505.5402 | −0.448 | C–O 1.16, C–O 1.16 | C–O 2.86, O–O 2.97 | 1.38 | 0.13 | yes |
| whole | whole | −530.7395 | −505.5402 | −0.442 | C–O 1.15, C–O 1.16 | O–K 2.88, C–O 3.11 | 1.37 | 0.15 | yes |
| whole | whole | −530.7350 | −505.5402 | −0.438 | C–O 1.15, C–O 1.17 | C–O 2.79, O–K 2.82 | 1.90 | 0.12 | yes |
| whole | whole | −530.7319 | −505.5402 | −0.435 | C–O 1.15, C–O 1.17 | C–O 2.74, O–K 2.85 | 1.87 | 0.13 | yes |
| whole | whole | −530.7071 | −505.5402 | −0.410 | C–O 1.15, C–O 1.17 | O–K 2.77, C–O 2.80 | 2.45 | 0.10 | yes |
| whole | whole | −530.7006 | −505.5402 | −0.403 | C–O 1.15, C–O 1.16 | O–K 2.75, C–O 2.89 | 2.66 | 0.09 | yes |
| whole | whole | −530.6599 | −505.5402 | −0.363 | C–O 1.16, C–O 1.16 | O–O 3.04, C–O 3.36 | 1.62 | 0.08 | yes |

#### CO

| Started | Ended | Energy (eV) | E_slab (eV) | Adsorption energy (eV) | Its bonds (Å) | Closest contacts (Å) | Height (Å) | Face's largest move (Å) | Counts |
| --- | --- | --- | --- | --- | --- | --- | --- | --- | --- |
| whole | whole | −522.0849 | −505.5402 | −0.505 | O–C 1.12 | C–Ta 2.39, O–O 3.25 | 1.07 | 0.16 | yes |
| whole | whole | −521.8329 | −505.5402 | −0.253 | O–C 1.12 | C–O 3.05, O–O 3.31 | 1.20 | 0.04 | yes |
| whole | whole | −521.8204 | −505.5402 | −0.241 | O–C 1.12 | C–O 2.86, O–O 3.23 | 2.34 | 0.06 | yes |
| whole | whole | −521.8152 | −505.5402 | −0.235 | O–C 1.12 | C–K 3.13, O–O 3.23 | 1.45 | 0.04 | yes |
| whole | whole | −521.8014 | −505.5402 | −0.222 | O–C 1.13 | C–O 2.90, O–O 3.10 | 1.18 | 0.05 | yes |
| whole | whole | −521.7882 | −505.5402 | −0.208 | O–C 1.12 | C–O 2.90, O–O 3.29 | 0.99 | 0.06 | yes |
| whole | whole | −521.7830 | −505.5402 | −0.203 | O–C 1.12 | C–O 2.81, O–O 3.19 | 1.90 | 0.05 | yes |
| whole | whole | −521.7722 | −505.5402 | −0.193 | O–C 1.12 | C–O 3.10, O–O 3.38 | 1.34 | 0.12 | yes |
| whole | whole | −521.7658 | −505.5402 | −0.186 | O–C 1.13 | O–O 3.21, C–O 3.30 | 1.42 | 0.08 | yes |
| whole | whole | −521.7579 | −505.5402 | −0.178 | O–C 1.12 | C–O 3.05, O–O 3.36 | 2.21 | 0.04 | yes |
| whole | whole | −521.7203 | −505.5402 | −0.141 | O–C 1.12 | C–O 3.04, O–O 3.27 | 1.58 | 0.08 | yes |
| whole | whole | −521.7182 | −505.5402 | −0.139 | O–C 1.13 | C–O 3.10, O–O 3.38 | 2.18 | 0.06 | yes |
| whole | whole | −521.7181 | −505.5402 | −0.138 | O–C 1.13 | O–O 3.22, C–O 3.28 | 2.03 | 0.05 | yes |
| whole | whole | −521.6895 | −505.5402 | −0.110 | O–C 1.13 | C–O 3.05, O–O 3.23 | 2.82 | 0.06 | yes |

#### NH₃

| Started | Ended | Energy (eV) | E_slab (eV) | Adsorption energy (eV) | Its bonds (Å) | Closest contacts (Å) | Height (Å) | Face's largest move (Å) | Counts |
| --- | --- | --- | --- | --- | --- | --- | --- | --- | --- |
| whole | whole | −527.4124 | −505.5402 | −1.095 | N–H 1.01, N–H 1.01, N–H 1.01 | N–Ta 2.36, H–O 2.55 | 0.97 | 0.26 | yes |
| whole | whole | −527.4117 | −505.5402 | −1.095 | N–H 1.01, N–H 1.01, N–H 1.01 | N–Ta 2.36, H–O 2.58 | 0.93 | 0.25 | yes |
| whole | whole | −527.3730 | −505.5402 | −1.056 | N–H 1.01, N–H 1.01, N–H 1.01 | N–Ta 2.36, H–Ta 2.80 | 1.31 | 0.21 | yes |
| whole | whole | −527.3566 | −505.5402 | −1.040 | N–H 1.02, N–H 1.02, N–H 1.02 | H–O 2.10, N–K 3.01 | −1.35 | 0.22 | yes |
| whole | whole | −526.9095 | −505.5402 | −0.592 | N–H 1.01, N–H 1.01, N–H 1.02 | H–O 2.10, N–O 3.00 | 0.34 | 0.25 | yes |
| whole | whole | −526.8518 | −505.5402 | −0.535 | N–H 1.01, N–H 1.01, N–H 1.02 | H–O 2.46, N–K 2.85 | 1.27 | 0.14 | yes |
| whole | whole | −526.7980 | −505.5402 | −0.481 | N–H 1.01, N–H 1.01, N–H 1.02 | H–O 2.04, N–K 2.83 | 2.38 | 0.16 | yes |
| whole | whole | −526.7971 | −505.5402 | −0.480 | N–H 1.01, N–H 1.01, N–H 1.02 | H–O 2.01, N–K 2.82 | 2.32 | 0.16 | yes |
| whole | whole | −526.7941 | −505.5402 | −0.477 | N–H 1.01, N–H 1.01, N–H 1.02 | H–O 2.27, N–K 2.78 | 2.00 | 0.09 | yes |
| whole | whole | −526.7916 | −505.5402 | −0.475 | N–H 1.01, N–H 1.01, N–H 1.02 | H–O 2.46, N–K 2.78 | 1.94 | 0.16 | yes |
| whole | whole | −526.7906 | −505.5402 | −0.474 | N–H 1.01, N–H 1.01, N–H 1.02 | H–O 2.34, N–K 2.91 | 0.97 | 0.19 | yes |
| whole | whole | −526.5470 | −505.5402 | −0.230 | N–H 1.01, N–H 1.01, N–H 1.01 | H–O 2.40, N–K 3.17 | 1.92 | 0.10 | yes |
| whole | whole | −526.5225 | −505.5402 | −0.205 | N–H 1.01, N–H 1.01, N–H 1.01 | H–O 2.21, N–O 3.18 | 0.82 | 0.07 | yes |
| whole | whole | −526.5153 | −505.5402 | −0.198 | N–H 1.01, N–H 1.01, N–H 1.01 | H–O 2.43, N–K 3.18 | 1.48 | 0.06 | yes |

For the most strongly bound try, H₂O, split, E = −523.3679 − (−505.5402) − (−15.3019) = −2.526 eV. The whole search took 9 minutes on a machine with 60 CPU cores.

### The check in DFT

These lowest tries are run as they are in r²SCAN+rVV10, with a dipole correction, a 600 eV cutoff and a 2×2×1 mesh. Forces remain, since DFT relaxes nothing here and the held atoms never moved. For the clean slab VASP printed:

```
       N       E                     dE             d eps       ncg     rms          rms(c)
DAV:   1    -0.127434018791E+04   -0.12743E+04   -0.13086E+02  4336   0.470E+01    0.138E+02
DAV:   2    -0.125688843011E+04    0.17452E+02   -0.64329E+01  4632   0.385E+01    0.585E+01
DAV:   3    -0.125843646865E+04   -0.15480E+01   -0.19164E+01  4544   0.144E+01    0.346E+01
DAV:   4    -0.125816187662E+04    0.27459E+00   -0.23875E+00  4712   0.712E+00    0.120E+01
DAV:   5    -0.125812068952E+04    0.41187E-01   -0.54656E-01  4552   0.349E+00    0.554E+00
DAV:   6    -0.125811972121E+04    0.96831E-03   -0.94231E-02  4720   0.118E+00    0.432E+00
DAV:   7    -0.125812053774E+04   -0.81653E-03   -0.53019E-02  4272   0.990E-01    0.131E+00
DAV:   8    -0.125812433732E+04   -0.37996E-02   -0.68353E-03  4728   0.424E-01    0.727E-01
DAV:   9    -0.125812738047E+04   -0.30432E-02   -0.30842E-03  4080   0.206E-01    0.381E-01
DAV:  10    -0.125813004306E+04   -0.26626E-02   -0.11954E-03  3736   0.115E-01    0.304E-01
DAV:  11    -0.125813216920E+04   -0.21261E-02   -0.12338E-03  3504   0.108E-01    0.719E-02
DAV:  12    -0.125813258948E+04   -0.42028E-03   -0.17547E-04  2440   0.574E-02    0.533E-02
DAV:  13    -0.125813336213E+04   -0.77266E-03   -0.21052E-04  2608   0.514E-02    0.571E-02
DAV:  14    -0.125813419474E+04   -0.83260E-03   -0.29880E-04  2920   0.483E-02    0.549E-02
DAV:  15    -0.125813439186E+04   -0.19712E-03   -0.35119E-05  1984   0.374E-02    0.224E-02
DAV:  16    -0.125813468528E+04   -0.29342E-03   -0.69036E-05  2120   0.357E-02    0.239E-02
DAV:  17    -0.125813495491E+04   -0.26963E-03   -0.10859E-04  2328   0.423E-02    0.176E-02
DAV:  18    -0.125813514936E+04   -0.19445E-03   -0.68733E-05  2096   0.374E-02    0.154E-02
DAV:  19    -0.125813520709E+04   -0.57731E-04   -0.33552E-05  1984   0.363E-02
   1 F= -.12581352E+04 E0= -.12581352E+04  d E =-.313510E-18

  FREE ENERGIE OF THE ION-ELECTRON SYSTEM (eV)
  ---------------------------------------------------
  free  energy   TOTEN  =     -1258.13520709 eV

  energy  without entropy=    -1258.13520709  energy(sigma->0) =    -1258.13520709

 dipolmoment           0.000000      0.000000      0.194348 electrons x Angstroem
```

With H₂O, split:

```
       N       E                     dE             d eps       ncg     rms          rms(c)
DAV:   1    -0.127910525207E+04   -0.12791E+04   -0.35095E+01  4208   0.237E+01    0.140E+02
DAV:   2    -0.127573280270E+04    0.33724E+01   -0.10849E+01  4688   0.177E+01    0.708E+01
DAV:   3    -0.127569936417E+04    0.33439E-01   -0.31642E+00  4520   0.751E+00    0.178E+01
DAV:   4    -0.127565296023E+04    0.46404E-01   -0.72165E-01  4816   0.403E+00    0.504E+00
DAV:   5    -0.127564467963E+04    0.82806E-02   -0.13326E-01  4848   0.172E+00    0.271E+00
DAV:   6    -0.127564505697E+04   -0.37734E-03   -0.26509E-02  4704   0.684E-01    0.177E+00
DAV:   7    -0.127564938300E+04   -0.43260E-02   -0.11135E-02  4728   0.361E-01    0.390E-01
DAV:   8    -0.127565117474E+04   -0.17917E-02   -0.28231E-03  4696   0.222E-01    0.232E-01
DAV:   9    -0.127565282614E+04   -0.16514E-02   -0.94834E-04  3872   0.100E-01    0.145E-01
DAV:  10    -0.127565404110E+04   -0.12150E-02   -0.32893E-04  2904   0.797E-02    0.143E-01
DAV:  11    -0.127565676136E+04   -0.27203E-02   -0.15626E-03  3304   0.101E-01    0.774E-02
DAV:  12    -0.127565697607E+04   -0.21471E-03   -0.20874E-04  2568   0.671E-02    0.417E-02
DAV:  13    -0.127565765547E+04   -0.67939E-03   -0.23485E-04  2672   0.530E-02    0.204E-02
DAV:  14    -0.127565837574E+04   -0.72028E-03   -0.29543E-04  2872   0.508E-02    0.675E-02
DAV:  15    -0.127565849975E+04   -0.12400E-03   -0.35572E-05  2016   0.394E-02    0.457E-02
DAV:  16    -0.127565863867E+04   -0.13893E-03   -0.30609E-05  2008   0.340E-02    0.289E-02
DAV:  17    -0.127565888509E+04   -0.24642E-03   -0.10853E-04  2336   0.386E-02    0.118E-02
DAV:  18    -0.127565896279E+04   -0.77698E-04   -0.36900E-05  2016   0.411E-02    0.841E-03
DAV:  19    -0.127565902994E+04   -0.67148E-04   -0.30226E-05  2008   0.310E-02    0.683E-03
DAV:  20    -0.127565906532E+04   -0.35381E-04   -0.24913E-05  2016   0.331E-02
   1 F= -.12756591E+04 E0= -.12756591E+04  d E =-.653306E-11

  FREE ENERGIE OF THE ION-ELECTRON SYSTEM (eV)
  ---------------------------------------------------
  free  energy   TOTEN  =     -1275.65906532 eV

  energy  without entropy=    -1275.65906532  energy(sigma->0) =    -1275.65906532

 dipolmoment           0.000000      0.000000      0.328056 electrons x Angstroem

 POSITION                                       TOTAL-FORCE (eV/Angst)
 -----------------------------------------------------------------------------------
      2.36877      2.24827     19.83989         0.099167     -0.015957      0.053752
      7.60741      3.90046     18.89726        -0.084473      0.008742     -0.005642
      3.14060      3.56165      8.36090         0.058635     -0.060922     -0.137695
      7.12212      7.66553      7.49080        -0.052426      0.032966     -0.101933
     12.74108      6.20500      9.45770        -0.203425     -0.057476     -0.177955
      6.04132      5.37280      9.48378        -0.124585     -0.129852     -0.032444
     10.77211      2.97468     10.24286        -0.105641     -0.048060      0.025303
      5.53954      7.96921     10.00224        -0.126939     -0.042049      0.074494
      8.38971      7.01533     10.22373        -0.008952      0.040648      0.055142
     10.58351      5.58084     10.85583         0.151912     -0.287231     -0.282079
     10.45442      8.47156     11.04521         0.025296      0.077242     -0.029239
      3.93254      4.40966     11.13525         0.012222     -0.054097     -0.058089
      7.65210      1.75169     11.22982         0.045372      0.126655     -0.102302
     13.01973      7.56786     11.81416         0.041691     -0.051379     -0.032867
      5.90074      6.17140     12.36637        -0.093453      0.069996     -0.175257
      8.54269      5.44591     12.81402         0.305495      0.179000     -0.185105
      8.25030      7.99332     12.95986         0.162505     -0.080881      0.003419
     10.76115      7.37429     13.36931        -0.031018     -0.245904     -0.022478
      5.68931      1.18348     13.37426         0.198116     -0.086988      0.025795
      8.36314      0.55749     13.84037         0.111964      0.193757      0.272636
     10.40082      2.21033     14.61710         0.188114      0.036709      0.057749
      5.97912      7.91027     14.66002        -0.074065      0.135100      0.076201
      6.51966      5.05033     14.87850        -0.080902     -0.195592      0.161645
      2.99405      4.10100     14.97785         0.030079      0.098418      0.034862
      3.53459      1.24106     15.19633         0.149088     -0.230693     -0.074767
      8.59153      6.94100     15.23925         0.193300     -0.129863      0.363414
     10.62921      8.59384     16.01598         0.096295      0.217059      0.277377
     13.28857      7.95417     16.42876         0.097991     -0.087652     -0.060492
      8.27039      1.80307     16.53792        -0.036416      0.072242     -0.130646
      1.30899      1.10212     16.89968        -0.068374      0.083816     -0.169920
     10.50848      3.66344     17.04884        -0.015922     -0.018863      0.024951
      3.73829      2.97756     17.40166        -0.218847     -0.003539     -0.245794
      5.82380      1.09980     18.52415         0.047528     -0.211382     -0.104482
     11.40805      7.06490     18.37160        -0.046320     -0.091401      0.005936
      6.01294      4.22080     18.81447        -0.027728      0.081068     -0.051263
      8.55168      0.63146     18.79922        -0.013540     -0.044998     -0.013422
      8.55715      3.59351     18.96376         0.046438     -0.053500     -0.004079
      3.80611      2.75276     20.23566         0.042561     -0.017105     -0.122157
      1.42770      2.11823     19.49363        -0.033117      0.033144     -0.009792
      8.37516      4.01329     10.54610         0.015074      0.015092      0.045622
      4.94135      3.66426     13.24568         0.235610     -0.167329      0.449416
      4.65615      5.55902     16.72515        -0.007991     -0.051711     -0.009270
     11.19248      4.83761     19.61052        -0.009260     -0.022154      0.035007
      1.32490      1.55867      7.85198        -0.027784     -0.058418     -0.077648
      5.37794      2.20062      9.41501         0.082034     -0.036382      0.013073
      1.56064      1.09449     12.10020        -0.176460     -0.154398      0.012325
      8.05605      7.98240     17.90092         0.014807      0.035217      0.049109
      6.87062      7.00140      9.13028         0.303800     -0.000171     -0.110563
      2.49454      4.32016      9.86528         0.027010      0.578741      0.206877
      4.52622      6.34757     10.80058         0.246026      0.066466      0.129497
      9.62432      6.88190     11.70688        -0.213591      0.040452      0.172420
      7.16518      0.38641     12.27029        -0.125033      0.086696      0.270150
      7.08565      6.49272     13.84963        -0.531977      0.141048     -0.739127
      9.49569      8.65189     14.53471        -0.466031      0.224029      0.102082
      9.49665      0.49943     15.32164         0.046263      0.024979     -0.253795
      2.42806      2.65861     16.00672        -0.507235      0.063354     -0.710629
     11.83780      8.60859     17.61071         0.022498      0.138067      0.266609
      9.52540      2.13902     18.22375        -0.034724      0.051816      0.130748
      4.95054      2.75092     18.83120         0.054428      0.089971      0.306901
      9.45413      3.79588     13.67394         0.023525      0.000414      0.093940
     11.66499      5.74321     14.15415         0.093447     -0.178500      0.103072
      7.32736      3.40812     15.70220         0.246296     -0.168811      0.238305
      9.55150      5.32000     16.17259         0.031646      0.040356      0.093098
 -----------------------------------------------------------------------------------
    total drift:                                0.007469     -0.006942     -0.012234
```

For H₂O alone:

```
  FREE ENERGIE OF THE ION-ELECTRON SYSTEM (eV)
  ---------------------------------------------------
  free  energy   TOTEN  =       -15.06444121 eV

  energy  without entropy=      -15.06444121  energy(sigma->0) =      -15.06444121
```

So E = −1275.6591 − (−1258.1352) − (−15.0644) = −2.459 eV, against PET-MAD's −2.526. The largest force on the molecule's atoms is 0.11 eV/Å.

With H₂O:

```
       N       E                     dE             d eps       ncg     rms          rms(c)
DAV:   1    -0.128384545871E+04   -0.12838E+04   -0.78541E+01  4344   0.378E+01    0.134E+02
DAV:   2    -0.127364611521E+04    0.10199E+02   -0.34682E+01  4776   0.322E+01    0.639E+01
DAV:   3    -0.127481323033E+04   -0.11671E+01   -0.13860E+01  4544   0.121E+01    0.286E+01
DAV:   4    -0.127452652944E+04    0.28670E+00   -0.20556E+00  4872   0.691E+00    0.786E+00
DAV:   5    -0.127449562129E+04    0.30908E-01   -0.40214E-01  4688   0.315E+00    0.468E+00
DAV:   6    -0.127449861373E+04   -0.29924E-02   -0.77880E-02  4792   0.985E-01    0.360E+00
DAV:   7    -0.127449532010E+04    0.32936E-02   -0.48080E-02  4576   0.965E-01    0.927E-01
DAV:   8    -0.127449659563E+04   -0.12755E-02   -0.53578E-03  4552   0.372E-01    0.576E-01
DAV:   9    -0.127449861899E+04   -0.20234E-02   -0.22305E-03  4192   0.178E-01    0.274E-01
DAV:  10    -0.127450026244E+04   -0.16435E-02   -0.74089E-04  3416   0.107E-01    0.166E-01
DAV:  11    -0.127450096507E+04   -0.70263E-03   -0.45065E-04  3192   0.758E-02    0.598E-02
DAV:  12    -0.127450124636E+04   -0.28130E-03   -0.54393E-05  2048   0.490E-02    0.424E-02
DAV:  13    -0.127450194237E+04   -0.69601E-03   -0.20692E-04  2648   0.469E-02    0.252E-02
DAV:  14    -0.127450238179E+04   -0.43942E-03   -0.14722E-04  2480   0.458E-02    0.111E-02
DAV:  15    -0.127450257187E+04   -0.19008E-03   -0.57179E-05  2064   0.392E-02    0.114E-02
DAV:  16    -0.127450270853E+04   -0.13666E-03   -0.62045E-05  2088   0.405E-02    0.765E-03
DAV:  17    -0.127450282127E+04   -0.11274E-03   -0.42202E-05  2016   0.373E-02    0.721E-03
DAV:  18    -0.127450289840E+04   -0.77130E-04   -0.42882E-05  2032   0.382E-02    0.948E-03
DAV:  19    -0.127450292867E+04   -0.30263E-04   -0.37681E-05  2016   0.357E-02
   1 F= -.12745029E+04 E0= -.12745029E+04  d E =-.137945E-47

  FREE ENERGIE OF THE ION-ELECTRON SYSTEM (eV)
  ---------------------------------------------------
  free  energy   TOTEN  =     -1274.50292867 eV

  energy  without entropy=    -1274.50292867  energy(sigma->0) =    -1274.50292867

 dipolmoment           0.000000      0.000000      0.143895 electrons x Angstroem

 POSITION                                       TOTAL-FORCE (eV/Angst)
 -----------------------------------------------------------------------------------
      7.38219      4.41686     18.94497         0.049373      0.004377     -0.003081
      5.92527      4.48006     19.42597        -0.102238     -0.034156      0.087074
      3.14060      3.56165      8.36090         0.058346     -0.059885     -0.138539
      7.12212      7.66553      7.49080        -0.051885      0.033462     -0.104154
     12.74108      6.20500      9.45770        -0.203357     -0.058091     -0.177348
      6.04132      5.37280      9.48378        -0.125310     -0.129773     -0.031979
     10.77211      2.97468     10.24286        -0.104326     -0.045964      0.025289
      5.53954      7.96921     10.00224        -0.127194     -0.043096      0.075229
      8.38971      7.01533     10.22373        -0.009578      0.038489      0.056640
     10.58351      5.58084     10.85583         0.153878     -0.290411     -0.275605
     10.45442      8.47156     11.04521         0.007713      0.056132     -0.032909
      3.93254      4.40966     11.13525         0.011060     -0.052668     -0.053681
      7.65210      1.75169     11.22982         0.044770      0.135243     -0.111037
     13.01973      7.56786     11.81416         0.048268     -0.065977     -0.029078
      5.90074      6.17140     12.36637        -0.089034      0.066620     -0.179292
      8.54269      5.44591     12.81402         0.295733      0.172753     -0.170938
      8.25030      7.99332     12.95986         0.139073     -0.105265     -0.007074
     10.76115      7.37429     13.36931        -0.016212     -0.286973     -0.027163
      5.68931      1.18348     13.37426         0.225970     -0.075450     -0.005810
      8.36314      0.55749     13.84037        -0.019100      0.278724      0.125885
     10.40082      2.21033     14.61710         0.101616      0.264516     -0.080818
      5.97912      7.91027     14.66002        -0.215523      0.034651      0.131198
      6.51966      5.05033     14.87850        -0.194348     -0.219780      0.218102
      2.99405      4.10100     14.97785        -0.000784      0.151985     -0.060759
      3.53459      1.24106     15.19633         0.346639     -0.217945     -0.225468
      8.59153      6.94100     15.23925         0.233781     -0.348490      0.372900
     10.62921      8.59384     16.01598         0.252592      0.344567      0.414436
     13.23639      8.03655     16.47465         0.012451     -0.012815     -0.014431
      8.32984      1.87851     16.62618        -0.100461      0.015046     -0.149299
      1.35659      1.05777     16.81216        -0.044416      0.099260     -0.038987
     10.54524      3.64278     17.06548        -0.004278     -0.050017      0.088794
      3.82494      3.03198     17.35290        -0.078278      0.053812     -0.041939
      5.33520      0.85686     18.60161         0.167528     -0.086706     -0.100333
     11.49466      7.07024     18.37573        -0.050597     -0.107889      0.051433
      4.41795      3.40497     20.08661         0.004428      0.037152     -0.068414
      8.45402      0.68530     18.86416        -0.051086     -0.016059      0.001414
      8.98301      3.47031     19.21088        -0.006357      0.042525      0.074541
      2.03864      1.81861     19.20353        -0.141731      0.011325     -0.075683
      6.56555      4.95672     18.86844         0.039795      0.027308     -0.087399
      8.37516      4.01329     10.54610         0.014227      0.011959      0.043659
      4.94135      3.66426     13.24568         0.234852     -0.173454      0.453361
      4.55551      5.53614     16.78299         0.000038     -0.001673     -0.036725
     11.18688      4.86579     19.66523         0.029669     -0.022026      0.014392
      1.32490      1.55867      7.85198        -0.030273     -0.059177     -0.087797
      5.37794      2.20062      9.41501         0.083992     -0.037680      0.010775
      1.56064      1.09449     12.10020        -0.174781     -0.154459      0.017749
      7.53250      7.50375     17.80890         0.034785     -0.015149     -0.003458
      6.87062      7.00140      9.13028         0.302471      0.000932     -0.112301
      2.49454      4.32016      9.86528         0.028759      0.574852      0.202361
      4.52622      6.34757     10.80058         0.248314      0.071011      0.126140
      9.62432      6.88190     11.70688        -0.216074      0.068072      0.158264
      7.16518      0.38641     12.27029        -0.114473      0.120381      0.304640
      7.08565      6.49272     13.84963        -0.516175      0.142055     -0.810259
      9.49569      8.65189     14.53471        -0.544669      0.355849      0.412818
      9.49665      0.49943     15.32164        -0.054631     -0.143361      0.300505
      2.42806      2.65861     16.00672        -0.562362     -0.247033     -1.504327
     11.73854      8.66907     17.68179        -0.057287      0.087447      0.134602
      9.61542      2.08941     18.27592         0.123866      0.044536      0.015737
      3.93962      2.11593     18.96933         0.029911      0.031512      0.118530
      9.45413      3.79588     13.67394         0.034753     -0.027822      0.106922
     11.66499      5.74321     14.15415         0.090280     -0.162757      0.084434
      7.32736      3.40812     15.70220         0.517619     -0.053559      0.538428
      9.57088      5.30815     16.17781         0.040270      0.029005      0.079828
 -----------------------------------------------------------------------------------
    total drift:                                0.001640     -0.007914     -0.081536
```

So E = −1274.5029 − (−1258.1352) − (−15.0644) = −1.303 eV, against PET-MAD's −1.339. The largest force on the molecule's atoms is 0.14 eV/Å.

With NH₃:

```
       N       E                     dE             d eps       ncg     rms          rms(c)
DAV:   1    -0.128537517637E+04   -0.12854E+04   -0.45289E+01  4176   0.263E+01    0.138E+02
DAV:   2    -0.127951111933E+04    0.58641E+01   -0.15501E+01  4672   0.219E+01    0.699E+01
DAV:   3    -0.127989479085E+04   -0.38367E+00   -0.89853E+00  4480   0.990E+00    0.186E+01
DAV:   4    -0.127958874334E+04    0.30605E+00   -0.16673E+00  4792   0.572E+00    0.117E+01
DAV:   5    -0.127957573146E+04    0.13012E-01   -0.34889E-01  4752   0.247E+00    0.405E+00
DAV:   6    -0.127955913567E+04    0.16596E-01   -0.10299E-01  4512   0.125E+00    0.119E+00
DAV:   7    -0.127956253683E+04   -0.34012E-02   -0.36003E-02  4920   0.688E-01    0.560E-01
DAV:   8    -0.127956561915E+04   -0.30823E-02   -0.46706E-03  4720   0.256E-01    0.445E-01
DAV:   9    -0.127956878651E+04   -0.31674E-02   -0.21372E-03  4232   0.152E-01    0.208E-01
DAV:  10    -0.127957262978E+04   -0.38433E-02   -0.25970E-03  3904   0.198E-01    0.126E-01
DAV:  11    -0.127957297068E+04   -0.34090E-03   -0.46668E-04  3408   0.814E-02    0.884E-02
DAV:  12    -0.127957330997E+04   -0.33929E-03   -0.63770E-05  2032   0.460E-02    0.725E-02
DAV:  13    -0.127957522393E+04   -0.19140E-02   -0.11415E-03  3248   0.844E-02    0.445E-02
DAV:  14    -0.127957610796E+04   -0.88403E-03   -0.41172E-04  3064   0.559E-02    0.488E-02
DAV:  15    -0.127957635744E+04   -0.24948E-03   -0.56376E-05  2064   0.517E-02    0.307E-02
DAV:  16    -0.127957656835E+04   -0.21091E-03   -0.60004E-05  2104   0.395E-02    0.213E-02
DAV:  17    -0.127957700143E+04   -0.43309E-03   -0.17885E-04  2512   0.478E-02    0.150E-02
DAV:  18    -0.127957717521E+04   -0.17378E-03   -0.76848E-05  2096   0.460E-02    0.110E-02
DAV:  19    -0.127957722655E+04   -0.51341E-04   -0.40153E-05  2016   0.395E-02
   1 F= -.12795772E+04 E0= -.12795772E+04  d E =-.140005E-11

  FREE ENERGIE OF THE ION-ELECTRON SYSTEM (eV)
  ---------------------------------------------------
  free  energy   TOTEN  =     -1279.57722655 eV

  energy  without entropy=    -1279.57722655  energy(sigma->0) =    -1279.57722655

 dipolmoment           0.000000      0.000000     -0.351858 electrons x Angstroem

 POSITION                                       TOTAL-FORCE (eV/Angst)
 -----------------------------------------------------------------------------------
      4.45071      1.16034     21.65859         0.034433      0.070542      0.021653
      3.23638      0.18725     21.16166        -0.037370     -0.039845      0.020615
      9.50617      8.63577     20.64684         0.041535     -0.043357     -0.014332
      4.10043      0.62868     20.86930        -0.097618      0.032031     -0.072523
      3.14060      3.56165      8.36090         0.057449     -0.058391     -0.135640
      7.12212      7.66553      7.49080        -0.052167      0.032798     -0.102351
     12.74108      6.20500      9.45770        -0.199996     -0.057581     -0.174194
      6.04132      5.37280      9.48378        -0.124638     -0.130072     -0.028954
     10.77211      2.97468     10.24286        -0.103114     -0.040804      0.022390
      5.53954      7.96921     10.00224        -0.126644     -0.047196      0.074978
      8.38971      7.01533     10.22373        -0.010714      0.035989      0.056528
     10.58351      5.58084     10.85583         0.153244     -0.290913     -0.270688
     10.45442      8.47156     11.04521        -0.005086      0.039681     -0.037079
      3.93254      4.40966     11.13525         0.013436     -0.050875     -0.049901
      7.65210      1.75169     11.22982         0.042754      0.142840     -0.119882
     13.01973      7.56786     11.81416         0.058070     -0.085953     -0.039063
      5.90074      6.17140     12.36637        -0.069956      0.062783     -0.143694
      8.54269      5.44591     12.81402         0.283395      0.179187     -0.146210
      8.25030      7.99332     12.95986         0.108950     -0.141949     -0.012209
     10.76115      7.37429     13.36931        -0.022561     -0.305344     -0.036701
      5.68931      1.18348     13.37426         0.217595     -0.070365     -0.012816
      8.36314      0.55749     13.84037        -0.074730      0.265171      0.037908
     10.40082      2.21033     14.61710        -0.077365      0.303625     -0.269254
      5.97912      7.91027     14.66002        -0.161231     -0.075329      0.090756
      6.51966      5.05033     14.87850        -0.222466     -0.212615      0.232362
      2.99405      4.10100     14.97785         0.067143      0.330159     -0.231923
      3.53459      1.24106     15.19633         0.419402     -0.292691     -0.224593
      8.59153      6.94100     15.23925         0.221236     -0.376970      0.312319
     10.62921      8.59384     16.01598         0.095797      0.399501      0.386506
     13.23790      8.06168     16.49217        -0.054109     -0.061761      0.060107
      8.30874      1.88306     16.63126        -0.076358     -0.001576     -0.052808
      1.36447      1.06733     16.80115        -0.065879      0.128925      0.116874
     10.51813      3.65997     17.03500        -0.022993     -0.067739      0.180409
      3.73071      3.03338     17.39873         0.003308      0.018506      0.048731
      5.49021      1.13122     18.51004        -0.011246     -0.019162     -0.036156
     11.37916      7.26642     18.48701        -0.061189     -0.158904      0.134154
      4.27865      3.53707     20.11811         0.041107      0.122049      0.102838
      8.48204      0.74725     18.89753        -0.034302     -0.018314      0.027816
      9.09519      3.52578     19.28335        -0.001169      0.022785      0.158818
      2.00227      1.86200     19.21069        -0.040001     -0.045271     -0.016236
      8.37516      4.01329     10.54610         0.014741      0.009587      0.043800
      4.94135      3.66426     13.24568         0.234160     -0.193222      0.434736
      4.46650      5.57027     16.67320         0.020733     -0.032033     -0.061365
     11.28676      4.92721     19.56066         0.004302     -0.047956     -0.064937
      1.32490      1.55867      7.85198        -0.029526     -0.058389     -0.080021
      5.37794      2.20062      9.41501         0.085027     -0.039271      0.012749
      1.56064      1.09449     12.10020        -0.178324     -0.151670      0.024983
      7.88299      7.73804     17.71760        -0.040834      0.023344     -0.055208
      6.87062      7.00140      9.13028         0.303677      0.003050     -0.113598
      2.49454      4.32016      9.86528         0.025655      0.568754      0.199681
      4.52622      6.34757     10.80058         0.230314      0.082406      0.110400
      9.62432      6.88190     11.70688        -0.211968      0.097415      0.138707
      7.16518      0.38641     12.27029        -0.084534      0.140302      0.359697
      7.08565      6.49272     13.84963        -0.581546      0.197087     -0.941448
      9.49569      8.65189     14.53471        -0.199107      0.514496      0.329184
      9.49665      0.49943     15.32164        -0.035389     -0.011748      0.638594
      2.42806      2.65861     16.00672        -0.475591     -0.469795     -1.184429
      7.04247      0.10392     17.70043         0.088408      0.024846     -0.212022
      9.64818      2.15594     18.30948         0.070449      0.008457     -0.223605
      3.93197      2.16145     19.07922         0.097870      0.069490      0.064231
      9.45413      3.79588     13.67394         0.055829     -0.098487      0.084195
     11.66499      5.74321     14.15415         0.069932     -0.160937      0.020762
      7.32736      3.40812     15.70220         0.424980     -0.034657      0.556215
      9.56346      5.30734     16.16499         0.004791      0.065330      0.060144
 -----------------------------------------------------------------------------------
    total drift:                                0.002436     -0.014514     -0.014760
```

For NH₃ alone:

```
  FREE ENERGIE OF THE ION-ELECTRON SYSTEM (eV)
  ---------------------------------------------------
  free  energy   TOTEN  =       -20.19720939 eV

  energy  without entropy=      -20.19720939  energy(sigma->0) =      -20.19720939
```

So E = −1279.5772 − (−1258.1352) − (−20.1972) = −1.245 eV, against PET-MAD's −1.095. The largest force on the molecule's atoms is 0.13 eV/Å.

With CO₂:

```
       N       E                     dE             d eps       ncg     rms          rms(c)
DAV:   1    -0.128915058016E+04   -0.12892E+04   -0.50110E+01  4192   0.307E+01    0.130E+02
DAV:   2    -0.128333453082E+04    0.58160E+01   -0.19240E+01  4936   0.269E+01    0.667E+01
DAV:   3    -0.128423462442E+04   -0.90009E+00   -0.10166E+01  4712   0.994E+00    0.248E+01
DAV:   4    -0.128397943255E+04    0.25519E+00   -0.19869E+00  4968   0.638E+00    0.513E+00
DAV:   5    -0.128394950406E+04    0.29928E-01   -0.37806E-01  4808   0.309E+00    0.484E+00
DAV:   6    -0.128395436992E+04   -0.48659E-02   -0.80213E-02  4824   0.885E-01    0.310E+00
DAV:   7    -0.128394577023E+04    0.85997E-02   -0.52729E-02  4904   0.975E-01    0.778E-01
DAV:   8    -0.128394630272E+04   -0.53250E-03   -0.55522E-03  4160   0.315E-01    0.635E-01
DAV:   9    -0.128394812903E+04   -0.18263E-02   -0.20649E-03  4168   0.155E-01    0.275E-01
DAV:  10    -0.128394869760E+04   -0.56856E-03   -0.49695E-04  3280   0.127E-01    0.637E-02
DAV:  11    -0.128394930061E+04   -0.60301E-03   -0.36507E-04  2800   0.725E-02    0.372E-02
DAV:  12    -0.128394980138E+04   -0.50077E-03   -0.19790E-04  2600   0.634E-02    0.219E-02
DAV:  13    -0.128395008518E+04   -0.28380E-03   -0.86827E-05  2288   0.431E-02    0.214E-02
DAV:  14    -0.128395039187E+04   -0.30669E-03   -0.93750E-05  2320   0.459E-02    0.158E-02
DAV:  15    -0.128395061999E+04   -0.22812E-03   -0.10950E-04  2464   0.424E-02    0.103E-02
DAV:  16    -0.128395073341E+04   -0.11343E-03   -0.54690E-05  2152   0.390E-02    0.815E-03
DAV:  17    -0.128395081606E+04   -0.82648E-04   -0.34800E-05  2080   0.351E-02    0.784E-03
DAV:  18    -0.128395088887E+04   -0.72809E-04   -0.41569E-05  2112   0.334E-02    0.496E-03
DAV:  19    -0.128395092873E+04   -0.39857E-04   -0.28327E-05  2080   0.337E-02
   1 F= -.12839509E+04 E0= -.12839509E+04  d E =-.142673E-13

  FREE ENERGIE OF THE ION-ELECTRON SYSTEM (eV)
  ---------------------------------------------------
  free  energy   TOTEN  =     -1283.95092873 eV

  energy  without entropy=    -1283.95092873  energy(sigma->0) =    -1283.95092873

 dipolmoment           0.000000      0.000000      0.208008 electrons x Angstroem

 POSITION                                       TOTAL-FORCE (eV/Angst)
 -----------------------------------------------------------------------------------
      6.67476      4.83251     20.08226        -0.070077     -0.007165     -0.045657
      3.14060      3.56165      8.36090         0.057552     -0.059872     -0.135679
      7.12212      7.66553      7.49080        -0.051647      0.034007     -0.103384
     12.74108      6.20500      9.45770        -0.204210     -0.059112     -0.177385
      6.04132      5.37280      9.48378        -0.124573     -0.129767     -0.029840
     10.77211      2.97468     10.24286        -0.104411     -0.044168      0.025608
      5.53954      7.96921     10.00224        -0.126527     -0.044144      0.073799
      8.38971      7.01533     10.22373        -0.008828      0.037122      0.057311
     10.58351      5.58084     10.85583         0.153654     -0.290327     -0.271168
     10.45442      8.47156     11.04521        -0.000238      0.047088     -0.034378
      3.93254      4.40966     11.13525         0.010371     -0.053241     -0.052579
      7.65210      1.75169     11.22982         0.043047      0.138623     -0.115775
     13.01973      7.56786     11.81416         0.050299     -0.074260     -0.032878
      5.90074      6.17140     12.36637        -0.087201      0.064658     -0.178265
      8.54269      5.44591     12.81402         0.297718      0.170198     -0.165277
      8.25030      7.99332     12.95986         0.134997     -0.108708     -0.010566
     10.76115      7.37429     13.36931        -0.015668     -0.296230     -0.023331
      5.68931      1.18348     13.37426         0.217203     -0.073881     -0.005394
      8.36314      0.55749     13.84037        -0.056824      0.295416      0.047071
     10.40082      2.21033     14.61710         0.072362      0.336461     -0.143180
      5.97912      7.91027     14.66002        -0.206781     -0.004558      0.103731
      6.51966      5.05033     14.87850        -0.212898     -0.225465      0.229292
      2.99405      4.10100     14.97785         0.000566      0.184672     -0.119125
      3.53459      1.24106     15.19633         0.384285     -0.240859     -0.183236
      8.59153      6.94100     15.23925         0.266883     -0.383081      0.319963
     10.62921      8.59384     16.01598         0.159803      0.374781      0.463604
     13.22740      8.05117     16.47064        -0.014673     -0.061873      0.025025
      8.32104      1.88391     16.64201        -0.082881      0.009412     -0.155723
      1.36434      1.05244     16.79488        -0.046002      0.116887      0.038706
     10.54139      3.63596     17.06441        -0.011310     -0.074897      0.115491
      3.81101      3.05041     17.36464        -0.044256      0.028586      0.032842
      5.36267      0.89297     18.60942         0.106545     -0.089739     -0.072851
     11.47713      7.08187     18.37688        -0.033719     -0.063807      0.047611
      4.32367      3.40443     20.13704         0.020555      0.076046      0.000016
      8.46163      0.67014     18.87151        -0.044286      0.011047      0.033745
      9.08209      3.43111     19.28902        -0.021327      0.105355      0.124244
      2.05350      1.76236     19.19018        -0.107433     -0.044380     -0.060096
      6.41911      5.27093     19.02708         0.020189      0.023751     -0.115069
      6.93786      4.47542     21.14437         0.053869     -0.058242      0.145020
      8.37516      4.01329     10.54610         0.013544      0.011387      0.044825
      4.94135      3.66426     13.24568         0.237952     -0.175226      0.451998
      4.46481      5.57621     16.75842         0.039312     -0.011331     -0.033783
     11.22659      4.86583     19.71667         0.036202     -0.009738      0.005365
      1.32490      1.55867      7.85198        -0.029361     -0.058755     -0.083136
      5.37794      2.20062      9.41501         0.084097     -0.038425      0.012625
      1.56064      1.09449     12.10020        -0.177406     -0.155544      0.019359
      7.71455      7.65518     17.74463        -0.003854     -0.040413     -0.015432
      6.87062      7.00140      9.13028         0.301663      0.001043     -0.111536
      2.49454      4.32016      9.86528         0.029364      0.573379      0.200580
      4.52622      6.34757     10.80058         0.248292      0.076227      0.127177
      9.62432      6.88190     11.70688        -0.219751      0.080332      0.145643
      7.16518      0.38641     12.27029        -0.088131      0.130446      0.332276
      7.08565      6.49272     13.84963        -0.559998      0.143211     -0.814880
      9.49569      8.65189     14.53471        -0.387475      0.373150      0.341838
      9.49665      0.49943     15.32164        -0.053657     -0.093852      0.358288
      2.42806      2.65861     16.00672        -0.615887     -0.232664     -1.392853
     11.73771      8.68901     17.69789        -0.049242      0.019092      0.011857
      9.63111      2.07857     18.29187         0.119503      0.030841     -0.101183
      3.93343      2.12860     18.98500         0.044251      0.036499     -0.014140
      9.45413      3.79588     13.67394         0.042043     -0.048695      0.100428
     11.66499      5.74321     14.15415         0.068061     -0.158755      0.056911
      7.32736      3.40812     15.70220         0.506963     -0.056267      0.614928
      9.56922      5.29905     16.17608         0.039390      0.037720      0.090607
 -----------------------------------------------------------------------------------
    total drift:                                0.001496      0.000876     -0.072035
```

For CO₂ alone:

```
  FREE ENERGIE OF THE ION-ELECTRON SYSTEM (eV)
  ---------------------------------------------------
  free  energy   TOTEN  =       -25.19075556 eV

  energy  without entropy=      -25.19075556  energy(sigma->0) =      -25.19075556
```

So E = −1283.9509 − (−1258.1352) − (−25.1908) = −0.625 eV, against PET-MAD's −0.754. The largest force on the molecule's atoms is 0.17 eV/Å.

### Result

| Molecule | PET-MAD (eV) | DFT at that geometry, where checked (eV) | Closest contacts (Å) |
| --- | --- | --- | --- |
| H₂O, split | −2.53 | −2.46 | H–O 1.00, O–Ta 1.88 |
| H₂O | −1.34 | −1.30 | H–O 1.88, O–O 2.86 |
| NH₃ | −1.10 | −1.24 | N–Ta 2.36, H–O 2.55 |
| CO₂ | −0.75 | −0.62 | C–O 2.75, O–O 3.00 |
| CO | −0.51 |  | C–Ta 2.39, O–O 3.25 |

DFT differs from PET-MAD by +0.07, +0.04, −0.15 and +0.13 eV. The largest in size, 0.15 eV, is taken as PET-MAD's error bar for the molecules that were checked.

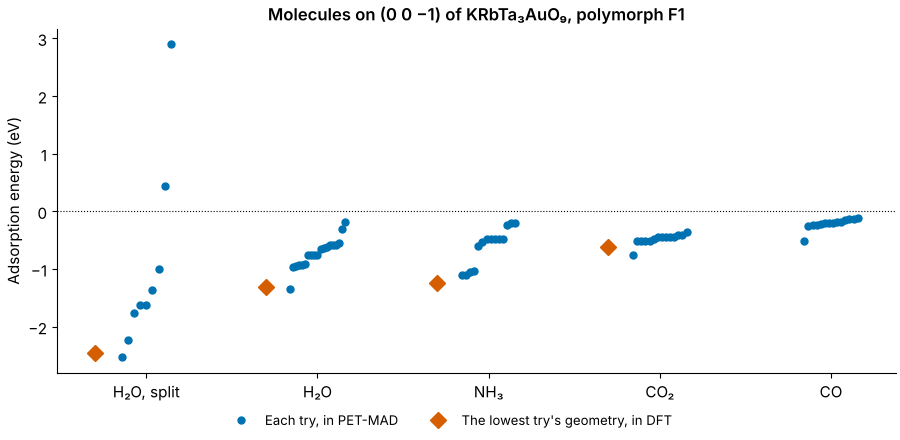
The adsorption energy at the end of each try that counts. Below zero the molecule is bound.

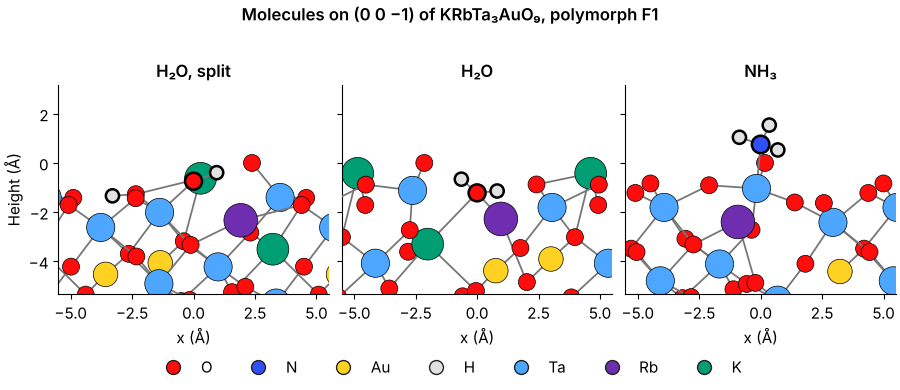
The geometries of the most strongly bound molecules in PET-MAD, seen along y, with a slice of the slab 7.2 Å deep. The molecule's atoms have heavy outlines and are drawn in front, and heights are from the face's outermost atom, which can lie outside the slice.

### Limits

These are static energies at 0 K for one molecule in each cell, with no zero-point energy or entropy. No barrier to splitting was calculated, and a search from random starts can miss the lowest site. Molecules with a spin, such as O₂, were left out, as PET-MAD has none. CO₂ was only started straight, and its lowest try stayed nearly so. Bent and bonded to the face, it might bind far more strongly. Under H₂O, split, an atom of the face moves 2.3 Å. Spin–orbit coupling is left out, though it is strong in Ta and Au.
